# Simulated properties of Sc5Sb2H21, polymorph S3 (part 1 of 3)

The nominal charges in Sc5Sb2H21 are Sc +3, Sb +3 and H -1. A structure search gave the polymorphs and their orderings their names. “The learned potential” is the interatomic potential of that search. Our DFT code, like VASP, is a plane-wave DFT code. These logs supplement a report on the compound, whose other calculations supply the inputs that aren't derived here.

S3, an ordered state, as relaxed in r²SCAN+rVV10 with no U, in fractional coordinates:
P1; a 6.473, b 6.858, c 15.408, α 81.1, β 88.9, γ 76.4
Sc 0.524 0.174 0.636
Sc 0.443 0.529 0.430
Sc 0.600 0.913 0.299
Sc 0.665 0.634 0.597
Sc 0.309 0.053 0.471
Sc 0.024 0.172 0.654
Sc 0.944 0.541 0.396
Sc 0.104 0.923 0.296
Sc 0.156 0.637 0.601
Sc 0.815 0.049 0.471
Sb 0.388 0.806 0.739
Sb 0.284 0.312 0.284
Sb 0.831 0.805 0.742
Sb 0.730 0.308 0.284
H 0.362 0.854 0.373
H 0.581 0.952 0.557
H 0.172 0.523 0.489
H 0.123 0.970 0.146
H 0.651 0.653 0.363
H 0.199 0.963 0.947
H 0.452 0.468 0.574
H 0.952 0.607 0.120
H 0.580 0.978 0.417
H 0.060 0.200 0.798
H 0.208 0.475 0.966
H 0.264 0.176 0.577
H 0.941 0.656 0.074
H 0.718 0.343 0.680
H 0.166 0.063 0.963
H 0.943 0.253 0.791
H 0.516 0.237 0.486
H 0.164 0.526 0.922
H 0.243 0.346 0.680
H 0.374 0.830 0.237
H 0.016 0.044 0.149
H 0.869 0.851 0.381
H 0.084 0.955 0.559
H 0.382 0.747 0.516
H 0.567 0.957 0.147
H 0.179 0.661 0.362
H 0.718 0.894 0.941
H 0.716 0.516 0.487
H 0.446 0.670 0.056
H 0.078 0.002 0.409
H 0.507 0.200 0.839
H 0.779 0.391 0.994
H 0.890 0.745 0.525
H 0.433 0.634 0.104
H 0.955 0.463 0.603
H 0.681 0.950 0.978
H 0.474 0.313 0.824
H 0.012 0.251 0.468
H 0.719 0.356 0.961
H 0.789 0.173 0.578
H 0.899 0.749 0.267
H 0.647 0.021 0.149
Sc has 6 to 9 H at 1.86–2.28 Å (uncounted ones from 2.29); H–H contacts of 0.75–0.76 Å.
By those neighbours, the Sc polyhedra share corners, edges and faces with one another and form sheets; no two Sb share an anion. All the bonds between cations and anions together form isolated groups and sheets.

A calculation below may use another cell or other axes, or relax the structure again.

## Charges and bonding of Sc5Sb2H21 in polymorph S3

It is one ordered structure, in space group P1.

Bader's analysis divides space at the surfaces across which the electron density has no gradient, so that each nucleus has a basin. The basins were found in the density of all electrons, rebuilt from the projector-augmented waves, with the weights of Yu and Trinkle in critic2. The smooth valence density was then added up in them, since a grid can't resolve the cusps at the nuclei.

The cell has 56 atoms, and these vectors in Å, which fix the axes x, y and z and all fractional coordinates: a₁ = (6.4732, -0.0021, -0.0128); a₂ = (1.6139, 6.6657, -0.0140); a₃ = (0.3174, 2.4031, 15.2163). The density is that of r²SCAN+rVV10 in VASP at 600 eV, on a 4×4×2 mesh of k-points, and is tabulated on a grid of 96×100×240 points.

```
       N       E                     dE             d eps       ncg     rms          rms(c)
DAV:   1    -0.402044554649E+03   -0.40204E+03   -0.87068E+00 12464   0.706E+01    0.396E+00
DAV:   2    -0.401123829139E+03    0.92073E+00   -0.20241E+00 12640   0.233E+01    0.142E+00
DAV:   3    -0.401092382539E+03    0.31447E-01   -0.71762E-01 12640   0.179E+01    0.717E-01
DAV:   4    -0.401097680158E+03   -0.52976E-02   -0.16087E-01 12640   0.546E+00    0.344E-01
DAV:   5    -0.401095126921E+03    0.25532E-02   -0.33476E-02 12584   0.163E+00    0.215E-01
DAV:   6    -0.401093877121E+03    0.12498E-02   -0.11375E-02 12632   0.161E+00    0.785E-02
DAV:   7    -0.401093676842E+03    0.20028E-03   -0.37850E-03 12640   0.398E-01    0.596E-02
DAV:   8    -0.401093745012E+03   -0.68169E-04   -0.13773E-03 10136   0.507E-01    0.330E-02
DAV:   9    -0.401093827770E+03   -0.82759E-04   -0.42351E-04  9320   0.187E-01    0.133E-02
DAV:  10    -0.401093843297E+03   -0.15527E-04   -0.19607E-04  8512   0.126E-01    0.113E-02
DAV:  11    -0.401093851237E+03   -0.79396E-05   -0.50734E-05  6936   0.780E-02
   1 F= -.40109385E+03 E0= -.40109385E+03  d E =-.138048E-11
```

This is critic2's table, with the atoms in order of atomic number. Volumes are in bohr³, each of 0.14818 Å³. The last column has the valence electrons in each basin, and the columns cp, ncp and mult, which label the sites, aren't used. Nor are Pop and Lap, the sums of the whole density and its Laplacian, which the cusps spoil.

```
* Integrated atomic properties
# Integrable properties 1 to 4
# Id   cp   ncp   Name  Z   mult     Volume            Pop             Lap          electrons
  1    1    1      H    1   --   3.98448547E+01  1.57992387E+00 -5.59316936E-02  1.57992528E+00
  2    2    2      H    1   --   4.52897945E+01  1.63229821E+00 -6.40207822E-02  1.63228685E+00
  3    3    3      H    1   --   4.79447144E+01  1.61234586E+00 -1.16060403E-02  1.61234957E+00
  4    4    4      H    1   --   6.18962969E+01  9.85946751E-01 -2.06558114E-01  9.85875844E-01
  5    5    5      H    1   --   4.25010076E+01  1.60471308E+00 -1.24264335E-01  1.60471912E+00
  6    6    6      H    1   --   7.90387429E+01  9.97112682E-01 -2.79131499E-02  9.97124916E-01
  7    7    7      H    1   --   4.41131775E+01  1.61877275E+00 -2.44402024E-01  1.61877177E+00
  8    8    8      H    1   --   7.08100736E+01  1.01054396E+00  1.86324440E-01  1.01060571E+00
  9    9    9      H    1   --   4.13505711E+01  1.60266683E+00  2.42902622E-01  1.60265630E+00
  10   10   10     H    1   --   5.56335207E+01  1.01122477E+00 -2.29005509E-01  1.01121139E+00
  11   11   11     H    1   --   9.52635143E+01  1.02295056E+00  1.90476996E-02  1.02294652E+00
  12   12   12     H    1   --   4.36801825E+01  1.62535530E+00  1.98511832E-01  1.62535485E+00
  13   13   13     H    1   --   7.65581107E+01  1.00668955E+00 -3.72303673E-02  1.00665521E+00
  14   14   14     H    1   --   6.49667826E+01  1.62343133E+00  2.29600083E-01  1.62344346E+00
  15   15   15     H    1   --   8.95377564E+01  1.00799047E+00  5.45052363E-02  1.00792536E+00
  16   16   16     H    1   --   5.88184352E+01  1.01381493E+00 -1.16485558E-01  1.01384621E+00
  17   17   17     H    1   --   4.61365738E+01  1.63451368E+00  2.17881798E-01  1.63451491E+00
  18   18   18     H    1   --   7.79090027E+01  9.89045574E-01 -9.47537369E-03  9.89011210E-01
  19   19   19     H    1   --   6.72410390E+01  1.62570033E+00 -2.61719065E-02  1.62572189E+00
  20   20   20     H    1   --   7.33366326E+01  1.60510154E+00 -2.69078633E-02  1.60508502E+00
  21   21   21     H    1   --   6.66742514E+01  1.03928374E+00 -3.56372154E-02  1.03930107E+00
  22   22   22     H    1   --   4.02178235E+01  1.59405078E+00 -5.32506313E-01  1.59405233E+00
  23   23   23     H    1   --   4.86284196E+01  1.63784684E+00  4.63209064E-01  1.63784426E+00
  24   24   24     H    1   --   4.70351828E+01  1.62951020E+00  2.23492705E-01  1.62951163E+00
  25   25   25     H    1   --   6.30669333E+01  9.84892083E-01  6.94088242E-02  9.84843381E-01
  26   26   26     H    1   --   4.24398676E+01  1.59551390E+00 -2.06958473E-02  1.59550100E+00
  27   27   27     H    1   --   7.66838327E+01  1.00004435E+00 -9.20158868E-02  1.00008297E+00
  28   28   28     H    1   --   4.80253937E+01  1.61746873E+00  6.68951604E-02  1.61746863E+00
  29   29   29     H    1   --   7.92624312E+01  1.00029789E+00 -1.08885358E-03  1.00023078E+00
  30   30   30     H    1   --   4.13382623E+01  1.60595688E+00  1.94698195E-01  1.60595256E+00
  31   31   31     H    1   --   6.66948560E+01  1.01965646E+00 -6.20966433E-02  1.01967238E+00
  32   32   32     H    1   --   8.85977972E+01  9.98006978E-01 -9.26904698E-01  9.97941704E-01
  33   33   33     H    1   --   4.75725876E+01  1.61656585E+00 -5.58237660E-01  1.61656751E+00
  34   34   34     H    1   --   7.32979543E+01  1.01263367E+00  7.69333743E-02  1.01269801E+00
  35   35   35     H    1   --   4.68068042E+01  1.60904272E+00 -2.13968547E-01  1.60903996E+00
  36   36   36     H    1   --   8.18224841E+01  1.01293873E+00  1.13746541E-02  1.01287489E+00
  37   37   37     H    1   --   6.53387806E+01  1.00517840E+00  2.77464307E-02  1.00520018E+00
  38   38   38     H    1   --   5.04624471E+01  1.61754768E+00  5.03970668E-01  1.61754104E+00
  39   39   39     H    1   --   9.13702642E+01  1.00537178E+00 -1.26056883E-01  1.00536883E+00
  40   40   40     H    1   --   4.38994488E+01  1.62606711E+00 -6.60738248E-01  1.62605845E+00
  41   41   41     H    1   --   6.95389823E+01  1.61339297E+00 -1.43528054E-01  1.61339922E+00
  42   42   42     H    1   --   6.57303930E+01  1.04006368E+00  4.90148723E-01  1.04008246E+00
  43   43   43     Sc   21  --   7.25143916E+01  1.85115828E+01  8.18392247E-02  9.29598389E+00
  44   44   44     Sc   21  --   6.92681252E+01  1.87294888E+01  2.66035452E-01  9.27060422E+00
  45   45   45     Sc   21  --   7.07518422E+01  1.86039326E+01 -2.60676105E+00  9.31927283E+00
  46   46   46     Sc   21  --   7.14787426E+01  1.86880107E+01  1.64994600E-01  9.32012226E+00
  47   47   47     Sc   21  --   6.67361404E+01  1.91567177E+01 -3.83404312E-01  9.28230026E+00
  48   48   48     Sc   21  --   7.30671263E+01  1.92402373E+01  1.48188391E-01  9.25885915E+00
  49   49   49     Sc   21  --   7.00574903E+01  1.97496475E+01  1.54310445E-01  9.27270866E+00
  50   50   50     Sc   21  --   7.23493626E+01  1.96461415E+01  5.76769037E-01  9.29761099E+00
  51   51   51     Sc   21  --   7.35192830E+01  1.94292978E+01  1.03918265E-01  9.29397959E+00
  52   52   52     Sc   21  --   6.68427322E+01  2.02808061E+01 -5.77922923E-01  9.27597214E+00
  53   53   53     Sb   51  --   3.05970306E+02  5.00677485E+01 -4.66221883E-01  1.58756208E+01
  54   54   54     Sb   51  --   2.76452844E+02  5.03879444E+01 -1.04468788E+01  1.58390337E+01
  55   55   55     Sb   51  --   3.05629900E+02  5.01444869E+01  9.74341235E-01  1.58301436E+01
  56   56   56     Sb   51  --   2.71376476E+02  6.47749613E+01  1.32875884E+01  1.58765234E+01
------------------------------------------------------------------------------------------------
  Sum                            4.43239074E+03  4.63102477E+02 -1.55164770E-11  2.12000000E+02
```

critic2 took 5.4 s, reading the grids included, with 16 threads (AMD EPYC).

The basins hold 212.000 of the cell's 212 valence electrons, and fill 656.81 of its 656.81 Å³. An atom's charge is the valence count that the calculation gives it, less the electrons N in its basin. Its radius is that of a sphere of the basin's volume.

| Site | Atoms | Fractional position | Valence | N | Charge (e) | Volume (Å³) | Radius (Å) |
| --- | --- | --- | --- | --- | --- | --- | --- |
| Sc1 | 1 | 0.524 0.174 0.636 | 11 | 9.296 | +1.704 | 10.75 | 1.37 |
| Sc2 | 1 | 0.443 0.529 0.430 | 11 | 9.271 | +1.729 | 10.26 | 1.35 |
| Sc3 | 1 | 0.600 0.913 0.299 | 11 | 9.319 | +1.681 | 10.48 | 1.36 |
| Sc4 | 1 | 0.665 0.634 0.597 | 11 | 9.320 | +1.680 | 10.59 | 1.36 |
| Sc5 | 1 | 0.309 0.053 0.471 | 11 | 9.282 | +1.718 | 9.89 | 1.33 |
| Sc6 | 1 | 0.024 0.172 0.654 | 11 | 9.259 | +1.741 | 10.83 | 1.37 |
| Sc7 | 1 | 0.944 0.541 0.396 | 11 | 9.273 | +1.727 | 10.38 | 1.35 |
| Sc8 | 1 | 0.104 0.923 0.296 | 11 | 9.298 | +1.702 | 10.72 | 1.37 |
| Sc9 | 1 | 0.156 0.637 0.601 | 11 | 9.294 | +1.706 | 10.89 | 1.38 |
| Sc10 | 1 | 0.815 0.049 0.471 | 11 | 9.276 | +1.724 | 9.91 | 1.33 |
| Sb1 | 1 | 0.388 0.806 0.739 | 15 | 15.876 | -0.876 | 45.34 | 2.21 |
| Sb2 | 1 | 0.284 0.312 0.284 | 15 | 15.839 | -0.839 | 40.97 | 2.14 |
| Sb3 | 1 | 0.831 0.805 0.742 | 15 | 15.830 | -0.830 | 45.29 | 2.21 |
| Sb4 | 1 | 0.730 0.308 0.284 | 15 | 15.877 | -0.877 | 40.21 | 2.13 |
| H1 | 1 | 0.362 0.854 0.373 | 1 | 1.580 | -0.580 | 5.90 | 1.12 |
| H2 | 1 | 0.581 0.952 0.557 | 1 | 1.632 | -0.632 | 6.71 | 1.17 |
| H3 | 1 | 0.172 0.523 0.489 | 1 | 1.612 | -0.612 | 7.10 | 1.19 |
| H4 | 1 | 0.123 0.970 0.146 | 1 | 0.986 | +0.014 | 9.17 | 1.30 |
| H5 | 1 | 0.651 0.653 0.363 | 1 | 1.605 | -0.605 | 6.30 | 1.15 |
| H6 | 1 | 0.199 0.963 0.947 | 1 | 0.997 | +0.003 | 11.71 | 1.41 |
| H7 | 1 | 0.452 0.468 0.574 | 1 | 1.619 | -0.619 | 6.54 | 1.16 |
| H8 | 1 | 0.953 0.607 0.120 | 1 | 1.011 | -0.011 | 10.49 | 1.36 |
| H9 | 1 | 0.580 0.978 0.417 | 1 | 1.603 | -0.603 | 6.13 | 1.14 |
| H10 | 1 | 0.060 0.200 0.798 | 1 | 1.011 | -0.011 | 8.24 | 1.25 |
| H11 | 1 | 0.208 0.475 0.966 | 1 | 1.023 | -0.023 | 14.12 | 1.50 |
| H12 | 1 | 0.264 0.176 0.577 | 1 | 1.625 | -0.625 | 6.47 | 1.16 |
| H13 | 1 | 0.941 0.656 0.074 | 1 | 1.007 | -0.007 | 11.34 | 1.39 |
| H14 | 1 | 0.718 0.343 0.680 | 1 | 1.623 | -0.623 | 9.63 | 1.32 |
| H15 | 1 | 0.166 0.063 0.963 | 1 | 1.008 | -0.008 | 13.27 | 1.47 |
| H16 | 1 | 0.943 0.253 0.791 | 1 | 1.014 | -0.014 | 8.72 | 1.28 |
| H17 | 1 | 0.516 0.237 0.486 | 1 | 1.635 | -0.635 | 6.84 | 1.18 |
| H18 | 1 | 0.164 0.526 0.922 | 1 | 0.989 | +0.011 | 11.54 | 1.40 |
| H19 | 1 | 0.243 0.346 0.680 | 1 | 1.626 | -0.626 | 9.96 | 1.33 |
| H20 | 1 | 0.374 0.830 0.237 | 1 | 1.605 | -0.605 | 10.87 | 1.37 |
| H21 | 1 | 0.016 0.044 0.149 | 1 | 1.039 | -0.039 | 9.88 | 1.33 |
| H22 | 1 | 0.869 0.851 0.381 | 1 | 1.594 | -0.594 | 5.96 | 1.12 |
| H23 | 1 | 0.084 0.955 0.559 | 1 | 1.638 | -0.638 | 7.21 | 1.20 |
| H24 | 1 | 0.382 0.747 0.516 | 1 | 1.629 | -0.629 | 6.97 | 1.18 |
| H25 | 1 | 0.567 0.957 0.147 | 1 | 0.985 | +0.015 | 9.35 | 1.31 |
| H26 | 1 | 0.179 0.661 0.362 | 1 | 1.595 | -0.595 | 6.29 | 1.15 |
| H27 | 1 | 0.718 0.894 0.941 | 1 | 1.000 | 0.000 | 11.36 | 1.39 |
| H28 | 1 | 0.716 0.516 0.487 | 1 | 1.617 | -0.617 | 7.12 | 1.19 |
| H29 | 1 | 0.446 0.670 0.056 | 1 | 1.000 | 0.000 | 11.75 | 1.41 |
| H30 | 1 | 0.078 0.002 0.409 | 1 | 1.606 | -0.606 | 6.13 | 1.14 |
| H31 | 1 | 0.507 0.200 0.839 | 1 | 1.020 | -0.020 | 9.88 | 1.33 |
| H32 | 1 | 0.779 0.391 0.994 | 1 | 0.998 | +0.002 | 13.13 | 1.46 |
| H33 | 1 | 0.890 0.745 0.525 | 1 | 1.617 | -0.617 | 7.05 | 1.19 |
| H34 | 1 | 0.433 0.634 0.104 | 1 | 1.013 | -0.013 | 10.86 | 1.37 |
| H35 | 1 | 0.955 0.463 0.603 | 1 | 1.609 | -0.609 | 6.94 | 1.18 |
| H36 | 1 | 0.681 0.950 0.978 | 1 | 1.013 | -0.013 | 12.12 | 1.43 |
| H37 | 1 | 0.474 0.313 0.824 | 1 | 1.005 | -0.005 | 9.68 | 1.32 |
| H38 | 1 | 0.012 0.251 0.468 | 1 | 1.617 | -0.617 | 7.48 | 1.21 |
| H39 | 1 | 0.719 0.356 0.961 | 1 | 1.005 | -0.005 | 13.54 | 1.48 |
| H40 | 1 | 0.789 0.173 0.578 | 1 | 1.626 | -0.626 | 6.51 | 1.16 |
| H41 | 1 | 0.899 0.749 0.267 | 1 | 1.613 | -0.613 | 10.30 | 1.35 |
| H42 | 1 | 0.647 0.021 0.149 | 1 | 1.040 | -0.040 | 9.74 | 1.32 |

For an error bar the charges were found again in r²SCAN with lighter settings: 500 eV, a 2×2×1 mesh, a grid of 80×90×192 points and no rVV10.

```
* Integrated atomic properties
# Integrable properties 1 to 4
# Id   cp   ncp   Name  Z   mult     Volume            Pop             Lap          electrons
  1    1    1      H    1   --   3.99719424E+01  1.58328452E+00  2.20587682E-01  1.58329682E+00
  2    2    2      H    1   --   4.53460790E+01  1.63471864E+00  1.95872564E-01  1.63472123E+00
  3    3    3      H    1   --   4.76975592E+01  1.60970906E+00 -6.15408886E-02  1.60966492E+00
  4    4    4      H    1   --   6.14980288E+01  9.86948385E-01 -9.92742617E-02  9.86937771E-01
  5    5    5      H    1   --   4.28128768E+01  1.60704199E+00 -2.55377323E-02  1.60710082E+00
  6    6    6      H    1   --   7.96256417E+01  1.00096549E+00 -3.39988760E-02  1.00050364E+00
  7    7    7      H    1   --   4.43113627E+01  1.62267091E+00  7.56311554E-02  1.62269933E+00
  8    8    8      H    1   --   6.95972560E+01  9.93938806E-01 -1.30197124E-01  9.93605531E-01
  9    9    9      H    1   --   4.10650754E+01  1.59768558E+00 -3.60884863E-01  1.59768551E+00
  10   10   10     H    1   --   5.54619440E+01  1.01784676E+00 -3.56682696E-02  1.01795649E+00
  11   11   11     H    1   --   9.57305225E+01  1.02833124E+00 -8.68788913E-02  1.02779304E+00
  12   12   12     H    1   --   4.34747781E+01  1.62244237E+00  1.93963558E-01  1.62244501E+00
  13   13   13     H    1   --   7.68616848E+01  1.02112475E+00 -1.51563531E-02  1.02082635E+00
  14   14   14     H    1   --   6.51630611E+01  1.62518629E+00 -5.59007123E-01  1.62537459E+00
  15   15   15     H    1   --   8.94011998E+01  1.00468426E+00  5.91848727E-03  1.00409025E+00
  16   16   16     H    1   --   5.86715015E+01  1.00648244E+00 -2.45074768E-02  1.00657218E+00
  17   17   17     H    1   --   4.62959262E+01  1.63786265E+00 -4.53492767E-01  1.63787433E+00
  18   18   18     H    1   --   7.76841633E+01  9.83317750E-01 -5.93719617E-02  9.82767280E-01
  19   19   19     H    1   --   6.74476993E+01  1.62766397E+00 -2.06564608E-01  1.62785456E+00
  20   20   20     H    1   --   7.35325473E+01  1.60532258E+00  1.21953381E-01  1.60558876E+00
  21   21   21     H    1   --   6.66689424E+01  1.03787292E+00 -5.16346874E-03  1.03796180E+00
  22   22   22     H    1   --   4.03793036E+01  1.59777897E+00 -1.69842187E-01  1.59781568E+00
  23   23   23     H    1   --   4.87952122E+01  1.63977043E+00 -5.86273471E-03  1.63978466E+00
  24   24   24     H    1   --   4.71638727E+01  1.63290429E+00 -1.33630493E-01  1.63290990E+00
  25   25   25     H    1   --   6.22472329E+01  9.82151655E-01 -2.00652656E-01  9.82142045E-01
  26   26   26     H    1   --   4.27641675E+01  1.59812048E+00 -4.05255082E-02  1.59820392E+00
  27   27   27     H    1   --   7.38276614E+01  9.58778087E-01  6.21964372E-02  9.58229077E-01
  28   28   28     H    1   --   4.78002559E+01  1.61548495E+00  1.62545638E-01  1.61549999E+00
  29   29   29     H    1   --   7.96413622E+01  1.01110974E+00 -3.50514835E-03  1.01071932E+00
  30   30   30     H    1   --   4.11703405E+01  1.60094406E+00  1.92968569E-01  1.60098202E+00
  31   31   31     H    1   --   6.67153068E+01  1.02377020E+00  4.72132027E-01  1.02376238E+00
  32   32   32     H    1   --   8.92653995E+01  1.00799146E+00  4.06215741E-02  1.00738732E+00
  33   33   33     H    1   --   4.75612255E+01  1.61744719E+00  2.54296531E-02  1.61741369E+00
  34   34   34     H    1   --   7.24570244E+01  1.00097950E+00  3.08057624E-02  1.00061768E+00
  35   35   35     H    1   --   4.70209068E+01  1.61058657E+00 -1.57032634E-02  1.61065900E+00
  36   36   36     H    1   --   8.41644980E+01  1.05369250E+00  2.21612197E-02  1.05345094E+00
  37   37   37     H    1   --   6.50887557E+01  9.99348964E-01  2.14087163E-02  9.99254415E-01
  38   38   38     H    1   --   5.06621497E+01  1.62020536E+00 -2.35411187E-02  1.62017498E+00
  39   39   39     H    1   --   9.07910015E+01  9.95221558E-01  1.15865763E-02  9.94551876E-01
  40   40   40     H    1   --   4.36726253E+01  1.62283673E+00 -4.45815122E-02  1.62286064E+00
  41   41   41     H    1   --   6.97546915E+01  1.61532867E+00 -6.89656895E-04  1.61556547E+00
  42   42   42     H    1   --   6.59696631E+01  1.04146652E+00 -8.02316362E-02  1.04158419E+00
  43   43   43     Sc   21  --   7.28382169E+01  2.00789209E+01  2.84224798E-01  9.29769648E+00
  44   44   44     Sc   21  --   6.93791534E+01  1.81178204E+01  9.03375279E-02  9.27113051E+00
  45   45   45     Sc   21  --   7.08883881E+01  1.92864798E+01  9.59626976E-01  9.31935082E+00
  46   46   46     Sc   21  --   7.16163400E+01  1.91957420E+01 -5.36907979E-02  9.31861914E+00
  47   47   47     Sc   21  --   6.65386991E+01  1.82730428E+01 -8.46384988E-02  9.27660363E+00
  48   48   48     Sc   21  --   7.35117028E+01  1.83233711E+01  9.82107505E-02  9.26631810E+00
  49   49   49     Sc   21  --   7.03313613E+01  1.86024547E+01  1.47993608E-01  9.27636871E+00
  50   50   50     Sc   21  --   7.25211471E+01  1.96263428E+01 -4.43414644E-01  9.29969945E+00
  51   51   51     Sc   21  --   7.39362725E+01  1.80864023E+01  4.59430634E-02  9.29902190E+00
  52   52   52     Sc   21  --   6.66364789E+01  1.81871772E+01  9.10743163E-03  9.26922772E+00
  53   53   53     Sb   51  --   3.05405835E+02  5.12787307E+01 -2.71277764E+00  1.58687054E+01
  54   54   54     Sb   51  --   2.76631152E+02  4.98562060E+01  4.10662317E-01  1.58403007E+01
  55   55   55     Sb   51  --   3.05078841E+02  4.83975250E+01  2.62298571E+00  1.58214721E+01
  56   56   56     Sb   51  --   2.71844706E+02  4.90195291E+01 -3.54343020E-01  1.58785951E+01
------------------------------------------------------------------------------------------------
  Sum                            4.43239074E+03  4.42030764E+02  5.40406608E-12  2.11999999E+02
```

critic2 took 5.1 s, reading the grids included, with 16 threads (AMD EPYC).

Then they were found with those settings in the hybrid HSE06.

```
       N       E                     dE             d eps       ncg     rms          rms(c)
DAV:   1    -0.303488295647E+03   -0.30349E+03   -0.67852E+00  1912   0.285E+01    0.101E+00
DAV:   2    -0.303590208505E+03   -0.10191E+00   -0.71402E-01  1752   0.121E+01    0.965E-01
DAV:   3    -0.303581432026E+03    0.87765E-02   -0.12340E-01  1628   0.834E+00    0.774E-01
DAV:   4    -0.303571078329E+03    0.10354E-01   -0.58950E-02  1664   0.590E+00    0.596E-01
DAV:   5    -0.303568627004E+03    0.24513E-02   -0.45212E-02  1604   0.288E+00    0.464E-01
DAV:   6    -0.303567961309E+03    0.66569E-03   -0.16461E-02  1264   0.168E+00    0.358E-01
DAV:   7    -0.303567909164E+03    0.52145E-04   -0.84479E-03  1232   0.928E-01    0.275E-01
DAV:   8    -0.303567720959E+03    0.18820E-03   -0.17628E-03   896   0.700E-01    0.209E-01
DAV:   9    -0.303567603032E+03    0.11793E-03   -0.10078E-03   796   0.535E-01    0.161E-01
DAV:  10    -0.303567549176E+03    0.53857E-04   -0.62481E-04   776   0.544E-01    0.123E-01
DAV:  11    -0.303567543451E+03    0.57248E-05   -0.59207E-04   764   0.490E-01    0.939E-02
DAV:  12    -0.303567573651E+03   -0.30201E-04   -0.61927E-04   764   0.515E-01    0.713E-02
DAV:  13    -0.303567610491E+03   -0.36840E-04   -0.51436E-04   752   0.469E-01    0.547E-02
DAV:  14    -0.303567663284E+03   -0.52793E-04   -0.57423E-04   760   0.483E-01
   1 F= -.30356766E+03 E0= -.30356766E+03  d E =-.725586E-34
```

```
* Integrated atomic properties
# Integrable properties 1 to 4
# Id   cp   ncp   Name  Z   mult     Volume            Pop             Lap          electrons
  1    1    1      H    1   --   4.00765331E+01  1.59505239E+00  2.17890276E-01  1.59494044E+00
  2    2    2      H    1   --   4.53481572E+01  1.64307951E+00  1.86517635E-01  1.64287525E+00
  3    3    3      H    1   --   4.76721325E+01  1.61845782E+00 -5.63750683E-02  1.61822693E+00
  4    4    4      H    1   --   6.14557580E+01  9.87058756E-01 -1.08671489E-01  9.87159576E-01
  5    5    5      H    1   --   4.30572992E+01  1.62044276E+00 -2.17487209E-02  1.62031973E+00
  6    6    6      H    1   --   7.96686722E+01  1.00014132E+00 -3.49961304E-02  1.00005738E+00
  7    7    7      H    1   --   4.44289563E+01  1.63342583E+00  8.33282736E-02  1.63316993E+00
  8    8    8      H    1   --   6.97100466E+01  9.95557690E-01 -1.09759228E-01  9.95494957E-01
  9    9    9      H    1   --   4.11452915E+01  1.60954053E+00 -3.50468523E-01  1.60936064E+00
  10   10   10     H    1   --   5.53593812E+01  1.01738092E+00 -3.21768310E-02  1.01733438E+00
  11   11   11     H    1   --   9.58943702E+01  1.02842533E+00 -8.06556776E-02  1.02830429E+00
  12   12   12     H    1   --   4.35984428E+01  1.63508323E+00  1.94143529E-01  1.63479907E+00
  13   13   13     H    1   --   7.67304482E+01  1.01976111E+00 -1.40431498E-02  1.01977435E+00
  14   14   14     H    1   --   6.51858039E+01  1.63347949E+00 -5.29286612E-01  1.63331106E+00
  15   15   15     H    1   --   8.95229562E+01  1.00579224E+00  5.75513127E-03  1.00563693E+00
  16   16   16     H    1   --   5.86581044E+01  1.00683133E+00 -2.70621217E-02  1.00677221E+00
  17   17   17     H    1   --   4.63134542E+01  1.64632364E+00 -4.59548560E-01  1.64612330E+00
  18   18   18     H    1   --   7.77314967E+01  9.83975937E-01 -6.02910052E-02  9.83680425E-01
  19   19   19     H    1   --   6.74166129E+01  1.63580983E+00 -2.17832914E-01  1.63564018E+00
  20   20   20     H    1   --   7.36073398E+01  1.61348839E+00  1.28305162E-01  1.61362210E+00
  21   21   21     H    1   --   6.65818563E+01  1.03712904E+00 -9.89927439E-03  1.03731782E+00
  22   22   22     H    1   --   4.04708629E+01  1.60973067E+00 -1.67130540E-01  1.60959775E+00
  23   23   23     H    1   --   4.87798682E+01  1.64795947E+00 -8.17004830E-03  1.64771538E+00
  24   24   24     H    1   --   4.71454717E+01  1.64055475E+00 -1.05237964E-01  1.64033261E+00
  25   25   25     H    1   --   6.22560254E+01  9.82125309E-01 -2.09481726E-01  9.82244459E-01
  26   26   26     H    1   --   4.29898195E+01  1.61179615E+00 -2.27019389E-02  1.61169961E+00
  27   27   27     H    1   --   7.39162866E+01  9.59138778E-01  5.97578508E-02  9.58884659E-01
  28   28   28     H    1   --   4.77686782E+01  1.62366307E+00  1.60995557E-01  1.62349354E+00
  29   29   29     H    1   --   7.95369664E+01  1.00983385E+00 -3.56840317E-03  1.00986756E+00
  30   30   30     H    1   --   4.12824614E+01  1.61296433E+00  1.90064962E-01  1.61277929E+00
  31   31   31     H    1   --   6.66129184E+01  1.02362866E+00  5.44741886E-01  1.02348924E+00
  32   32   32     H    1   --   8.94125072E+01  1.00805936E+00  2.37205310E-02  1.00796986E+00
  33   33   33     H    1   --   4.75962366E+01  1.62681497E+00 -1.24118866E-02  1.62656923E+00
  34   34   34     H    1   --   7.26552269E+01  1.00245994E+00  2.83784198E-02  1.00247530E+00
  35   35   35     H    1   --   4.71800494E+01  1.62265054E+00 -2.12935313E-02  1.62240456E+00
  36   36   36     H    1   --   8.41543722E+01  1.05360478E+00  2.52814824E-02  1.05370672E+00
  37   37   37     H    1   --   6.50666832E+01  9.99822448E-01  2.56865981E-02  9.99628804E-01
  38   38   38     H    1   --   5.06653755E+01  1.62942107E+00 -1.53879755E-02  1.62920769E+00
  39   39   39     H    1   --   9.09719236E+01  9.95625971E-01  2.11057562E-03  9.95451151E-01
  40   40   40     H    1   --   4.37917884E+01  1.63535742E+00 -3.65549241E-02  1.63511387E+00
  41   41   41     H    1   --   6.97093599E+01  1.62127135E+00 -8.50479158E-04  1.62134083E+00
  42   42   42     H    1   --   6.59202219E+01  1.04087344E+00 -7.25689737E-02  1.04109835E+00
  43   43   43     Sc   21  --   7.27585275E+01  2.00499920E+01  2.06919627E-01  9.26880677E+00
  44   44   44     Sc   21  --   6.91711148E+01  1.80836482E+01  9.07245586E-02  9.23729124E+00
  45   45   45     Sc   21  --   7.07530086E+01  1.92556418E+01  9.39713176E-01  9.28868817E+00
  46   46   46     Sc   21  --   7.15644712E+01  1.91668719E+01 -5.16635507E-02  9.28993944E+00
  47   47   47     Sc   21  --   6.64230364E+01  1.82427565E+01 -7.66400695E-02  9.24679427E+00
  48   48   48     Sc   21  --   7.33238878E+01  1.82892564E+01  9.37171579E-02  9.23223724E+00
  49   49   49     Sc   21  --   7.01745292E+01  1.85689856E+01  1.76348876E-01  9.24328368E+00
  50   50   50     Sc   21  --   7.23517797E+01  1.95941523E+01 -5.08307431E-01  9.26763347E+00
  51   51   51     Sc   21  --   7.38147688E+01  1.80545824E+01  4.36251737E-02  9.26741569E+00
  52   52   52     Sc   21  --   6.65179818E+01  1.81566960E+01  8.92245582E-03  9.23922882E+00
  53   53   53     Sb   51  --   3.05493111E+02  5.13065439E+01 -2.76818896E+00  1.58959436E+01
  54   54   54     Sb   51  --   2.76250221E+02  4.98751402E+01  4.90138797E-01  1.58591512E+01
  55   55   55     Sb   51  --   3.04981523E+02  4.84209237E+01  2.63574369E+00  1.58440137E+01
  56   56   56     Sb   51  --   2.71766566E+02  4.90417520E+01 -3.69557674E-01  1.59005804E+01
------------------------------------------------------------------------------------------------
  Sum                            4.43239074E+03  4.42030536E+02 -1.08096865E-12  2.11999999E+02
```

The error bar is the root of the sum of the squares of the two changes in each element's mean. It covers the settings and the choice between these two functionals, and not the choice of how to divide space.

| Element | First run (e) | Lighter settings (e) | HSE06 (e) | ± |
| --- | --- | --- | --- | --- |
| Sc | +1.711 | +1.711 | +1.742 | 0.031 |
| Sb | -0.855 | -0.852 | -0.875 | 0.023 |
| H | -0.326 | -0.326 | -0.331 | 0.005 |

Hirshfeld's rule divides space otherwise. It shares the density at each point among the atoms in proportion to their free, neutral densities, and usually gives smaller charges. Here it was applied to the smooth valence density of the first run.

```
* Integrated atomic properties
# Integrable properties 1 to 4
# Id   cp   ncp   Name  Z   mult     Volume            Pop             Lap          electrons
  1    1    1      H    1   --   2.48281084E+01  1.12306007E+00  5.58588842E-02  1.12120359E+00
  2    2    2      H    1   --   2.63773728E+01  1.12375494E+00 -3.55169322E-02  1.12201956E+00
  3    3    3      H    1   --   2.73213732E+01  1.12678039E+00 -3.50671149E-02  1.12506844E+00
  4    4    4      H    1   --   6.14286270E+01  9.72647040E-01  5.58339519E-03  9.72350925E-01
  5    5    5      H    1   --   2.61599421E+01  1.15723351E+00  9.37793450E-02  1.15480057E+00
  6    6    6      H    1   --   8.28842120E+01  1.00424407E+00  2.81005394E-03  1.00422312E+00
  7    7    7      H    1   --   2.60664991E+01  1.12570518E+00 -2.21631196E-03  1.12396717E+00
  8    8    8      H    1   --   7.29430829E+01  1.02057616E+00 -1.08474180E-04  1.02054181E+00
  9    9    9      H    1   --   2.49506699E+01  1.14581470E+00  6.86703980E-02  1.14358955E+00
  10   10   10     H    1   --   5.65199538E+01  9.83816234E-01 -1.77910539E-03  9.83479445E-01
  11   11   11     H    1   --   9.20479289E+01  1.00656939E+00 -8.62532945E-03  1.00649903E+00
  12   12   12     H    1   --   2.60942900E+01  1.15143360E+00  4.79937229E-02  1.14934243E+00
  13   13   13     H    1   --   7.62652307E+01  1.00766782E+00 -2.93856299E-03  1.00763293E+00
  14   14   14     H    1   --   3.65972422E+01  1.13561765E+00 -1.42168610E-01  1.13438650E+00
  15   15   15     H    1   --   8.65201768E+01  1.00249076E+00 -1.14709533E-02  1.00242781E+00
  16   16   16     H    1   --   5.82213460E+01  9.80083793E-01 -4.30688405E-03  9.79787773E-01
  17   17   17     H    1   --   2.63649408E+01  1.12313910E+00 -3.46582274E-02  1.12142839E+00
  18   18   18     H    1   --   8.31960156E+01  1.01514448E+00  8.52369352E-03  1.01512027E+00
  19   19   19     H    1   --   3.73820775E+01  1.13777756E+00 -1.41508089E-01  1.13656253E+00
  20   20   20     H    1   --   4.16297246E+01  1.15456700E+00 -1.38996022E-01  1.15331265E+00
  21   21   21     H    1   --   6.37200018E+01  9.83221885E-01 -3.07655766E-02  9.82894014E-01
  22   22   22     H    1   --   2.47001936E+01  1.12614437E+00  5.11861407E-02  1.12429341E+00
  23   23   23     H    1   --   2.76554232E+01  1.11872959E+00 -7.64701239E-02  1.11719895E+00
  24   24   24     H    1   --   2.64667862E+01  1.11437139E+00 -5.28017876E-02  1.11275067E+00
  25   25   25     H    1   --   6.13516389E+01  9.74940187E-01  1.32426363E-03  9.74684280E-01
  26   26   26     H    1   --   2.62954480E+01  1.15351565E+00  8.72347126E-02  1.15114579E+00
  27   27   27     H    1   --   7.92257890E+01  1.01235488E+00  1.01059229E-02  1.01229652E+00
  28   28   28     H    1   --   2.72695621E+01  1.12894653E+00 -3.14287450E-02  1.12720323E+00
  29   29   29     H    1   --   8.00567454E+01  1.00434777E+00 -3.19859448E-03  1.00429888E+00
  30   30   30     H    1   --   2.49259181E+01  1.15243313E+00  1.01319723E-01  1.15008628E+00
  31   31   31     H    1   --   6.59442752E+01  1.00727478E+00 -3.08412003E-02  1.00719257E+00
  32   32   32     H    1   --   8.99760926E+01  1.00405056E+00  1.78389681E-03  1.00400524E+00
  33   33   33     H    1   --   2.71729810E+01  1.11903082E+00 -5.02169695E-02  1.11741953E+00
  34   34   34     H    1   --   7.51937937E+01  1.01632077E+00 -2.44975088E-03  1.01629544E+00
  35   35   35     H    1   --   2.76917004E+01  1.14553845E+00  1.46574011E-02  1.14364577E+00
  36   36   36     H    1   --   8.08563252E+01  1.00736079E+00 -1.65783333E-02  1.00730439E+00
  37   37   37     H    1   --   6.63160186E+01  1.00610722E+00 -2.72594978E-02  1.00604672E+00
  38   38   38     H    1   --   2.88555537E+01  1.12353187E+00 -9.60228963E-02  1.12206047E+00
  39   39   39     H    1   --   9.03328377E+01  1.00362677E+00  1.84537081E-03  1.00359622E+00
  40   40   40     H    1   --   2.61525993E+01  1.15113535E+00  4.81632142E-02  1.14904931E+00
  41   41   41     H    1   --   3.87645147E+01  1.13391103E+00 -1.35985329E-01  1.13268689E+00
  42   42   42     H    1   --   6.30847161E+01  9.84295666E-01 -3.48498411E-02  9.83964216E-01
  43   43   43     Sc   21  --   1.45057962E+02  1.99361675E+01  4.73006266E-01  1.07180971E+01
  44   44   44     Sc   21  --   1.28435389E+02  2.01373874E+01  3.11878462E-01  1.06780554E+01
  45   45   45     Sc   21  --   1.51978440E+02  2.00143365E+01  4.59378651E-01  1.07261612E+01
  46   46   46     Sc   21  --   1.37059516E+02  2.00985716E+01  4.49404068E-01  1.07271646E+01
  47   47   47     Sc   21  --   1.22890319E+02  2.05936766E+01  1.69159075E-01  1.07205516E+01
  48   48   48     Sc   21  --   1.51088726E+02  2.06511262E+01  5.08526200E-01  1.06681961E+01
  49   49   49     Sc   21  --   1.33907844E+02  2.11676978E+01  3.90753926E-01  1.06884076E+01
  50   50   50     Sc   21  --   1.56298230E+02  2.10470782E+01  4.14133014E-01  1.06968680E+01
  51   51   51     Sc   21  --   1.43357327E+02  2.08350275E+01  4.32592833E-01  1.06978528E+01
  52   52   52     Sc   21  --   1.23257497E+02  2.17181145E+01  1.44154135E-01  1.07146458E+01
  53   53   53     Sb   51  --   2.43632231E+02  4.92222480E+01 -7.54361153E-01  1.50425965E+01
  54   54   54     Sb   51  --   2.19422614E+02  4.95109634E+01 -8.38389999E-01  1.49778662E+01
  55   55   55     Sb   51  --   2.44931373E+02  4.93347048E+01 -7.38504130E-01  1.50325313E+01
  56   56   56     Sb   51  --   2.15265546E+02  6.38660644E+01 -8.74342226E-01  1.49831424E+01
------------------------------------------------------------------------------------------------
  Sum                            4.43239074E+03  4.63102477E+02  1.93786098E-11  2.12000000E+02
```

critic2 took 13.4 s, reading the grids included, with 16 threads (AMD EPYC).

| Element | Valence | Mean N | Hirshfeld charge (e) | Bader charge (e) |
| --- | --- | --- | --- | --- |
| Sc | 11 | 10.704 | +0.296 | +1.711 |
| Sb | 15 | 15.009 | -0.009 | -0.855 |
| H | 1 | 1.070 | -0.070 | -0.326 |

The nominal charges are oxidation states that were assumed with the composition, and not calculated, so they need not be this structure's. Against them the mean Bader charges are Sc +1.71 for +3 (57%), Sb -0.86 for +3 (the opposite sign) and H -0.33 for -1 (33%).

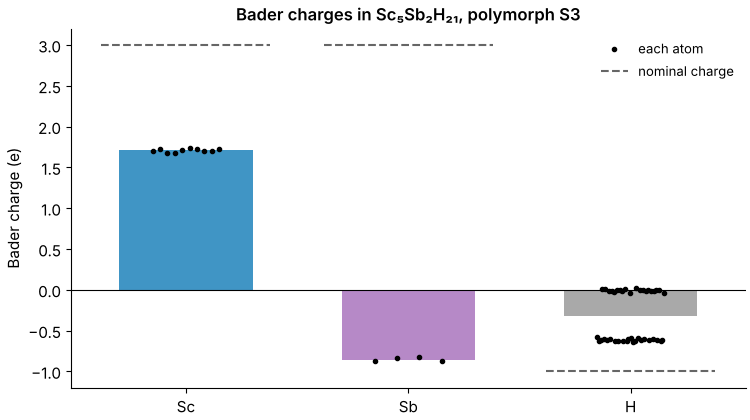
The Bader charge of each atom (dots) and each element's mean (bars), with the assumed nominal charges (dashed).

Neighbours are pairs with no third atom in the sphere that they span, and within 1.2 times either atom's nearest distance, with each distance scaled by the two covalent radii. A contact with under a fifth of the density of the densest one between the same elements is left out, as is one whose line dips twice. Along each pair's straight line the density of all electrons was interpolated, and its least value found. That lies close to the bond critical point of an unbent bond. It is low where closed shells touch, and higher where electrons are shared. Its place divides the distance into two radii.

| Pair | Distance (Å) | In the cell | Least density (e/Å³) | First radius (Å) | Second radius (Å) |
| --- | --- | --- | --- | --- | --- |
| H15–H6 | 0.745 | 1 | 1.838 | 0.37 | 0.37 |
| H32–H39 | 0.745 | 1 | 1.837 | 0.37 | 0.37 |
| H11–H18 | 0.746 | 1 | 1.836 | 0.37 | 0.37 |
| H13–H8 | 0.746 | 1 | 1.836 | 0.37 | 0.37 |
| H27–H36 | 0.746 | 1 | 1.836 | 0.37 | 0.38 |
| H29–H34 | 0.746 | 1 | 1.834 | 0.37 | 0.37 |
| H31–H37 | 0.750 | 1 | 1.817 | 0.38 | 0.38 |
| H25–H42 | 0.759 | 1 | 1.779 | 0.38 | 0.38 |
| H10–H16 | 0.761 | 1 | 1.769 | 0.38 | 0.38 |
| H21–H4 | 0.761 | 1 | 1.772 | 0.38 | 0.38 |
| Sb1–Sb3 | 2.871 | 1 | 0.336 | 1.44 | 1.44 |
| Sb2–Sb4 | 2.880 | 1 | 0.340 | 1.44 | 1.44 |
| Sc3–H5 | 1.862 | 1 | 0.422 | 1.12 | 0.74 |
| Sc8–H26 | 1.881 | 1 | 0.404 | 1.13 | 0.75 |
| Sc8–H30 | 1.894 | 1 | 0.384 | 1.12 | 0.78 |
| Sc5–H30 | 1.911 | 1 | 0.368 | 1.13 | 0.78 |
| Sc7–H26 | 1.919 | 1 | 0.370 | 1.13 | 0.79 |
| Sc7–H5 | 1.921 | 1 | 0.366 | 1.13 | 0.79 |
| Sc10–H30 | 1.921 | 1 | 0.359 | 1.13 | 0.79 |
| Sc1–H12 | 1.923 | 1 | 0.367 | 1.13 | 0.79 |
| Sc1–H40 | 1.924 | 1 | 0.367 | 1.14 | 0.79 |
| Sc5–H9 | 1.924 | 1 | 0.364 | 1.14 | 0.79 |
| Sc6–H40 | 1.935 | 1 | 0.357 | 1.14 | 0.79 |
| Sc3–H9 | 1.938 | 1 | 0.344 | 1.14 | 0.79 |
| Sc6–H12 | 1.939 | 1 | 0.352 | 1.14 | 0.79 |
| Sc10–H9 | 1.941 | 1 | 0.348 | 1.15 | 0.80 |
| Sc5–H12 | 1.943 | 1 | 0.346 | 1.15 | 0.80 |
| Sc10–H40 | 1.951 | 1 | 0.340 | 1.15 | 0.80 |
| Sc2–H5 | 1.958 | 1 | 0.329 | 1.16 | 0.80 |
| Sc9–H35 | 1.958 | 1 | 0.338 | 1.14 | 0.82 |
| Sc2–H28 | 1.961 | 1 | 0.347 | 1.14 | 0.82 |
| Sc2–H3 | 1.961 | 1 | 0.346 | 1.14 | 0.82 |
| Sc4–H35 | 1.965 | 1 | 0.331 | 1.14 | 0.83 |
| Sc6–H35 | 1.972 | 1 | 0.325 | 1.14 | 0.83 |
| Sc8–H20 | 1.973 | 1 | 0.361 | 1.14 | 0.83 |
| Sc2–H26 | 1.975 | 1 | 0.316 | 1.15 | 0.83 |
| Sc3–H1 | 1.983 | 1 | 0.316 | 1.15 | 0.83 |
| Sc4–H28 | 1.987 | 1 | 0.322 | 1.15 | 0.83 |
| Sc8–H1 | 1.989 | 1 | 0.314 | 1.15 | 0.84 |
| Sc3–H20 | 1.995 | 1 | 0.340 | 1.16 | 0.84 |
| Sc9–H3 | 1.995 | 1 | 0.313 | 1.16 | 0.84 |
| Sc2–H17 | 2.005 | 1 | 0.303 | 1.16 | 0.84 |
| Sc9–H33 | 2.024 | 1 | 0.293 | 1.17 | 0.85 |
| Sc4–H33 | 2.032 | 1 | 0.287 | 1.18 | 0.85 |
| Sc7–H28 | 2.036 | 1 | 0.280 | 1.18 | 0.86 |
| Sc1–H7 | 2.039 | 1 | 0.273 | 1.18 | 0.86 |
| Sc7–H22 | 2.039 | 1 | 0.282 | 1.18 | 0.86 |
| Sc7–H3 | 2.045 | 1 | 0.274 | 1.17 | 0.88 |
| Sc5–H24 | 2.051 | 1 | 0.265 | 1.19 | 0.86 |
| Sc4–H7 | 2.053 | 1 | 0.271 | 1.17 | 0.88 |
| Sc10–H22 | 2.056 | 1 | 0.260 | 1.19 | 0.86 |
| Sc1–H2 | 2.060 | 1 | 0.268 | 1.17 | 0.89 |
| Sc10–H33 | 2.065 | 1 | 0.261 | 1.18 | 0.89 |
| Sc9–H7 | 2.066 | 1 | 0.264 | 1.18 | 0.89 |
| Sc5–H38 | 2.075 | 1 | 0.265 | 1.18 | 0.89 |
| Sc7–H38 | 2.078 | 1 | 0.261 | 1.18 | 0.89 |
| Sc8–H41 | 2.079 | 1 | 0.279 | 1.19 | 0.89 |
| Sc1–H19 | 2.082 | 1 | 0.270 | 1.19 | 0.90 |
| Sc1–H14 | 2.082 | 1 | 0.270 | 1.19 | 0.90 |
| Sc5–H17 | 2.085 | 1 | 0.250 | 1.19 | 0.90 |
| Sc10–H38 | 2.087 | 1 | 0.258 | 1.19 | 0.90 |
| Sc3–H41 | 2.089 | 1 | 0.273 | 1.19 | 0.90 |
| Sc8–H22 | 2.089 | 1 | 0.252 | 1.19 | 0.90 |
| Sc10–H17 | 2.090 | 1 | 0.246 | 1.19 | 0.90 |
| Sc3–H22 | 2.096 | 1 | 0.247 | 1.19 | 0.90 |
| Sc2–H24 | 2.107 | 1 | 0.243 | 1.20 | 0.91 |
| Sc4–H2 | 2.115 | 1 | 0.229 | 1.21 | 0.91 |
| Sc6–H14 | 2.115 | 1 | 0.254 | 1.21 | 0.91 |
| Sc9–H23 | 2.121 | 1 | 0.234 | 1.21 | 0.91 |
| Sc5–H23 | 2.128 | 1 | 0.230 | 1.21 | 0.92 |
| Sc9–H19 | 2.129 | 1 | 0.243 | 1.21 | 0.92 |
| Sc6–H19 | 2.135 | 1 | 0.242 | 1.20 | 0.94 |
| Sc5–H2 | 2.136 | 1 | 0.228 | 1.20 | 0.94 |
| Sc10–H23 | 2.136 | 1 | 0.227 | 1.20 | 0.94 |
| Sc9–H24 | 2.138 | 1 | 0.223 | 1.20 | 0.94 |
| Sc10–H2 | 2.147 | 1 | 0.224 | 1.20 | 0.94 |
| Sc4–H24 | 2.154 | 1 | 0.216 | 1.21 | 0.95 |
| Sc4–H14 | 2.156 | 1 | 0.226 | 1.21 | 0.95 |
| Sc5–H1 | 2.157 | 1 | 0.211 | 1.21 | 0.95 |
| Sc2–H7 | 2.190 | 1 | 0.196 | 1.23 | 0.96 |
| Sc6–H23 | 2.208 | 1 | 0.189 | 1.24 | 0.97 |
| Sc2–H1 | 2.211 | 1 | 0.194 | 1.24 | 0.97 |
| Sc7–H41 | 2.233 | 1 | 0.196 | 1.23 | 1.00 |
| Sc6–H16 | 2.279 | 1 | 0.155 | 1.25 | 1.03 |
| Sc1–H17 | 2.281 | 1 | 0.163 | 1.25 | 1.03 |
| Sc6–H10 | 2.281 | 1 | 0.154 | 1.25 | 1.03 |
| Sc8–H4 | 2.291 | 1 | 0.145 | 1.26 | 1.03 |
| Sc8–H21 | 2.319 | 1 | 0.144 | 1.25 | 1.07 |
| Sc3–H25 | 2.320 | 1 | 0.135 | 1.28 | 1.04 |
| Sc3–H42 | 2.352 | 1 | 0.133 | 1.27 | 1.08 |
| Sc3–Sb2 | 2.983 | 1 | 0.206 | 1.28 | 1.70 |
| Sc3–Sb4 | 2.995 | 1 | 0.201 | 1.29 | 1.71 |
| Sc4–Sb3 | 3.003 | 1 | 0.211 | 1.32 | 1.68 |
| Sc4–Sb1 | 3.010 | 1 | 0.205 | 1.29 | 1.72 |
| Sc7–Sb2 | 3.057 | 1 | 0.171 | 1.31 | 1.74 |
| Sc1–Sb1 | 3.071 | 1 | 0.186 | 1.32 | 1.75 |
| Sc7–Sb4 | 3.077 | 1 | 0.165 | 1.32 | 1.75 |
| Sc1–Sb3 | 3.086 | 1 | 0.181 | 1.33 | 1.76 |
| Sc8–Sb4 | 3.118 | 1 | 0.160 | 1.31 | 1.81 |
| Sc5–Sb2 | 3.123 | 1 | 0.178 | 1.34 | 1.78 |
| Sc8–Sb2 | 3.129 | 1 | 0.157 | 1.35 | 1.78 |
| Sc9–Sb1 | 3.134 | 1 | 0.167 | 1.35 | 1.79 |
| Sc10–Sb4 | 3.134 | 1 | 0.175 | 1.35 | 1.79 |
| Sc6–Sb1 | 3.146 | 1 | 0.167 | 1.35 | 1.79 |
| Sc9–Sb3 | 3.152 | 1 | 0.165 | 1.36 | 1.80 |
| Sc6–Sb3 | 3.177 | 1 | 0.159 | 1.33 | 1.84 |
| Sc2–Sb2 | 3.189 | 1 | 0.146 | 1.34 | 1.85 |
| Sc2–Sb4 | 3.228 | 1 | 0.134 | 1.36 | 1.87 |

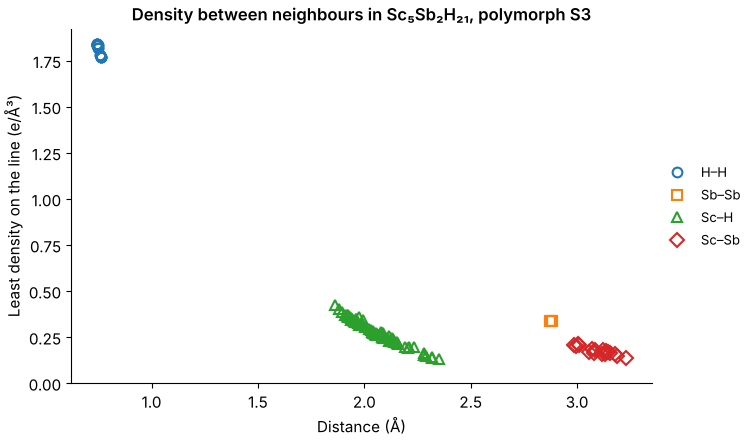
The least electron density on the straight line between each pair of neighbours, against their distance.

This is the density in e/Å³ along the densest contact of each pair of elements, against the share of the way from the first atom to the second.

| Share | H–H, 0.75 Å | Sb–Sb, 2.88 Å | Sc–H, 1.86 Å | Sc–Sb, 3.00 Å |
| --- | --- | --- | --- | --- |
| 0.15 | 2.37 | 19.8 | 15.1 | 6.56 |
| 0.20 | 2.2 | 6.99 | 8.08 | 3.39 |
| 0.25 | 2.08 | 2.32 | 6.15 | 1.44 |
| 0.30 | 1.98 | 0.971 | 4.14 | 0.607 |
| 0.35 | 1.92 | 0.561 | 2.54 | 0.31 |
| 0.40 | 1.87 | 0.415 | 1.5 | 0.222 |
| 0.45 | 1.84 | 0.355 | 0.897 | 0.212 |
| 0.50 | 1.84 | 0.34 | 0.588 | 0.237 |
| 0.55 | 1.85 | 0.356 | 0.455 | 0.286 |
| 0.60 | 1.87 | 0.416 | 0.422 | 0.366 |
| 0.65 | 1.92 | 0.564 | 0.452 | 0.502 |
| 0.70 | 1.99 | 0.973 | 0.533 | 0.838 |
| 0.75 | 2.09 | 2.33 | 0.671 | 1.89 |
| 0.80 | 2.22 | 6.99 | 0.877 | 5.74 |
| 0.85 | 2.38 | 19.8 | 1.17 | 17.7 |

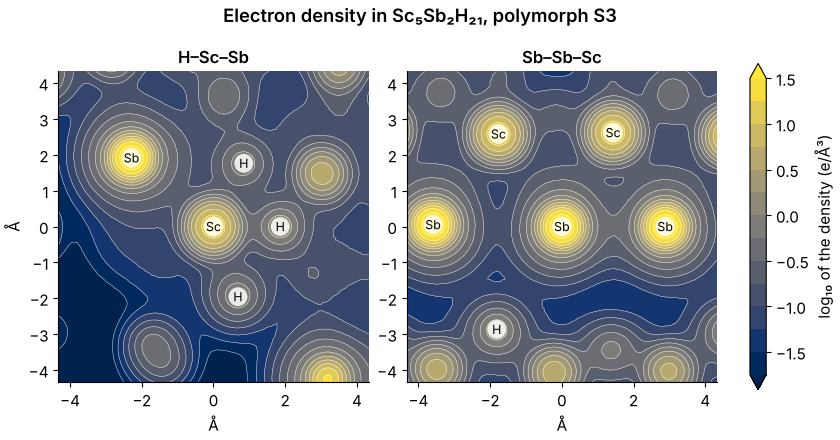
The density of all electrons in planes through H–Sc–Sb and Sb–Sb–Sc, with contours a quarter of a decade apart. Atoms within 0.35 Å of a plane are labelled.

The electron localisation function, ELF, is near 1 where electrons pair, 0.5 in a uniform gas, and near 0 between closed shells. It was found from the smooth valence orbitals on a grid of 40×42×96 points, so it is only qualitative near a nucleus, and means nothing inside the cores. These are its values along the same lines.

| Share | H–H | Sb–Sb | Sc–H | Sc–Sb |
| --- | --- | --- | --- | --- |
| 0.25 | 1.00 | 0.26 | 0.86 | 0.74 |
| 0.30 | 1.00 | 0.36 | 0.86 | 0.41 |
| 0.35 | 1.00 | 0.39 | 0.81 | 0.17 |
| 0.40 | 1.00 | 0.43 | 0.68 | 0.15 |
| 0.45 | 1.00 | 0.53 | 0.45 | 0.34 |
| 0.50 | 1.00 | 0.59 | 0.25 | 0.57 |
| 0.55 | 1.00 | 0.54 | 0.19 | 0.62 |
| 0.60 | 1.00 | 0.43 | 0.30 | 0.54 |
| 0.65 | 1.00 | 0.39 | 0.56 | 0.47 |
| 0.70 | 1.00 | 0.37 | 0.82 | 0.45 |
| 0.75 | 1.00 | 0.26 | 0.96 | 0.34 |

| Pair | Mean ELF where the density is least |
| --- | --- |
| H–H | 1.00 |
| Sb–Sb | 0.57 |
| Sc–H | 0.17 |
| Sc–Sb | 0.22 |

Its maxima above 0.6 that lie over 0.45 Å from every nucleus mark bonding pairs, lone pairs, or the closed outer shell of an anion or a cation. One this close to a heavy atom can lie inside its core. In a void with almost no density the function is unreliable. Those over 0.5 Å beyond the nearest atom's covalent radius aren't listed. This is the highest beside each site.

| Nearest site | ELF | Fractional position | Distance (Å) | Next nearest | Its distance (Å) |
| --- | --- | --- | --- | --- | --- |
| H39 | 1.00 | 0.675 0.405 0.979 | 0.50 | H32 | 0.69 |
| H32 | 1.00 | 0.800 0.381 0.958 | 0.57 | H39 | 0.59 |
| H34 | 1.00 | 0.425 0.690 0.083 | 0.45 | H29 | 0.47 |
| H29 | 1.00 | 0.475 0.667 0.083 | 0.46 | H34 | 0.47 |
| H15 | 1.00 | 0.175 0.000 0.979 | 0.45 | H6 | 0.59 |
| H6 | 1.00 | 0.175 0.976 0.979 | 0.53 | H15 | 0.60 |

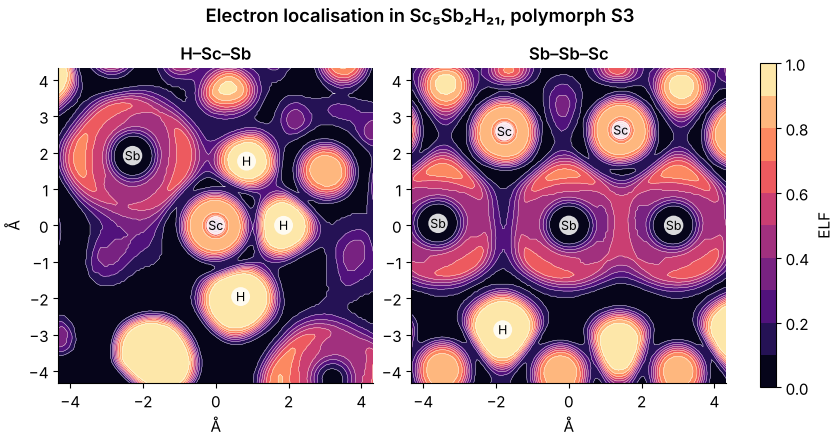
The electron localisation function of the valence electrons in planes through H–Sc–Sb and Sb–Sb–Sc. Atoms within 0.35 Å of a plane are labelled, and values inside their cores mean nothing. Any specks or ragged edges where the density is low are numerical noise.

VASP averages an electron's electrostatic energy in the smooth density over a small sphere round each nucleus. Between atoms of one element, a lower energy tends to bind the core electrons more tightly. It isn't a core level, which also feels exchange and correlation, and the true shape of the atom's own shells inside its sphere. So calculated core levels can split by more or less. These are VASP's values in eV, with the atoms in order of atomic number.

```
 average (electrostatic) potential at core
       1 -34.2583       2 -34.0295       3 -34.0217       4 -36.1683       5 -34.5349
       6 -34.5573       7 -34.4012       8 -34.3956       9 -34.1938      10 -35.8906
      11 -34.3627      12 -34.1763      13 -34.3871      14 -33.2367      15 -34.5672
      16 -35.8958      17 -34.1780      18 -34.3623      19 -33.2021      20 -32.8611
      21 -36.1611      22 -34.2439      23 -33.9520      24 -34.3231      25 -36.0791
      26 -34.4724      27 -34.5022      28 -34.0123      29 -34.4363      30 -34.4478
      31 -34.6273      32 -34.4808      33 -34.0097      34 -34.4492      35 -34.0792
      36 -34.4989      37 -34.6233      38 -33.4850      39 -34.4804      40 -34.1726
      41 -33.2002      42 -36.0581      43-105.9322      44-106.2321      45-105.8047
      46-105.9773      47-105.7699      48-106.3993      49-106.1842      50-106.0296
      51-106.2466      52-105.8047      53 -89.3637      54 -89.6418      55 -89.3586
      56 -89.6841
```

| Site | Energy at the core (eV) | Below the element's mean (eV) | Madelung potential of the Bader charges (V) | Of the nominal charges (V) |
| --- | --- | --- | --- | --- |
| Sc1 | -105.932 | -0.11 | -14.15 | +7.88 |
| Sc2 | -106.232 | +0.19 | -14.52 | +17.08 |
| Sc3 | -105.805 | -0.23 | -14.60 | -6.99 |
| Sc4 | -105.977 | -0.06 | -13.72 | +15.66 |
| Sc5 | -105.770 | -0.27 | -14.21 | +19.66 |
| Sc6 | -106.399 | +0.36 | -14.28 | +1.62 |
| Sc7 | -106.184 | +0.15 | -14.78 | +13.81 |
| Sc8 | -106.030 | -0.01 | -14.65 | -8.94 |
| Sc9 | -106.247 | +0.21 | -13.74 | +14.08 |
| Sc10 | -105.805 | -0.23 | -14.34 | +19.38 |
| Sb1 | -89.364 | -0.15 | +5.79 | -3.99 |
| Sb2 | -89.642 | +0.13 | +6.29 | +4.80 |
| Sb3 | -89.359 | -0.15 | +5.35 | -5.18 |
| Sb4 | -89.684 | +0.17 | +6.55 | +4.31 |
| H1 | -34.258 | -0.18 | +11.17 | +53.07 |
| H2 | -34.029 | -0.41 | +12.60 | +65.26 |
| H3 | -34.022 | -0.42 | +11.78 | +60.81 |
| H4 | -36.168 | +1.73 | -1.57 | -41.01 |
| H5 | -34.535 | +0.10 | +11.66 | +53.75 |
| H6 | -34.557 | +0.12 | -3.72 | -66.41 |
| H7 | -34.401 | -0.04 | +12.24 | +58.01 |
| H8 | -34.396 | -0.04 | -3.58 | -50.04 |
| H9 | -34.194 | -0.25 | +12.40 | +63.32 |
| H10 | -35.891 | +1.45 | -0.69 | -22.07 |
| H11 | -34.363 | -0.08 | -3.51 | -67.44 |
| H12 | -34.176 | -0.26 | +12.81 | +60.15 |
| H13 | -34.387 | -0.05 | -3.65 | -64.26 |
| H14 | -33.237 | -1.20 | +10.04 | +35.20 |
| H15 | -34.567 | +0.13 | -3.31 | -69.88 |
| H16 | -35.896 | +1.46 | -0.69 | -19.74 |
| H17 | -34.178 | -0.26 | +12.68 | +65.89 |
| H18 | -34.362 | -0.08 | -4.30 | -59.33 |
| H19 | -33.202 | -1.24 | +10.20 | +34.75 |
| H20 | -32.861 | -1.58 | +8.14 | +8.78 |
| H21 | -36.161 | +1.72 | -0.20 | -37.30 |
| H22 | -34.244 | -0.20 | +11.69 | +54.40 |
| H23 | -33.952 | -0.49 | +12.47 | +63.02 |
| H24 | -34.323 | -0.12 | +12.57 | +62.96 |
| H25 | -36.079 | +1.64 | -1.85 | -40.78 |
| H26 | -34.472 | +0.03 | +11.47 | +52.70 |
| H27 | -34.502 | +0.06 | – | -63.62 |
| H28 | -34.012 | -0.43 | +11.83 | +61.31 |
| H29 | -34.436 | 0.00 | – | -66.42 |
| H30 | -34.448 | +0.01 | +12.82 | +62.54 |
| H31 | -34.627 | +0.19 | -2.61 | -39.41 |
| H32 | -34.481 | +0.04 | -3.77 | -69.28 |
| H33 | -34.010 | -0.43 | +11.92 | +61.80 |
| H34 | -34.449 | +0.01 | -3.77 | -54.85 |
| H35 | -34.079 | -0.36 | +11.63 | +53.26 |
| H36 | -34.499 | +0.06 | -3.53 | -70.92 |
| H37 | -34.623 | +0.18 | -2.89 | -34.25 |
| H38 | -33.485 | -0.95 | +11.39 | +63.25 |
| H39 | -34.480 | +0.04 | -3.60 | -67.85 |
| H40 | -34.173 | -0.27 | +12.80 | +60.11 |
| H41 | -33.200 | -1.24 | +8.87 | +21.60 |
| H42 | -36.058 | +1.62 | -0.45 | -37.75 |

The Madelung potentials are Ewald sums over point charges at the other nuclei. A higher one binds electrons more tightly, but it leaves out the atom's own charge and the shapes of its neighbours, so it need not follow small shifts. Their energy, E = ½ Σ qV, is -3.77 eV per atom with the Bader charges and 1.31 with the nominal ones.

## Vibrations at the zone centre, in DFT: polymorph S3 of Sc5Sb2H21

### The relaxed cell

Frequencies are curvatures of the energy at its minimum, and a low one moves a lot with a small error in the structure. So the cell and the atoms were relaxed again with the settings that give the forces: r²SCAN+rVV10 in our DFT code, with projector-augmented waves up to 500 eV and a mesh of 6×6×3 k-points through Γ. All the runs here are without spin polarisation or spin–orbit coupling. Our DFT code's steps follow, between which the energy can also shift slightly as the basis follows the cell. The aim was forces under 0.004 eV/Å and stresses under 0.01 GPa.

| Step | Energy above the lowest (meV/atom) | Largest force component (eV/Å) | Pressure (GPa) |
| --- | --- | --- | --- |
| 1 | 0.471 | 0.0802 | -0.031 |
| 2 | 0.424 | 0.0098 | -0.008 |
| 3 | 0.413 | 0.0070 | -0.004 |
| 4 | 0.377 | 0.0210 | 0.002 |
| 5 | 0.343 | 0.2014 | -0.028 |
| 6 | 0.298 | 0.0419 | -0.006 |
| 7 | 0.274 | 0.2230 | -0.028 |
| 8 | 0.242 | 0.0545 | 0.011 |
| 9 | 0.236 | 0.0480 | 0.012 |
| 10 | 0.196 | 0.1377 | -0.007 |
| 11 | 0.176 | 0.0251 | 0.004 |
| 12 | 0.149 | 0.0454 | -0.005 |
| 13 | 0.129 | 0.0884 | -0.010 |
| 14 | 0.118 | 0.0857 | -0.019 |
| 15 | 0.112 | 0.0890 | 0.016 |
| 16 | 0.114 | 0.0572 | -0.002 |
| 17 | 0.101 | 0.0780 | -0.004 |
| 18 | 0.094 | 0.0170 | 0.000 |
| 19 | 0.092 | 0.0034 | -0.002 |
| 20 | 0.090 | 0.0242 | -0.005 |
| 21 | 0.087 | 0.0298 | -0.005 |
| 22 | 0.084 | 0.0225 | -0.004 |
| 23 | 0.081 | 0.0112 | -0.001 |
| 24 | 0.079 | 0.0132 | 0.003 |
| 25 | 0.076 | 0.0215 | 0.003 |
| 26 | 0.070 | 0.0442 | -0.003 |
| 27 | 0.070 | 0.0386 | -0.004 |
| 28 | 0.067 | 0.0256 | -0.005 |
| 29 | 0.065 | 0.1054 | -0.011 |
| 30 | 0.062 | 0.0463 | -0.005 |
| 31 | 0.056 | 0.0331 | -0.005 |
| 32 | 0.049 | 0.0203 | -0.004 |
| 33 | 0.045 | 0.1210 | -0.015 |
| 34 | 0.038 | 0.0306 | 0.009 |
| 35 | 0.033 | 0.0782 | -0.007 |
| 36 | 0.028 | 0.0494 | -0.005 |
| 37 | 0.023 | 0.1004 | 0.018 |
| 38 | 0.012 | 0.0276 | 0.006 |
| 39 | 0.011 | 0.0649 | -0.008 |
| 40 | 0.007 | 0.0102 | 0.003 |
| 41 | 0.006 | 0.0054 | 0.000 |
| 42 | 0.005 | 0.0056 | -0.002 |
| 43 | 0.004 | 0.0047 | 0.000 |
| 44 | 0.003 | 0.0026 | 0.000 |
| 45 | 0.002 | 0.0071 | -0.001 |
| 46 | 0.001 | 0.0147 | 0.003 |
| 47 | 0.001 | 0.0070 | -0.001 |
| 48 | 0.001 | 0.0040 | 0.000 |
| 49 | 0.000 | 0.0046 | -0.001 |
| 50 | 0.000 | 0.0044 | -0.001 |
| 51 | 0.000 | 0.0018 | 0.000 |
| 52 | 0.021 | 0.0022 | -0.002 |
| 53 | 0.020 | 0.0034 | 0.000 |
| 54 | 0.018 | 0.0049 | 0.000 |
| 55 | 0.017 | 0.0099 | 0.001 |
| 56 | 0.017 | 0.0098 | 0.002 |
| 57 | 0.016 | 0.0048 | 0.001 |
| 58 | 0.016 | 0.0019 | 0.001 |
| 59 | 0.018 | 0.0019 | 0.000 |

The volume went from 11.729 to 11.601 Å³ per atom. The total energy at rest is -858.5052 eV per atom, which compares only with runs of the same build and settings. The space group is P1 and the point group 1. The gap on this mesh is 0.28 eV. The primitive cell that it returned, averaged over that symmetry, has these vectors, as rows in Å. They fix the Cartesian axes x, y and z of every tensor below:

```
 6.4614   0.0043  -0.1667
 1.6132   6.6705  -0.0784
-0.1045   2.2956  15.0654
```

| Atom | Fractional coordinates in the primitive cell |
| --- | --- |
| H1 | 0.36534 0.85860 0.37077 |
| H2 | 0.60506 0.96137 0.55626 |
| H3 | 0.18827 0.53098 0.48769 |
| H4 | 0.10221 0.96533 0.14238 |
| H5 | 0.65244 0.65751 0.36027 |
| H6 | 0.04022 0.93745 0.93563 |
| H7 | 0.47847 0.47656 0.57378 |
| H8 | 0.91456 0.62085 0.10868 |
| H9 | 0.58824 0.98501 0.41456 |
| H10 | 0.11380 0.21176 0.79938 |
| H11 | 0.21757 0.39169 0.96534 |
| H12 | 0.29065 0.18596 0.57667 |
| H13 | 0.89550 0.66479 0.06084 |
| H14 | 0.75689 0.35459 0.68020 |
| H15 | 0.08005 0.00216 0.96446 |
| H16 | 0.99637 0.26620 0.79167 |
| H17 | 0.53241 0.24396 0.48457 |
| H18 | 0.16401 0.46470 0.92601 |
| H19 | 0.28236 0.35724 0.68095 |
| H20 | 0.36177 0.83005 0.23365 |
| H21 | -0.00420 0.04028 0.14459 |
| H22 | 0.87270 0.85525 0.37885 |
| H23 | 0.10812 0.96438 0.55846 |
| H24 | 0.40186 0.75457 0.51498 |
| H25 | 0.54335 0.95431 0.14374 |
| H26 | 0.18127 0.66486 0.35874 |
| H27 | 0.55050 0.91085 0.94060 |
| H28 | 0.73239 0.52352 0.48562 |
| H29 | 0.38175 0.66692 0.05272 |
| H30 | 0.08559 0.00737 0.40694 |
| H31 | 0.58774 0.22052 0.83999 |
| H32 | 0.71511 0.33487 1.04478 |
| H33 | 0.90997 0.75415 0.52461 |
| H34 | 0.39308 0.63184 0.10147 |
| H35 | 0.98508 0.47281 0.60307 |
| H36 | 0.57253 0.96930 0.97615 |
| H37 | 0.55006 0.33297 0.82771 |
| H38 | 0.02539 0.25834 0.46692 |
| H39 | 0.72940 0.27851 1.00600 |
| H40 | 0.81623 0.18096 0.57744 |
| H41 | 0.88996 0.75038 0.26400 |
| H42 | 0.62527 0.01715 0.14522 |
| Sc1 | 0.55749 0.18460 0.63669 |
| Sc2 | 0.45254 0.53483 0.42856 |
| Sc3 | 0.59427 0.91638 0.29523 |
| Sc4 | 0.69372 0.64457 0.59729 |
| Sc5 | 0.32288 0.06001 0.46935 |
| Sc6 | 0.05942 0.18348 0.65432 |
| Sc7 | 0.95026 0.54629 0.39357 |
| Sc8 | 0.09781 0.92597 0.29284 |
| Sc9 | 0.18528 0.64717 0.60116 |
| Sc10 | 0.82979 0.05592 0.46949 |
| Sb1 | 0.42961 0.81979 0.74034 |
| Sb2 | 0.27520 0.31421 0.28042 |
| Sb3 | 0.87734 0.81772 0.74437 |
| Sb4 | 0.72245 0.31149 0.27950 |

On the 6×6×3 k-mesh, r²SCAN+rVV10 gives this structure a gap of only 0.28 eV, and the bands may come closer or overlap between the mesh's points. The levels are filled with a Gaussian smearing of 0.05 eV, which can leave those at the gap's edges partly filled, so the frequencies can depend on that width. The response to an electric field wasn't calculated, as that is done here only for gaps above 0.3 eV.

### Displaced cells and force constants

Each atom that symmetry doesn't relate to an earlier one was moved by 0.015 Å, in as many directions as its site's symmetry needs, and in both senses unless symmetry turns one into the other. That takes 336 cells, where there would be 336 without symmetry. Our DFT code returned these energies in eV (at zero smearing) and forces along x, y and z in eV/Å, with the shifts in Å:

```
at rest; energy -48076.290686
H1 -0.00031 -0.00012 -0.00003
H2 -0.00012 0.00003 -0.00001
H3 -0.00014 0.00005 -0.00006
H4 0.00001 -0.00002 0.00018
H5 -0.00015 0.00003 0.00011
H6 -0.00131 -0.00190 -0.00166
H7 0.00007 0.00002 -0.00005
H8 0.00006 -0.00011 0.00025
H9 0.00014 -0.00011 -0.00004
H10 0.00074 -0.00053 0.00009
H11 0.00071 -0.00109 0.00147
H12 0.00026 -0.00009 0.00010
H13 0.00001 0.00008 -0.00024
H14 0.00031 0.00003 -0.00010
H15 0.00161 0.00182 0.00166
H16 -0.00072 0.00044 -0.00016
H17 -0.00017 -0.00008 -0.00005
H18 -0.00044 0.00111 -0.00158
H19 0.00022 0.00005 0.00000
H20 0.00007 -0.00016 0.00003
H21 -0.00009 -0.00004 -0.00002
H22 -0.00021 0.00007 -0.00011
H23 -0.00015 0.00003 -0.00004
H24 0.00008 -0.00002 -0.00001
H25 -0.00006 -0.00003 0.00002
H26 0.00002 -0.00004 -0.00001
H27 0.00030 0.00010 0.00020
H28 -0.00012 -0.00001 0.00004
H29 0.00014 0.00002 0.00013
H30 0.00021 -0.00002 -0.00006
H31 0.00008 0.00000 -0.00008
H32 0.00001 0.00041 0.00045
H33 0.00008 0.00011 -0.00007
H34 0.00005 0.00001 -0.00008
H35 -0.00013 -0.00010 -0.00017
H36 -0.00012 -0.00025 -0.00014
H37 0.00003 0.00002 -0.00003
H38 -0.00001 0.00003 0.00001
H39 0.00007 -0.00049 -0.00045
H40 0.00011 -0.00017 -0.00007
H41 -0.00005 0.00001 0.00007
H42 -0.00017 0.00005 -0.00008
Sc1 0.00008 0.00007 0.00006
Sc2 -0.00033 0.00009 -0.00007
Sc3 -0.00019 0.00022 0.00002
Sc4 0.00014 0.00005 0.00011
Sc5 -0.00036 0.00021 0.00003
Sc6 -0.00008 0.00023 -0.00005
Sc7 0.00009 0.00007 0.00015
Sc8 0.00014 0.00010 0.00006
Sc9 0.00017 -0.00011 0.00008
Sc10 -0.00020 0.00006 0.00019
Sb1 -0.00003 -0.00008 -0.00004
Sb2 -0.00013 0.00002 0.00008
Sb3 -0.00005 0.00004 -0.00002
Sb4 -0.00015 -0.00013 -0.00008

H1 moved by 0.01500 0.00001 -0.00039; energy -48076.290037
H1 -0.08603 -0.00092 0.00453
H2 0.00013 0.00004 -0.00019
H3 -0.00016 -0.00016 0.00030
H4 0.00007 -0.00020 0.00025
H5 0.00551 -0.00349 -0.00112
H6 -0.00132 -0.00191 -0.00165
H7 0.00007 0.00012 0.00001
H8 0.00004 -0.00011 0.00025
H9 0.00807 0.00461 0.00211
H10 0.00075 -0.00053 0.00007
H11 0.00072 -0.00108 0.00147
H12 0.00016 -0.00006 0.00008
H13 0.00003 0.00009 -0.00025
H14 0.00034 0.00004 -0.00006
H15 0.00162 0.00182 0.00165
H16 -0.00072 0.00044 -0.00017
H17 0.00010 -0.00005 0.00019
H18 -0.00044 0.00111 -0.00158
H19 0.00021 0.00006 0.00000
H20 -0.00069 0.00001 -0.00013
H21 -0.00034 0.00034 0.00004
H22 0.00351 0.00039 -0.00042
H23 0.00003 0.00004 0.00026
H24 -0.00097 0.00001 -0.00016
H25 -0.00006 0.00000 0.00003
H26 0.00610 0.00450 0.00111
H27 0.00031 0.00010 0.00020
H28 -0.00007 0.00012 -0.00016
H29 0.00012 0.00001 0.00014
H30 0.00734 -0.00470 -0.00173
H31 0.00007 0.00001 -0.00008
H32 0.00003 0.00042 0.00046
H33 -0.00012 0.00007 -0.00005
H34 0.00006 0.00001 -0.00008
H35 -0.00015 -0.00013 -0.00015
H36 -0.00013 -0.00026 -0.00014
H37 0.00003 0.00001 -0.00003
H38 0.00056 -0.00021 -0.00042
H39 0.00007 -0.00049 -0.00045
H40 0.00036 -0.00012 0.00004
H41 0.00221 -0.00019 0.00013
H42 -0.00028 -0.00013 0.00001
Sc1 0.00014 0.00024 -0.00017
Sc2 0.00385 0.00022 -0.00053
Sc3 0.02436 0.00260 -0.01622
Sc4 0.00033 -0.00008 0.00033
Sc5 0.00571 -0.00035 0.00000
Sc6 -0.00026 0.00020 0.00012
Sc7 -0.00137 0.00035 0.00010
Sc8 0.02112 -0.00313 0.01253
Sc9 0.00021 -0.00013 -0.00041
Sc10 -0.00290 -0.00016 0.00015
Sb1 0.00012 -0.00004 -0.00016
Sb2 -0.00068 -0.00003 0.00031
Sb3 -0.00017 0.00003 0.00000
Sb4 0.00242 0.00061 -0.00044

H1 moved by -0.01500 -0.00001 0.00039; energy -48076.290048
H1 0.08532 0.00004 -0.00173
H2 -0.00038 0.00001 0.00015
H3 -0.00010 0.00027 -0.00042
H4 -0.00005 0.00016 0.00009
H5 -0.00583 0.00356 0.00134
H6 -0.00131 -0.00190 -0.00167
H7 0.00008 -0.00006 -0.00011
H8 0.00008 -0.00011 0.00024
H9 -0.00780 -0.00483 -0.00220
H10 0.00073 -0.00053 0.00010
H11 0.00071 -0.00109 0.00147
H12 0.00037 -0.00013 0.00007
H13 -0.00001 0.00008 -0.00023
H14 0.00028 0.00002 -0.00013
H15 0.00160 0.00181 0.00167
H16 -0.00071 0.00044 -0.00014
H17 -0.00046 -0.00007 -0.00030
H18 -0.00043 0.00111 -0.00158
H19 0.00022 0.00004 0.00000
H20 0.00085 -0.00032 0.00042
H21 0.00018 -0.00043 -0.00007
H22 -0.00392 -0.00026 0.00026
H23 -0.00032 0.00000 -0.00034
H24 0.00114 -0.00004 0.00006
H25 -0.00005 -0.00005 0.00000
H26 -0.00603 -0.00459 -0.00113
H27 0.00029 0.00009 0.00020
H28 -0.00020 -0.00014 0.00024
H29 0.00015 0.00002 0.00013
H30 -0.00691 0.00467 0.00160
H31 0.00008 0.00000 -0.00009
H32 0.00000 0.00041 0.00044
H33 0.00029 0.00014 -0.00008
H34 0.00003 0.00000 -0.00008
H35 -0.00011 -0.00008 -0.00019
H36 -0.00011 -0.00024 -0.00015
H37 0.00003 0.00002 -0.00003
H38 -0.00056 0.00026 0.00045
H39 0.00007 -0.00049 -0.00045
H40 -0.00014 -0.00022 -0.00017
H41 -0.00232 0.00019 0.00006
H42 -0.00009 0.00022 -0.00017
Sc1 0.00003 -0.00010 0.00031
Sc2 -0.00448 -0.00008 0.00031
Sc3 -0.02292 -0.00187 0.01465
Sc4 -0.00004 0.00016 -0.00010
Sc5 -0.00645 0.00080 0.00005
Sc6 0.00009 0.00026 -0.00022
Sc7 0.00152 -0.00023 0.00016
Sc8 -0.02261 0.00368 -0.01386
Sc9 0.00011 -0.00009 0.00057
Sc10 0.00252 0.00032 0.00022
Sb1 -0.00018 -0.00011 0.00006
Sb2 0.00041 0.00003 -0.00009
Sb3 0.00007 0.00005 -0.00004
Sb4 -0.00271 -0.00083 0.00033

H1 moved by 0.00353 0.01458 -0.00017; energy -48076.290316
H1 -0.02106 -0.04530 -0.00045
H2 0.00022 0.00043 0.00011
H3 0.00038 -0.00026 -0.00098
H4 -0.00024 0.00018 -0.00002
H5 -0.00640 0.00300 0.00078
H6 -0.00132 -0.00191 -0.00165
H7 0.00006 0.00029 -0.00021
H8 0.00008 -0.00012 0.00029
H9 0.00551 0.00219 0.00211
H10 0.00071 -0.00051 0.00010
H11 0.00071 -0.00109 0.00147
H12 0.00037 0.00119 0.00336
H13 0.00000 0.00009 -0.00027
H14 0.00028 0.00043 -0.00014
H15 0.00161 0.00182 0.00165
H16 -0.00070 0.00041 -0.00012
H17 0.00027 0.00375 -0.00088
H18 -0.00043 0.00111 -0.00159
H19 0.00028 0.00053 0.00021
H20 0.00028 -0.00108 0.00481
H21 0.00006 -0.00010 -0.00011
H22 0.00036 0.00010 -0.00020
H23 -0.00039 -0.00010 0.00048
H24 -0.00010 0.00004 -0.00288
H25 0.00012 0.00016 -0.00017
H26 0.00944 0.00554 0.00106
H27 0.00030 0.00009 0.00020
H28 -0.00090 -0.00016 -0.00097
H29 0.00016 0.00006 0.00012
H30 -0.00257 0.00068 0.00117
H31 0.00008 0.00001 -0.00007
H32 0.00002 0.00042 0.00044
H33 -0.00002 -0.00027 -0.00045
H34 0.00002 -0.00003 -0.00003
H35 -0.00012 0.00017 -0.00018
H36 -0.00012 -0.00025 -0.00015
H37 0.00003 0.00001 -0.00003
H38 -0.00055 0.00130 0.00022
H39 0.00007 -0.00049 -0.00044
H40 0.00006 -0.00012 0.00019
H41 0.00039 -0.00193 0.00055
H42 -0.00034 -0.00009 -0.00010
Sc1 -0.00061 -0.00021 0.00028
Sc2 0.00062 0.00030 0.00211
Sc3 0.00987 0.01048 -0.00643
Sc4 0.00046 -0.00028 0.00095
Sc5 0.00027 0.00549 -0.00160
Sc6 0.00070 -0.00021 -0.00079
Sc7 0.00033 0.00017 0.00023
Sc8 0.00113 0.00808 0.00082
Sc9 -0.00008 -0.00034 0.00080
Sc10 -0.00005 0.00055 -0.00042
Sb1 0.00002 -0.00034 0.00000
Sb2 0.00079 0.00645 -0.00299
Sb3 -0.00006 -0.00021 -0.00005
Sb4 0.00006 -0.00015 -0.00021

H1 moved by -0.00353 -0.01458 0.00017; energy -48076.290319
H1 0.02015 0.04564 -0.00083
H2 -0.00045 -0.00038 -0.00014
H3 -0.00069 0.00038 0.00086
H4 0.00026 -0.00022 0.00037
H5 0.00608 -0.00291 -0.00052
H6 -0.00131 -0.00190 -0.00167
H7 0.00009 -0.00022 0.00011
H8 0.00004 -0.00010 0.00021
H9 -0.00523 -0.00247 -0.00218
H10 0.00077 -0.00055 0.00007
H11 0.00071 -0.00109 0.00147
H12 0.00016 -0.00134 -0.00313
H13 0.00002 0.00007 -0.00021
H14 0.00034 -0.00037 -0.00005
H15 0.00161 0.00181 0.00167
H16 -0.00073 0.00047 -0.00019
H17 -0.00061 -0.00399 0.00081
H18 -0.00044 0.00112 -0.00158
H19 0.00016 -0.00042 -0.00021
H20 -0.00013 0.00081 -0.00470
H21 -0.00025 0.00002 0.00008
H22 -0.00077 0.00004 -0.00004
H23 0.00009 0.00015 -0.00056
H24 0.00027 -0.00007 0.00273
H25 -0.00024 -0.00022 0.00021
H26 -0.00947 -0.00566 -0.00106
H27 0.00030 0.00010 0.00020
H28 0.00068 0.00014 0.00106
H29 0.00012 -0.00003 0.00015
H30 0.00308 -0.00080 -0.00131
H31 0.00008 0.00000 -0.00009
H32 0.00001 0.00040 0.00045
H33 0.00018 0.00050 0.00030
H34 0.00007 0.00004 -0.00014
H35 -0.00014 -0.00037 -0.00016
H36 -0.00012 -0.00024 -0.00014
H37 0.00003 0.00003 -0.00003
H38 0.00052 -0.00123 -0.00021
H39 0.00007 -0.00048 -0.00046
H40 0.00016 -0.00023 -0.00033
H41 -0.00048 0.00197 -0.00041
H42 0.00000 0.00020 -0.00005
Sc1 0.00077 0.00034 -0.00017
Sc2 -0.00124 -0.00106 -0.00179
Sc3 -0.01010 -0.01014 0.00640
Sc4 -0.00017 0.00037 -0.00073
Sc5 -0.00096 -0.00449 0.00234
Sc6 -0.00086 0.00066 0.00069
Sc7 -0.00019 -0.00009 0.00015
Sc8 -0.00076 -0.00797 -0.00056
Sc9 0.00041 0.00011 -0.00063
Sc10 -0.00036 -0.00040 0.00086
Sb1 -0.00008 0.00018 -0.00009
Sb2 -0.00105 -0.00630 0.00304
Sb3 -0.00004 0.00029 0.00000
Sb4 -0.00035 -0.00014 0.00003

H1 moved by -0.00010 0.00226 0.01483; energy -48076.290189
H1 0.00152 -0.00864 -0.06564
H2 0.00072 -0.00026 0.00034
H3 -0.00056 -0.00022 -0.00113
H4 -0.00060 0.00016 -0.00042
H5 -0.00069 0.00010 -0.00123
H6 -0.00135 -0.00196 -0.00170
H7 0.00001 -0.00076 -0.00038
H8 0.00006 -0.00016 0.00025
H9 0.00502 0.00293 -0.00040
H10 0.00070 -0.00051 0.00010
H11 0.00072 -0.00111 0.00151
H12 0.00030 0.00116 0.00324
H13 0.00001 0.00013 -0.00028
H14 0.00029 0.00019 -0.00007
H15 0.00164 0.00187 0.00170
H16 -0.00071 0.00043 -0.00012
H17 0.00018 -0.00117 0.00002
H18 -0.00044 0.00115 -0.00162
H19 0.00028 0.00029 0.00029
H20 0.00080 0.00033 0.01074
H21 0.00079 -0.00011 -0.00006
H22 -0.00015 0.00002 -0.00170
H23 -0.00086 -0.00004 0.00035
H24 0.00022 -0.00126 0.00760
H25 0.00058 0.00021 -0.00063
H26 0.00031 0.00013 -0.00169
H27 0.00027 0.00004 0.00014
H28 0.00027 -0.00014 -0.00086
H29 0.00014 0.00021 0.00016
H30 -0.00455 0.00319 -0.00071
H31 0.00009 0.00000 -0.00007
H32 0.00002 0.00040 0.00053
H33 0.00001 0.00015 -0.00080
H34 0.00005 -0.00011 -0.00004
H35 -0.00011 -0.00039 -0.00060
H36 -0.00010 -0.00020 -0.00009
H37 0.00004 0.00003 0.00000
H38 -0.00040 0.00130 -0.00060
H39 0.00006 -0.00052 -0.00052
H40 0.00000 -0.00022 -0.00046
H41 -0.00023 0.00223 -0.00150
H42 -0.00115 -0.00005 -0.00009
Sc1 -0.00063 0.00033 -0.00021
Sc2 -0.00049 0.00334 0.00593
Sc3 -0.01129 0.00007 0.02097
Sc4 -0.00097 0.00090 0.00111
Sc5 0.00001 0.00098 0.00335
Sc6 0.00078 0.00016 -0.00025
Sc7 0.00042 -0.00203 0.00344
Sc8 0.00907 0.00031 0.02017
Sc9 0.00141 0.00049 0.00111
Sc10 -0.00077 0.00166 0.00353
Sb1 0.00000 -0.00012 0.00025
Sb2 -0.00115 -0.00242 -0.00062
Sb3 0.00000 -0.00001 -0.00034
Sb4 0.00043 -0.00251 -0.00207

H1 moved by 0.00010 -0.00226 -0.01483; energy -48076.290191
H1 -0.00232 0.00726 0.06557
H2 -0.00094 0.00030 -0.00037
H3 0.00028 0.00032 0.00099
H4 0.00064 -0.00022 0.00078
H5 0.00028 0.00003 0.00146
H6 -0.00128 -0.00185 -0.00162
H7 0.00013 0.00081 0.00027
H8 0.00006 -0.00006 0.00024
H9 -0.00486 -0.00321 0.00028
H10 0.00078 -0.00054 0.00007
H11 0.00070 -0.00106 0.00143
H12 0.00022 -0.00133 -0.00301
H13 0.00002 0.00003 -0.00020
H14 0.00033 -0.00013 -0.00012
H15 0.00158 0.00176 0.00162
H16 -0.00073 0.00045 -0.00020
H17 -0.00052 0.00103 -0.00014
H18 -0.00043 0.00108 -0.00155
H19 0.00016 -0.00019 -0.00028
H20 -0.00067 -0.00067 -0.01083
H21 -0.00100 0.00004 0.00004
H22 -0.00027 0.00012 0.00147
H23 0.00055 0.00008 -0.00043
H24 -0.00005 0.00120 -0.00749
H25 -0.00071 -0.00027 0.00069
H26 -0.00014 -0.00014 0.00168
H27 0.00033 0.00015 0.00026
H28 -0.00053 0.00012 0.00091
H29 0.00014 -0.00018 0.00010
H30 0.00509 -0.00328 0.00053
H31 0.00007 0.00001 -0.00010
H32 0.00001 0.00043 0.00037
H33 0.00014 0.00007 0.00064
H34 0.00005 0.00013 -0.00013
H35 -0.00015 0.00017 0.00026
H36 -0.00014 -0.00029 -0.00020
H37 0.00003 0.00000 -0.00006
H38 0.00038 -0.00123 0.00060
H39 0.00008 -0.00046 -0.00039
H40 0.00022 -0.00012 0.00032
H41 0.00013 -0.00224 0.00165
H42 0.00084 0.00017 -0.00006
Sc1 0.00080 -0.00019 0.00034
Sc2 -0.00016 -0.00326 -0.00594
Sc3 0.01182 0.00061 -0.02143
Sc4 0.00124 -0.00080 -0.00084
Sc5 -0.00072 0.00031 -0.00257
Sc6 -0.00093 0.00030 0.00016
Sc7 -0.00024 0.00214 -0.00311
Sc8 -0.00955 0.00011 -0.02044
Sc9 -0.00106 -0.00070 -0.00091
Sc10 0.00037 -0.00151 -0.00308
Sb1 -0.00006 -0.00003 -0.00033
Sb2 0.00088 0.00240 0.00079
Sb3 -0.00010 0.00009 0.00029
Sb4 -0.00072 0.00226 0.00192

H2 moved by 0.01500 0.00001 -0.00039; energy -48076.290335
H1 -0.00003 0.00017 0.00075
H2 -0.04662 0.00057 0.00109
H3 0.00021 -0.00021 -0.00006
H4 0.00000 0.00001 0.00015
H5 -0.00032 0.00002 0.00011
H6 -0.00138 -0.00197 -0.00174
H7 0.00001 0.00037 -0.00021
H8 0.00005 -0.00010 0.00026
H9 -0.00013 0.00005 -0.00023
H10 0.00068 -0.00046 0.00010
H11 0.00077 -0.00113 0.00152
H12 0.00210 -0.00333 -0.00121
H13 0.00003 0.00008 -0.00026
H14 -0.00035 0.00001 0.00027
H15 0.00167 0.00188 0.00172
H16 -0.00070 0.00045 -0.00016
H17 -0.00027 0.00003 -0.00011
H18 -0.00049 0.00116 -0.00162
H19 -0.00032 -0.00014 -0.00017
H20 0.00009 -0.00024 0.00006
H21 -0.00005 -0.00005 -0.00003
H22 0.00006 -0.00030 -0.00108
H23 0.00120 0.00006 -0.00018
H24 0.00302 0.00319 0.00159
H25 -0.00007 -0.00003 0.00000
H26 0.00009 -0.00007 0.00001
H27 0.00039 0.00016 0.00030
H28 -0.00033 0.00011 -0.00012
H29 0.00012 0.00002 0.00016
H30 0.00382 -0.00007 -0.00020
H31 0.00007 0.00008 -0.00006
H32 0.00001 0.00041 0.00046
H33 0.00378 -0.00382 -0.00101
H34 0.00007 0.00001 -0.00009
H35 -0.00011 -0.00055 -0.00001
H36 -0.00019 -0.00031 -0.00022
H37 0.00002 -0.00013 0.00000
H38 0.00143 -0.00007 -0.00006
H39 0.00008 -0.00049 -0.00046
H40 0.00212 0.00326 0.00118
H41 -0.00001 -0.00001 -0.00006
H42 -0.00020 0.00006 -0.00008
Sc1 0.01153 0.00002 -0.00007
Sc2 0.00049 -0.00077 -0.00089
Sc3 0.00058 0.00023 0.00016
Sc4 0.00785 0.00020 -0.00033
Sc5 0.00390 -0.00274 0.00342
Sc6 -0.00024 0.00062 -0.00018
Sc7 0.00010 0.00070 0.00063
Sc8 -0.00011 0.00018 0.00031
Sc9 0.00045 -0.00021 0.00019
Sc10 0.00360 0.00317 -0.00255
Sb1 0.00127 0.00071 -0.00454
Sb2 -0.00043 -0.00020 0.00050
Sb3 0.00124 -0.00071 0.00349
Sb4 -0.00050 0.00012 -0.00048

H2 moved by -0.01500 -0.00001 0.00039; energy -48076.290338
H1 -0.00059 -0.00041 -0.00082
H2 0.04644 -0.00092 0.00047
H3 -0.00049 0.00031 -0.00004
H4 0.00002 -0.00006 0.00020
H5 0.00003 0.00004 0.00012
H6 -0.00125 -0.00184 -0.00158
H7 0.00014 -0.00031 0.00013
H8 0.00007 -0.00012 0.00024
H9 0.00041 -0.00031 0.00030
H10 0.00080 -0.00059 0.00007
H11 0.00066 -0.00105 0.00142
H12 -0.00160 0.00322 0.00143
H13 0.00000 0.00009 -0.00022
H14 0.00096 0.00008 -0.00047
H15 0.00154 0.00175 0.00160
H16 -0.00074 0.00043 -0.00016
H17 -0.00007 -0.00031 0.00013
H18 -0.00038 0.00107 -0.00155
H19 0.00076 0.00025 0.00018
H20 0.00005 -0.00008 -0.00001
H21 -0.00014 -0.00002 0.00000
H22 -0.00048 0.00042 0.00086
H23 -0.00150 -0.00003 0.00015
H24 -0.00287 -0.00327 -0.00163
H25 -0.00005 -0.00004 0.00004
H26 -0.00005 -0.00002 -0.00001
H27 0.00022 0.00003 0.00011
H28 0.00008 -0.00012 0.00022
H29 0.00016 0.00001 0.00011
H30 -0.00339 -0.00001 0.00007
H31 0.00009 -0.00008 -0.00011
H32 0.00002 0.00041 0.00044
H33 -0.00360 0.00400 0.00085
H34 0.00003 0.00001 -0.00007
H35 -0.00015 0.00036 -0.00032
H36 -0.00005 -0.00018 -0.00006
H37 0.00005 0.00016 -0.00006
H38 -0.00145 0.00016 0.00009
H39 0.00006 -0.00048 -0.00044
H40 -0.00187 -0.00353 -0.00128
H41 -0.00010 0.00002 0.00020
H42 -0.00014 0.00005 -0.00008
Sc1 -0.01137 -0.00004 0.00000
Sc2 -0.00116 0.00097 0.00070
Sc3 -0.00096 0.00020 -0.00011
Sc4 -0.00759 -0.00002 0.00045
Sc5 -0.00545 0.00346 -0.00413
Sc6 0.00008 -0.00015 0.00004
Sc7 0.00008 -0.00056 -0.00035
Sc8 0.00040 0.00001 -0.00018
Sc9 -0.00011 -0.00003 -0.00007
Sc10 -0.00325 -0.00277 0.00215
Sb1 -0.00128 -0.00087 0.00446
Sb2 0.00018 0.00025 -0.00035
Sb3 -0.00138 0.00079 -0.00353
Sb4 0.00019 -0.00038 0.00032

H2 moved by 0.00353 0.01458 -0.00017; energy -48076.290140
H1 -0.00023 0.00036 -0.00018
H2 -0.01038 -0.07218 0.00091
H3 -0.00038 0.00089 0.00037
H4 -0.00003 0.00001 0.00013
H5 -0.00003 0.00002 0.00011
H6 -0.00132 -0.00191 -0.00165
H7 0.00078 0.00292 0.00022
H8 0.00006 -0.00012 0.00025
H9 0.00024 -0.00146 0.00358
H10 0.00069 -0.00049 0.00006
H11 0.00073 -0.00109 0.00148
H12 -0.00121 0.00041 0.00036
H13 0.00001 0.00009 -0.00024
H14 0.00172 0.00420 -0.00234
H15 0.00160 0.00181 0.00164
H16 -0.00066 0.00036 -0.00002
H17 -0.00034 0.01025 -0.00811
H18 -0.00045 0.00111 -0.00161
H19 -0.00142 0.00094 -0.00029
H20 0.00016 -0.00019 0.00003
H21 -0.00005 -0.00007 -0.00006
H22 -0.00015 -0.00019 -0.00033
H23 0.00011 -0.00005 -0.00007
H24 0.00500 0.00429 0.00145
H25 -0.00008 -0.00006 0.00001
H26 -0.00021 -0.00013 0.00001
H27 0.00033 0.00012 0.00025
H28 0.00015 0.00141 0.00153
H29 0.00014 0.00002 0.00014
H30 0.00093 -0.00104 -0.00070
H31 0.00007 0.00010 -0.00003
H32 0.00001 0.00041 0.00046
H33 -0.00332 0.00254 -0.00002
H34 0.00005 0.00000 -0.00009
H35 -0.00124 0.00151 -0.00044
H36 -0.00015 -0.00027 -0.00019
H37 0.00004 -0.00012 -0.00003
H38 0.00026 0.00009 -0.00022
H39 0.00007 -0.00049 -0.00046
H40 0.00254 0.00195 0.00070
H41 -0.00008 0.00002 0.00000
H42 -0.00018 0.00002 -0.00005
Sc1 0.00230 0.01849 0.00808
Sc2 0.00004 -0.00341 -0.00075
Sc3 -0.00013 0.00000 -0.00038
Sc4 0.00070 0.01130 0.00105
Sc5 -0.00020 0.00978 -0.00032
Sc6 0.00070 0.00003 -0.00178
Sc7 0.00042 -0.00032 -0.00090
Sc8 0.00030 0.00044 0.00091
Sc9 0.00079 0.00014 0.00181
Sc10 0.00135 0.01031 -0.00128
Sb1 0.00058 -0.00123 -0.00240
Sb2 -0.00029 -0.00007 -0.00016
Sb3 -0.00008 -0.00142 -0.00008
Sb4 -0.00024 -0.00005 -0.00042

H2 moved by -0.00353 -0.01458 0.00017; energy -48076.290138
H1 -0.00038 -0.00058 0.00013
H2 0.00987 0.07286 -0.00246
H3 0.00009 -0.00079 -0.00050
H4 0.00005 -0.00005 0.00022
H5 -0.00026 0.00006 0.00010
H6 -0.00131 -0.00190 -0.00167
H7 -0.00065 -0.00287 -0.00035
H8 0.00006 -0.00010 0.00025
H9 0.00004 0.00124 -0.00353
H10 0.00080 -0.00056 0.00012
H11 0.00070 -0.00109 0.00146
H12 0.00176 -0.00062 -0.00020
H13 0.00001 0.00007 -0.00023
H14 -0.00111 -0.00421 0.00219
H15 0.00161 0.00182 0.00168
H16 -0.00078 0.00052 -0.00029
H17 -0.00002 -0.01035 0.00792
H18 -0.00042 0.00111 -0.00156
H19 0.00184 -0.00083 0.00028
H20 -0.00001 -0.00013 0.00003
H21 -0.00014 -0.00001 0.00002
H22 -0.00027 0.00033 0.00013
H23 -0.00040 0.00011 -0.00004
H24 -0.00487 -0.00436 -0.00149
H25 -0.00004 -0.00001 0.00003
H26 0.00024 0.00006 -0.00003
H27 0.00027 0.00007 0.00016
H28 -0.00040 -0.00144 -0.00150
H29 0.00014 0.00001 0.00013
H30 -0.00047 0.00102 0.00059
H31 0.00008 -0.00009 -0.00014
H32 0.00002 0.00041 0.00043
H33 0.00344 -0.00227 -0.00012
H34 0.00005 0.00001 -0.00008
H35 0.00100 -0.00172 0.00009
H36 -0.00010 -0.00022 -0.00010
H37 0.00002 0.00015 -0.00004
H38 -0.00027 -0.00005 0.00024
H39 0.00007 -0.00049 -0.00044
H40 -0.00231 -0.00227 -0.00084
H41 -0.00002 0.00001 0.00015
H42 -0.00016 0.00009 -0.00011
Sc1 -0.00203 -0.01706 -0.00681
Sc2 -0.00070 0.00361 0.00063
Sc3 -0.00025 0.00043 0.00039
Sc4 -0.00037 -0.01311 -0.00021
Sc5 -0.00064 -0.00945 0.00046
Sc6 -0.00088 0.00045 0.00172
Sc7 -0.00025 0.00045 0.00123
Sc8 -0.00002 -0.00025 -0.00080
Sc9 -0.00047 -0.00038 -0.00164
Sc10 -0.00149 -0.01018 0.00155
Sb1 -0.00065 0.00110 0.00223
Sb2 0.00003 0.00010 0.00032
Sb3 -0.00001 0.00153 -0.00005
Sb4 -0.00005 -0.00021 0.00026

H2 moved by -0.00010 0.00226 0.01483; energy -48076.290227
H1 -0.00046 0.00011 0.00025
H2 -0.00096 -0.01072 -0.06030
H3 -0.00024 0.00011 -0.00094
H4 0.00002 -0.00005 0.00019
H5 -0.00025 0.00028 -0.00034
H6 -0.00137 -0.00199 -0.00173
H7 -0.00002 0.00084 -0.00131
H8 0.00006 -0.00009 0.00022
H9 0.00052 -0.00178 0.00905
H10 0.00082 -0.00060 0.00003
H11 0.00073 -0.00115 0.00152
H12 -0.00106 0.00011 -0.00118
H13 0.00001 0.00006 -0.00023
H14 0.00148 0.00104 -0.00057
H15 0.00164 0.00189 0.00173
H16 -0.00081 0.00047 -0.00021
H17 -0.00006 -0.00330 0.00161
H18 -0.00046 0.00118 -0.00163
H19 -0.00093 0.00083 -0.00046
H20 0.00011 0.00000 0.00031
H21 -0.00005 -0.00003 0.00004
H22 0.00001 0.00046 0.00004
H23 -0.00014 0.00011 -0.00206
H24 0.00257 0.00168 -0.00052
H25 -0.00014 -0.00010 0.00009
H26 -0.00007 0.00011 -0.00048
H27 0.00028 0.00001 0.00012
H28 -0.00017 -0.00049 -0.00083
H29 0.00014 0.00001 0.00014
H30 -0.00001 0.00124 0.00020
H31 0.00009 -0.00002 -0.00012
H32 0.00002 0.00039 0.00043
H33 -0.00253 0.00228 -0.00109
H34 0.00005 0.00002 -0.00009
H35 0.00007 0.00021 -0.00076
H36 -0.00011 -0.00013 -0.00003
H37 0.00004 0.00011 -0.00004
H38 0.00004 -0.00089 -0.00090
H39 0.00007 -0.00048 -0.00043
H40 0.00120 -0.00004 -0.00129
H41 -0.00001 0.00025 0.00005
H42 -0.00014 0.00005 0.00009
Sc1 0.00045 0.01344 0.01593
Sc2 0.00004 0.00070 0.00182
Sc3 -0.00018 -0.00068 -0.00147
Sc4 -0.00015 -0.00143 0.00695
Sc5 -0.00057 0.00040 0.01233
Sc6 -0.00008 0.00136 0.00202
Sc7 0.00029 0.00012 0.00138
Sc8 0.00013 -0.00036 -0.00050
Sc9 0.00006 -0.00138 0.00343
Sc10 0.00072 -0.00025 0.01172
Sb1 -0.00192 -0.00137 0.00369
Sb2 0.00029 -0.00055 0.00045
Sb3 0.00160 -0.00138 0.00335
Sb4 -0.00062 -0.00063 0.00027

H2 moved by 0.00010 -0.00226 -0.01483; energy -48076.290228
H1 -0.00014 -0.00035 -0.00029
H2 0.00067 0.00922 0.06031
H3 -0.00005 0.00000 0.00083
H4 0.00000 0.00000 0.00017
H5 -0.00004 -0.00021 0.00058
H6 -0.00126 -0.00182 -0.00159
H7 0.00017 -0.00078 0.00119
H8 0.00006 -0.00013 0.00028
H9 -0.00025 0.00158 -0.00927
H10 0.00066 -0.00045 0.00014
H11 0.00069 -0.00103 0.00142
H12 0.00161 -0.00034 0.00135
H13 0.00001 0.00010 -0.00025
H14 -0.00083 -0.00096 0.00035
H15 0.00157 0.00174 0.00159
H16 -0.00062 0.00041 -0.00010
H17 -0.00029 0.00308 -0.00164
H18 -0.00041 0.00105 -0.00154
H19 0.00134 -0.00072 0.00046
H20 0.00004 -0.00031 -0.00025
H21 -0.00013 -0.00005 -0.00008
H22 -0.00045 -0.00033 -0.00024
H23 -0.00016 -0.00006 0.00199
H24 -0.00237 -0.00168 0.00053
H25 0.00002 0.00004 -0.00005
H26 0.00010 -0.00019 0.00047
H27 0.00032 0.00018 0.00029
H28 -0.00007 0.00047 0.00092
H29 0.00014 0.00002 0.00012
H30 0.00045 -0.00130 -0.00033
H31 0.00007 0.00003 -0.00004
H32 0.00001 0.00043 0.00047
H33 0.00264 -0.00201 0.00096
H34 0.00004 0.00000 -0.00008
H35 -0.00034 -0.00041 0.00041
H36 -0.00013 -0.00036 -0.00026
H37 0.00003 -0.00008 -0.00003
H38 -0.00005 0.00098 0.00093
H39 0.00007 -0.00049 -0.00047
H40 -0.00101 -0.00036 0.00114
H41 -0.00009 -0.00023 0.00010
H42 -0.00020 0.00005 -0.00025
Sc1 -0.00026 -0.01209 -0.01507
Sc2 -0.00069 -0.00053 -0.00200
Sc3 -0.00020 0.00112 0.00146
Sc4 0.00042 0.00160 -0.00674
Sc5 -0.00063 0.00018 -0.01258
Sc6 -0.00008 -0.00089 -0.00212
Sc7 -0.00011 -0.00001 -0.00109
Sc8 0.00015 0.00055 0.00061
Sc9 0.00028 0.00115 -0.00324
Sc10 -0.00061 0.00055 -0.01174
Sb1 0.00181 0.00120 -0.00374
Sb2 -0.00057 0.00060 -0.00030
Sb3 -0.00165 0.00144 -0.00336
Sb4 0.00034 0.00038 -0.00043

H3 moved by 0.01500 0.00001 -0.00039; energy -48076.289997
H1 -0.00036 0.00047 -0.00051
H2 0.00023 -0.00031 -0.00003
H3 -0.09176 0.00303 0.00742
H4 0.00000 -0.00007 0.00017
H5 0.00500 0.00187 -0.00255
H6 -0.00130 -0.00190 -0.00164
H7 0.00443 0.00148 0.00313
H8 0.00007 -0.00012 0.00025
H9 0.00022 -0.00015 0.00016
H10 0.00077 -0.00058 0.00009
H11 0.00071 -0.00108 0.00147
H12 -0.00077 -0.00006 0.00041
H13 0.00001 0.00009 -0.00022
H14 0.00105 0.00000 0.00007
H15 0.00159 0.00180 0.00164
H16 -0.00074 0.00043 -0.00018
H17 0.00045 -0.00150 0.00049
H18 -0.00043 0.00111 -0.00158
H19 0.00000 0.00016 0.00003
H20 0.00006 -0.00012 0.00005
H21 -0.00009 -0.00005 0.00001
H22 -0.00001 -0.00101 0.00014
H23 -0.00024 0.00023 0.00012
H24 0.00220 0.00118 0.00145
H25 -0.00008 -0.00004 0.00002
H26 -0.00028 0.00010 -0.00056
H27 0.00029 0.00009 0.00020
H28 0.00297 -0.00001 -0.00066
H29 0.00015 0.00001 0.00013
H30 -0.00014 0.00020 0.00006
H31 0.00007 0.00001 -0.00008
H32 0.00002 0.00040 0.00045
H33 0.00323 -0.00415 -0.00426
H34 0.00004 0.00001 -0.00009
H35 0.00108 -0.00220 -0.00382
H36 -0.00011 -0.00024 -0.00013
H37 0.00004 0.00001 -0.00004
H38 0.00174 0.00237 0.00047
H39 0.00007 -0.00048 -0.00046
H40 0.00020 -0.00022 -0.00009
H41 -0.00024 -0.00036 0.00058
H42 -0.00015 0.00006 -0.00007
Sc1 0.00054 0.00106 -0.00054
Sc2 0.04149 -0.00341 -0.01740
Sc3 -0.00039 -0.00013 -0.00015
Sc4 -0.00004 -0.00091 -0.00028
Sc5 0.00118 -0.00044 0.00019
Sc6 0.00038 -0.00024 -0.00017
Sc7 0.01415 0.00324 0.01515
Sc8 0.00098 0.00015 -0.00058
Sc9 0.01411 -0.00032 0.00133
Sc10 -0.00112 0.00083 0.00017
Sb1 -0.00062 0.00021 0.00044
Sb2 -0.00130 0.00012 0.00017
Sb3 -0.00077 -0.00047 -0.00036
Sb4 0.00147 -0.00017 -0.00009

H3 moved by -0.01500 -0.00001 0.00039; energy -48076.290010
H1 -0.00025 -0.00068 0.00045
H2 -0.00047 0.00037 0.00001
H3 0.08978 -0.00242 -0.00469
H4 0.00002 0.00002 0.00019
H5 -0.00525 -0.00177 0.00275
H6 -0.00133 -0.00191 -0.00167
H7 -0.00424 -0.00142 -0.00319
H8 0.00005 -0.00010 0.00025
H9 0.00005 -0.00007 -0.00023
H10 0.00071 -0.00048 0.00008
H11 0.00072 -0.00109 0.00147
H12 0.00129 -0.00008 -0.00022
H13 0.00002 0.00007 -0.00025
H14 -0.00043 0.00005 -0.00026
H15 0.00162 0.00183 0.00168
H16 -0.00069 0.00045 -0.00014
H17 -0.00082 0.00134 -0.00057
H18 -0.00044 0.00112 -0.00159
H19 0.00043 -0.00003 -0.00004
H20 0.00008 -0.00020 0.00000
H21 -0.00010 -0.00002 -0.00004
H22 -0.00041 0.00117 -0.00035
H23 -0.00005 -0.00019 -0.00018
H24 -0.00205 -0.00122 -0.00147
H25 -0.00004 -0.00002 0.00003
H26 0.00031 -0.00024 0.00079
H27 0.00031 0.00010 0.00021
H28 -0.00320 -0.00001 0.00076
H29 0.00013 0.00002 0.00013
H30 0.00057 -0.00024 -0.00017
H31 0.00008 0.00000 -0.00009
H32 0.00001 0.00042 0.00045
H33 -0.00306 0.00443 0.00415
H34 0.00005 0.00001 -0.00008
H35 -0.00133 0.00201 0.00356
H36 -0.00013 -0.00025 -0.00016
H37 0.00003 0.00002 -0.00003
H38 -0.00173 -0.00231 -0.00044
H39 0.00007 -0.00049 -0.00045
H40 0.00002 -0.00012 -0.00003
H41 0.00015 0.00040 -0.00044
H42 -0.00019 0.00005 -0.00008
Sc1 -0.00035 -0.00092 0.00064
Sc2 -0.03943 0.00331 0.01552
Sc3 0.00002 0.00055 0.00019
Sc4 0.00033 0.00101 0.00050
Sc5 -0.00190 0.00082 -0.00017
Sc6 -0.00056 0.00069 0.00007
Sc7 -0.01506 -0.00325 -0.01607
Sc8 -0.00071 0.00007 0.00072
Sc9 -0.01381 -0.00006 -0.00148
Sc10 0.00070 -0.00071 0.00016
Sb1 0.00053 -0.00036 -0.00054
Sb2 0.00104 -0.00009 0.00000
Sb3 0.00069 0.00055 0.00033
Sb4 -0.00177 -0.00011 -0.00007

H3 moved by 0.00353 0.01458 -0.00017; energy -48076.290429
H1 -0.00054 -0.00025 -0.00037
H2 -0.00029 0.00084 -0.00009
H3 -0.01912 -0.03069 -0.01494
H4 0.00003 -0.00001 0.00017
H5 0.00101 -0.00148 0.00084
H6 -0.00133 -0.00191 -0.00168
H7 -0.00066 -0.00059 -0.00078
H8 0.00005 -0.00010 0.00025
H9 0.00001 0.00003 -0.00032
H10 0.00074 -0.00057 0.00008
H11 0.00071 -0.00109 0.00146
H12 0.00039 0.00292 -0.00214
H13 0.00002 0.00008 -0.00023
H14 0.00041 -0.00022 -0.00006
H15 0.00162 0.00182 0.00168
H16 -0.00073 0.00045 -0.00014
H17 -0.00192 0.00037 -0.00046
H18 -0.00044 0.00112 -0.00158
H19 0.00022 -0.00083 0.00041
H20 0.00017 -0.00009 -0.00002
H21 -0.00010 -0.00002 0.00000
H22 0.00004 -0.00057 -0.00016
H23 0.00005 0.00136 -0.00091
H24 0.00466 0.00191 0.00150
H25 -0.00013 -0.00002 0.00004
H26 -0.00012 -0.00106 -0.00425
H27 0.00030 0.00009 0.00018
H28 0.00060 -0.00074 -0.00128
H29 0.00013 0.00001 0.00014
H30 0.00013 0.00051 -0.00047
H31 0.00008 0.00001 -0.00009
H32 0.00002 0.00041 0.00045
H33 -0.00281 0.00227 0.00230
H34 0.00006 0.00002 -0.00009
H35 0.00042 -0.00222 -0.00255
H36 -0.00012 -0.00023 -0.00011
H37 0.00004 0.00003 -0.00002
H38 0.00411 0.00339 0.00019
H39 0.00007 -0.00049 -0.00046
H40 -0.00006 -0.00024 -0.00040
H41 -0.00043 -0.00035 0.00027
H42 -0.00011 0.00010 -0.00005
Sc1 0.00016 0.00108 0.00021
Sc2 0.00526 0.00594 0.00023
Sc3 -0.00008 0.00049 -0.00016
Sc4 0.00057 0.00162 0.00030
Sc5 0.00048 -0.00547 0.00150
Sc6 0.00002 0.00114 0.00035
Sc7 0.00370 0.00699 0.00504
Sc8 0.00028 0.00024 -0.00124
Sc9 0.00445 0.01356 0.01447
Sc10 -0.00097 -0.00096 0.00171
Sb1 0.00064 0.00065 -0.00004
Sb2 -0.00071 0.00073 0.00187
Sb3 -0.00114 0.00039 -0.00023
Sb4 0.00022 -0.00038 -0.00041

H3 moved by -0.00353 -0.01458 0.00017; energy -48076.290429
H1 -0.00008 0.00001 0.00031
H2 0.00006 -0.00079 0.00007
H3 0.01910 0.03071 0.01386
H4 -0.00001 -0.00004 0.00018
H5 -0.00134 0.00153 -0.00059
H6 -0.00130 -0.00190 -0.00164
H7 0.00075 0.00062 0.00064
H8 0.00007 -0.00012 0.00025
H9 0.00026 -0.00026 0.00024
H10 0.00074 -0.00049 0.00009
H11 0.00071 -0.00108 0.00148
H12 0.00014 -0.00314 0.00239
H13 0.00001 0.00008 -0.00024
H14 0.00020 0.00028 -0.00013
H15 0.00160 0.00181 0.00164
H16 -0.00070 0.00043 -0.00017
H17 0.00163 -0.00053 0.00035
H18 -0.00043 0.00111 -0.00159
H19 0.00021 0.00093 -0.00041
H20 -0.00003 -0.00022 0.00007
H21 -0.00008 -0.00005 -0.00003
H22 -0.00047 0.00070 -0.00005
H23 -0.00036 -0.00131 0.00082
H24 -0.00440 -0.00193 -0.00148
H25 0.00002 -0.00004 0.00000
H26 0.00015 0.00093 0.00430
H27 0.00030 0.00010 0.00023
H28 -0.00085 0.00072 0.00135
H29 0.00015 0.00002 0.00013
H30 0.00030 -0.00056 0.00033
H31 0.00007 -0.00001 -0.00008
H32 0.00001 0.00041 0.00044
H33 0.00295 -0.00207 -0.00243
H34 0.00004 -0.00001 -0.00008
H35 -0.00068 0.00199 0.00217
H36 -0.00012 -0.00026 -0.00018
H37 0.00003 0.00000 -0.00005
H38 -0.00424 -0.00338 -0.00019
H39 0.00008 -0.00048 -0.00044
H40 0.00029 -0.00010 0.00026
H41 0.00033 0.00037 -0.00013
H42 -0.00023 0.00000 -0.00011
Sc1 0.00001 -0.00095 -0.00008
Sc2 -0.00615 -0.00582 -0.00020
Sc3 -0.00030 -0.00004 0.00021
Sc4 -0.00029 -0.00150 -0.00009
Sc5 -0.00120 0.00603 -0.00142
Sc6 -0.00020 -0.00070 -0.00043
Sc7 -0.00353 -0.00686 -0.00472
Sc8 0.00001 -0.00003 0.00135
Sc9 -0.00405 -0.01357 -0.01359
Sc10 0.00057 0.00109 -0.00132
Sb1 -0.00070 -0.00080 -0.00005
Sb2 0.00045 -0.00069 -0.00175
Sb3 0.00103 -0.00031 0.00018
Sb4 -0.00052 0.00013 0.00025

H3 moved by -0.00010 0.00226 0.01483; energy -48076.289990
H1 -0.00001 -0.00119 -0.00097
H2 -0.00019 0.00060 -0.00098
H3 0.00459 -0.02227 -0.09059
H4 0.00004 -0.00008 0.00022
H5 0.00129 -0.00236 0.00115
H6 -0.00137 -0.00195 -0.00174
H7 0.00430 0.00126 0.00080
H8 0.00005 -0.00011 0.00024
H9 0.00003 -0.00033 -0.00128
H10 0.00080 -0.00054 0.00002
H11 0.00072 -0.00111 0.00148
H12 0.00034 -0.00258 -0.00103
H13 0.00003 0.00010 -0.00022
H14 0.00027 -0.00036 -0.00017
H15 0.00166 0.00186 0.00173
H16 -0.00076 0.00050 -0.00018
H17 -0.00083 0.00070 -0.00154
H18 -0.00045 0.00115 -0.00160
H19 0.00031 -0.00221 0.00026
H20 -0.00018 -0.00038 -0.00007
H21 -0.00016 0.00003 0.00002
H22 -0.00045 -0.00085 -0.00112
H23 -0.00017 0.00190 -0.00177
H24 0.00133 0.00018 -0.00135
H25 -0.00008 -0.00005 0.00005
H26 -0.00071 -0.00362 0.00948
H27 0.00029 0.00006 0.00013
H28 0.00035 -0.00130 -0.00356
H29 0.00013 0.00002 0.00014
H30 0.00031 -0.00039 -0.00166
H31 0.00009 -0.00001 -0.00010
H32 0.00002 0.00041 0.00046
H33 -0.00138 0.00171 -0.00070
H34 0.00006 0.00002 -0.00010
H35 -0.00222 0.00064 0.00175
H36 -0.00011 -0.00020 -0.00006
H37 0.00004 0.00008 -0.00001
H38 0.00165 0.00137 -0.00128
H39 0.00007 -0.00050 -0.00046
H40 -0.00014 -0.00023 -0.00127
H41 0.00027 -0.00088 0.00037
H42 -0.00012 0.00012 -0.00005
Sc1 -0.00051 0.00077 0.00222
Sc2 -0.01928 0.00474 0.02283
Sc3 0.00010 0.00113 0.00040
Sc4 0.00043 -0.00001 0.00341
Sc5 -0.00023 -0.00285 0.00575
Sc6 0.00097 0.00134 0.00146
Sc7 0.00629 0.00421 0.02066
Sc8 -0.00003 0.00144 0.00101
Sc9 0.00273 0.01823 0.03334
Sc10 -0.00012 -0.00070 0.00485
Sb1 0.00215 0.00046 -0.00036
Sb2 -0.00096 0.00077 0.00073
Sb3 -0.00201 0.00100 -0.00034
Sb4 0.00078 0.00027 -0.00047

H3 moved by 0.00010 -0.00226 -0.01483; energy -48076.290001
H1 -0.00061 0.00095 0.00091
H2 -0.00004 -0.00055 0.00095
H3 -0.00481 0.02069 0.08893
H4 -0.00002 0.00003 0.00013
H5 -0.00166 0.00243 -0.00092
H6 -0.00126 -0.00186 -0.00158
H7 -0.00418 -0.00122 -0.00092
H8 0.00007 -0.00011 0.00025
H9 0.00024 0.00010 0.00121
H10 0.00068 -0.00051 0.00015
H11 0.00070 -0.00106 0.00146
H12 0.00020 0.00240 0.00119
H13 0.00000 0.00007 -0.00025
H14 0.00035 0.00042 -0.00003
H15 0.00156 0.00177 0.00159
H16 -0.00068 0.00038 -0.00013
H17 0.00046 -0.00083 0.00144
H18 -0.00042 0.00108 -0.00156
H19 0.00013 0.00227 -0.00024
H20 0.00033 0.00007 0.00012
H21 -0.00003 -0.00011 -0.00006
H22 0.00002 0.00098 0.00091
H23 -0.00013 -0.00181 0.00168
H24 -0.00125 -0.00025 0.00128
H25 -0.00004 -0.00001 -0.00001
H26 0.00076 0.00358 -0.00954
H27 0.00031 0.00013 0.00028
H28 -0.00063 0.00128 0.00365
H29 0.00015 0.00001 0.00012
H30 0.00012 0.00034 0.00154
H31 0.00007 0.00002 -0.00007
H32 0.00001 0.00041 0.00044
H33 0.00161 -0.00155 0.00044
H34 0.00003 0.00000 -0.00007
H35 0.00195 -0.00085 -0.00209
H36 -0.00013 -0.00029 -0.00023
H37 0.00002 -0.00005 -0.00005
H38 -0.00162 -0.00126 0.00131
H39 0.00008 -0.00047 -0.00044
H40 0.00036 -0.00012 0.00113
H41 -0.00039 0.00090 -0.00023
H42 -0.00022 -0.00001 -0.00011
Sc1 0.00066 -0.00063 -0.00208
Sc2 0.01939 -0.00459 -0.02314
Sc3 -0.00049 -0.00070 -0.00036
Sc4 -0.00016 0.00008 -0.00315
Sc5 -0.00050 0.00327 -0.00567
Sc6 -0.00112 -0.00088 -0.00156
Sc7 -0.00707 -0.00415 -0.02101
Sc8 0.00031 -0.00122 -0.00093
Sc9 -0.00215 -0.01670 -0.03055
Sc10 -0.00027 0.00082 -0.00446
Sb1 -0.00216 -0.00061 0.00026
Sb2 0.00071 -0.00070 -0.00059
Sb3 0.00187 -0.00091 0.00027
Sb4 -0.00108 -0.00052 0.00032

H4 moved by 0.01500 0.00001 -0.00039; energy -48076.288736
H1 -0.00027 -0.00039 -0.00062
H2 -0.00013 -0.00001 0.00000
H3 -0.00015 0.00007 -0.00003
H4 -0.25759 0.22080 0.03027
H5 -0.00024 0.00001 -0.00012
H6 -0.00124 -0.00197 -0.00185
H7 0.00007 0.00001 -0.00008
H8 0.00010 -0.00006 0.00017
H9 -0.00002 -0.00026 -0.00020
H10 0.00074 -0.00053 0.00009
H11 0.00068 -0.00111 0.00150
H12 0.00027 -0.00011 0.00004
H13 -0.00002 0.00002 -0.00019
H14 0.00030 0.00002 -0.00010
H15 0.00144 0.00183 0.00169
H16 -0.00072 0.00044 -0.00016
H17 -0.00005 -0.00007 -0.00010
H18 -0.00042 0.00112 -0.00159
H19 0.00022 0.00004 -0.00001
H20 -0.00068 -0.00088 -0.00143
H21 0.25403 -0.22009 -0.01929
H22 -0.00058 0.00008 -0.00012
H23 -0.00017 0.00003 -0.00001
H24 0.00007 -0.00009 -0.00007
H25 0.00042 -0.00002 -0.00020
H26 0.00009 -0.00056 0.00030
H27 0.00022 0.00007 0.00020
H28 -0.00011 0.00002 0.00002
H29 0.00018 0.00013 0.00000
H30 0.00023 0.00073 0.00087
H31 0.00008 0.00000 -0.00008
H32 0.00006 0.00042 0.00053
H33 0.00008 0.00013 -0.00011
H34 0.00012 -0.00023 -0.00002
H35 -0.00014 -0.00011 -0.00017
H36 -0.00007 -0.00020 -0.00011
H37 0.00003 0.00001 -0.00003
H38 -0.00009 0.00005 -0.00004
H39 0.00001 -0.00057 -0.00058
H40 0.00010 -0.00017 -0.00007
H41 -0.00072 -0.00003 0.00013
H42 -0.00013 0.00001 -0.00026
Sc1 0.00011 0.00008 0.00007
Sc2 -0.00095 -0.00012 0.00042
Sc3 0.00316 0.00059 0.00089
Sc4 0.00015 0.00006 0.00013
Sc5 -0.00059 0.00060 0.00023
Sc6 -0.00011 0.00024 0.00000
Sc7 0.00082 0.00000 0.00005
Sc8 0.00036 0.00026 -0.00959
Sc9 0.00016 -0.00007 0.00008
Sc10 0.00016 0.00006 0.00038
Sb1 -0.00001 -0.00007 -0.00007
Sb2 0.00063 0.00033 0.00043
Sb3 -0.00007 0.00003 -0.00004
Sb4 0.00017 -0.00059 -0.00123

H4 moved by -0.01500 -0.00001 0.00039; energy -48076.288685
H1 -0.00035 0.00015 0.00052
H2 -0.00011 0.00007 -0.00003
H3 -0.00014 0.00003 -0.00009
H4 0.26792 -0.24251 -0.03096
H5 -0.00005 0.00007 0.00033
H6 -0.00139 -0.00183 -0.00147
H7 0.00008 0.00004 -0.00003
H8 0.00002 -0.00016 0.00033
H9 0.00028 0.00002 0.00012
H10 0.00074 -0.00052 0.00008
H11 0.00074 -0.00106 0.00144
H12 0.00026 -0.00006 0.00015
H13 0.00005 0.00014 -0.00028
H14 0.00032 0.00004 -0.00009
H15 0.00177 0.00180 0.00164
H16 -0.00072 0.00044 -0.00016
H17 -0.00029 -0.00008 0.00000
H18 -0.00045 0.00111 -0.00158
H19 0.00022 0.00006 0.00001
H20 0.00073 0.00058 0.00130
H21 -0.26459 0.24161 0.02086
H22 0.00014 0.00005 -0.00010
H23 -0.00013 0.00002 -0.00006
H24 0.00010 0.00004 0.00004
H25 -0.00049 -0.00003 0.00023
H26 -0.00005 0.00048 -0.00031
H27 0.00038 0.00012 0.00020
H28 -0.00014 -0.00004 0.00005
H29 0.00010 -0.00010 0.00027
H30 0.00019 -0.00078 -0.00100
H31 0.00007 0.00000 -0.00008
H32 -0.00003 0.00040 0.00036
H33 0.00008 0.00009 -0.00004
H34 -0.00002 0.00023 -0.00016
H35 -0.00012 -0.00010 -0.00017
H36 -0.00017 -0.00029 -0.00018
H37 0.00004 0.00002 -0.00003
H38 0.00007 0.00002 0.00006
H39 0.00013 -0.00040 -0.00032
H40 0.00012 -0.00017 -0.00006
H41 0.00060 0.00004 0.00002
H42 -0.00022 0.00009 0.00010
Sc1 0.00005 0.00006 0.00005
Sc2 0.00029 0.00027 -0.00055
Sc3 -0.00343 -0.00012 -0.00083
Sc4 0.00013 0.00003 0.00009
Sc5 -0.00014 -0.00015 -0.00014
Sc6 -0.00006 0.00021 -0.00010
Sc7 -0.00063 0.00012 0.00026
Sc8 -0.00006 -0.00003 0.00934
Sc9 0.00017 -0.00014 0.00008
Sc10 -0.00055 0.00007 0.00002
Sb1 -0.00005 -0.00008 -0.00002
Sb2 -0.00088 -0.00028 -0.00027
Sb3 -0.00003 0.00005 -0.00001
Sb4 -0.00046 0.00035 0.00107

H4 moved by 0.00353 0.01458 -0.00017; energy -48076.289882
H1 -0.00047 0.00007 -0.00001
H2 -0.00009 0.00004 -0.00003
H3 -0.00019 0.00008 -0.00011
H4 0.16619 -0.14950 -0.01508
H5 -0.00008 0.00017 0.00004
H6 -0.00128 -0.00177 -0.00152
H7 0.00007 0.00006 -0.00002
H8 0.00019 0.00008 0.00027
H9 0.00022 -0.00017 -0.00005
H10 0.00073 -0.00052 0.00008
H11 0.00073 -0.00104 0.00143
H12 0.00026 -0.00007 0.00015
H13 0.00005 0.00020 -0.00017
H14 0.00032 0.00005 -0.00009
H15 0.00155 0.00171 0.00156
H16 -0.00071 0.00044 -0.00015
H17 -0.00025 -0.00007 0.00007
H18 -0.00045 0.00107 -0.00156
H19 0.00021 0.00007 0.00002
H20 0.00093 0.00117 0.00009
H21 -0.16738 0.14496 0.01197
H22 0.00000 0.00011 -0.00058
H23 -0.00016 0.00002 -0.00006
H24 0.00009 0.00005 -0.00002
H25 0.00004 -0.00032 -0.00003
H26 -0.00003 0.00039 -0.00035
H27 0.00029 0.00012 0.00024
H28 -0.00008 0.00000 0.00000
H29 0.00024 -0.00011 0.00038
H30 0.00019 -0.00082 -0.00098
H31 0.00008 0.00001 -0.00009
H32 -0.00005 0.00039 0.00036
H33 0.00006 0.00014 -0.00016
H34 -0.00010 0.00029 -0.00028
H35 -0.00013 -0.00008 -0.00019
H36 -0.00012 -0.00026 -0.00022
H37 0.00003 0.00001 -0.00003
H38 0.00006 -0.00002 0.00018
H39 0.00002 -0.00041 -0.00036
H40 0.00013 -0.00018 -0.00005
H41 0.00067 0.00114 -0.00175
H42 -0.00028 0.00042 -0.00009
Sc1 0.00007 0.00008 -0.00010
Sc2 -0.00011 -0.00056 -0.00032
Sc3 -0.00126 0.00053 -0.00027
Sc4 0.00007 0.00002 0.00011
Sc5 -0.00026 0.00035 0.00005
Sc6 -0.00007 0.00022 -0.00015
Sc7 -0.00017 -0.00097 0.00096
Sc8 0.00121 0.00093 0.00412
Sc9 0.00022 -0.00012 0.00006
Sc10 -0.00043 0.00045 0.00050
Sb1 -0.00001 -0.00009 -0.00005
Sb2 0.00042 0.00057 0.00115
Sb3 -0.00006 0.00004 -0.00002
Sb4 -0.00111 0.00061 0.00106

H4 moved by -0.00353 -0.01458 0.00017; energy -48076.289856
H1 -0.00014 -0.00030 -0.00005
H2 -0.00015 0.00001 0.00001
H3 -0.00010 0.00002 0.00000
H4 -0.15881 0.15335 0.01512
H5 -0.00021 -0.00011 0.00019
H6 -0.00135 -0.00204 -0.00181
H7 0.00008 -0.00001 -0.00008
H8 -0.00008 -0.00031 0.00023
H9 0.00005 -0.00006 -0.00002
H10 0.00075 -0.00053 0.00009
H11 0.00069 -0.00114 0.00152
H12 0.00027 -0.00010 0.00004
H13 -0.00003 -0.00004 -0.00031
H14 0.00030 0.00001 -0.00010
H15 0.00167 0.00192 0.00177
H16 -0.00072 0.00044 -0.00016
H17 -0.00010 -0.00009 -0.00018
H18 -0.00042 0.00116 -0.00161
H19 0.00022 0.00004 -0.00001
H20 -0.00078 -0.00151 -0.00003
H21 0.15983 -0.14880 -0.01151
H22 -0.00043 0.00001 0.00038
H23 -0.00014 0.00003 -0.00001
H24 0.00008 -0.00009 0.00000
H25 -0.00018 0.00026 0.00007
H26 0.00007 -0.00048 0.00034
H27 0.00031 0.00007 0.00016
H28 -0.00017 -0.00002 0.00007
H29 0.00004 0.00014 -0.00013
H30 0.00024 0.00078 0.00088
H31 0.00008 0.00000 -0.00008
H32 0.00008 0.00043 0.00053
H33 0.00010 0.00008 0.00002
H34 0.00020 -0.00028 0.00011
H35 -0.00013 -0.00013 -0.00015
H36 -0.00012 -0.00024 -0.00007
H37 0.00003 0.00002 -0.00004
H38 -0.00007 0.00009 -0.00017
H39 0.00012 -0.00056 -0.00054
H40 0.00009 -0.00016 -0.00008
H41 -0.00078 -0.00114 0.00192
H42 -0.00005 -0.00032 -0.00007
Sc1 0.00009 0.00005 0.00023
Sc2 -0.00054 0.00075 0.00017
Sc3 0.00089 -0.00010 0.00031
Sc4 0.00020 0.00008 0.00011
Sc5 -0.00047 0.00008 0.00002
Sc6 -0.00009 0.00023 0.00005
Sc7 0.00035 0.00112 -0.00067
Sc8 -0.00091 -0.00077 -0.00422
Sc9 0.00011 -0.00010 0.00010
Sc10 0.00003 -0.00033 -0.00013
Sb1 -0.00005 -0.00006 -0.00004
Sb2 -0.00068 -0.00053 -0.00101
Sb3 -0.00004 0.00005 -0.00002
Sb4 0.00082 -0.00087 -0.00123

H4 moved by -0.00010 0.00226 0.01483; energy -48076.290373
H1 -0.00027 -0.00030 -0.00057
H2 -0.00014 -0.00001 0.00000
H3 -0.00016 0.00005 -0.00002
H4 0.06339 -0.05373 -0.03323
H5 -0.00014 0.00025 0.00003
H6 -0.00144 -0.00170 -0.00152
H7 0.00007 0.00004 -0.00004
H8 0.00006 -0.00004 0.00029
H9 0.00006 -0.00024 -0.00022
H10 0.00073 -0.00053 0.00009
H11 0.00072 -0.00107 0.00143
H12 0.00024 -0.00011 0.00006
H13 0.00006 0.00016 -0.00021
H14 0.00031 0.00001 -0.00009
H15 0.00175 0.00173 0.00224
H16 -0.00071 0.00044 -0.00017
H17 -0.00021 -0.00013 -0.00003
H18 -0.00043 0.00112 -0.00156
H19 0.00022 0.00003 0.00001
H20 -0.00293 0.00026 -0.00176
H21 -0.05576 0.04812 0.01691
H22 -0.00038 0.00002 -0.00025
H23 -0.00014 0.00000 -0.00004
H24 0.00011 0.00000 -0.00005
H25 0.00012 -0.00004 -0.00041
H26 0.00007 -0.00034 0.00006
H27 0.00037 0.00015 0.00024
H28 -0.00010 0.00005 0.00005
H29 0.00016 0.00001 0.00051
H30 0.00031 0.00050 0.00037
H31 0.00008 -0.00001 -0.00007
H32 0.00014 0.00051 0.00091
H33 0.00010 0.00008 -0.00006
H34 0.00007 -0.00007 -0.00040
H35 -0.00013 -0.00011 -0.00016
H36 -0.00019 -0.00032 -0.00024
H37 0.00004 0.00003 -0.00003
H38 -0.00003 -0.00009 -0.00008
H39 0.00026 -0.00090 -0.00056
H40 0.00011 -0.00018 -0.00007
H41 -0.00011 -0.00016 0.00030
H42 -0.00059 -0.00002 0.00018
Sc1 0.00007 0.00005 0.00001
Sc2 -0.00031 -0.00038 -0.00007
Sc3 0.00124 0.00068 0.00129
Sc4 0.00016 0.00004 0.00005
Sc5 -0.00035 0.00057 0.00029
Sc6 -0.00008 0.00023 -0.00003
Sc7 0.00004 -0.00002 0.00020
Sc8 -0.00547 0.00384 0.01476
Sc9 0.00015 -0.00010 0.00003
Sc10 -0.00015 0.00041 0.00012
Sb1 -0.00003 -0.00007 -0.00003
Sb2 0.00029 0.00020 0.00041
Sb3 -0.00006 0.00004 -0.00004
Sb4 -0.00116 0.00100 0.00113

H4 moved by 0.00010 -0.00226 -0.01483; energy -48076.290353
H1 -0.00035 0.00007 0.00051
H2 -0.00010 0.00007 -0.00002
H3 -0.00012 0.00005 -0.00009
H4 -0.06862 0.05892 0.03574
H5 -0.00015 -0.00019 0.00019
H6 -0.00119 -0.00212 -0.00180
H7 0.00008 0.00001 -0.00006
H8 0.00007 -0.00018 0.00021
H9 0.00021 0.00002 0.00015
H10 0.00075 -0.00052 0.00008
H11 0.00071 -0.00110 0.00151
H12 0.00029 -0.00006 0.00013
H13 -0.00004 -0.00001 -0.00027
H14 0.00031 0.00005 -0.00010
H15 0.00147 0.00191 0.00106
H16 -0.00073 0.00045 -0.00014
H17 -0.00014 -0.00002 -0.00007
H18 -0.00044 0.00111 -0.00161
H19 0.00022 0.00007 0.00000
H20 0.00299 -0.00054 0.00180
H21 0.06104 -0.05352 -0.02027
H22 -0.00005 0.00011 0.00004
H23 -0.00016 0.00005 -0.00003
H24 0.00005 -0.00004 0.00003
H25 -0.00025 -0.00001 0.00045
H26 -0.00003 0.00024 -0.00006
H27 0.00023 0.00004 0.00016
H28 -0.00014 -0.00007 0.00003
H29 0.00012 0.00001 -0.00026
H30 0.00012 -0.00053 -0.00048
H31 0.00007 0.00001 -0.00009
H32 -0.00011 0.00032 -0.00001
H33 0.00006 0.00014 -0.00008
H34 0.00001 0.00010 0.00023
H35 -0.00013 -0.00010 -0.00018
H36 -0.00006 -0.00017 -0.00004
H37 0.00003 0.00000 -0.00004
H38 0.00002 0.00015 0.00010
H39 -0.00013 -0.00007 -0.00035
H40 0.00011 -0.00017 -0.00006
H41 0.00000 0.00017 -0.00015
H42 0.00025 0.00012 -0.00033
Sc1 0.00009 0.00008 0.00010
Sc2 -0.00035 0.00056 -0.00008
Sc3 -0.00159 -0.00024 -0.00124
Sc4 0.00011 0.00006 0.00016
Sc5 -0.00037 -0.00014 -0.00023
Sc6 -0.00008 0.00022 -0.00008
Sc7 0.00015 0.00016 0.00009
Sc8 0.00561 -0.00360 -0.01343
Sc9 0.00019 -0.00011 0.00012
Sc10 -0.00025 -0.00029 0.00024
Sb1 -0.00003 -0.00008 -0.00005
Sb2 -0.00054 -0.00016 -0.00026
Sb3 -0.00004 0.00004 0.00000
Sb4 0.00087 -0.00125 -0.00130

H5 moved by 0.01500 0.00001 -0.00039; energy -48076.289937
H1 0.00541 -0.00790 0.00076
H2 -0.00029 0.00018 -0.00013
H3 0.00510 0.00001 0.00147
H4 -0.00008 0.00007 0.00017
H5 -0.09975 0.00742 0.01024
H6 -0.00131 -0.00190 -0.00165
H7 -0.00017 0.00008 -0.00053
H8 0.00006 -0.00008 0.00025
H9 0.00037 0.00044 0.00008
H10 0.00074 -0.00053 0.00009
H11 0.00071 -0.00108 0.00147
H12 0.00032 -0.00029 -0.00006
H13 0.00002 0.00004 -0.00027
H14 0.00026 0.00002 -0.00011
H15 0.00161 0.00181 0.00165
H16 -0.00071 0.00044 -0.00016
H17 -0.00027 0.00132 -0.00069
H18 -0.00043 0.00111 -0.00158
H19 0.00025 0.00004 -0.00004
H20 -0.00013 -0.00172 0.00018
H21 0.00004 -0.00011 -0.00006
H22 0.00318 0.00303 -0.00081
H23 -0.00011 -0.00017 0.00014
H24 -0.00010 -0.00091 -0.00051
H25 0.00006 0.00009 -0.00005
H26 0.00408 -0.00019 0.00110
H27 0.00030 0.00010 0.00021
H28 -0.00035 -0.00014 0.00119
H29 0.00014 0.00003 0.00016
H30 0.00106 -0.00031 -0.00007
H31 0.00007 0.00000 -0.00008
H32 0.00002 0.00042 0.00045
H33 -0.00005 0.00017 0.00000
H34 0.00006 -0.00001 -0.00009
H35 -0.00008 -0.00004 -0.00010
H36 -0.00012 -0.00025 -0.00015
H37 0.00003 0.00001 -0.00004
H38 0.00050 -0.00184 0.00094
H39 0.00007 -0.00049 -0.00045
H40 -0.00002 -0.00010 0.00016
H41 0.00245 0.00260 -0.00187
H42 -0.00027 -0.00005 -0.00004
Sc1 0.00006 0.00007 0.00044
Sc2 0.02222 0.01382 -0.01922
Sc3 0.01148 0.00030 -0.00222
Sc4 0.00069 -0.00040 0.00036
Sc5 -0.00049 0.00107 0.00047
Sc6 -0.00020 0.00016 -0.00035
Sc7 0.04375 -0.01579 0.01044
Sc8 -0.00030 -0.00017 -0.00057
Sc9 0.00031 -0.00026 -0.00024
Sc10 0.00092 -0.00066 -0.00052
Sb1 0.00002 -0.00008 -0.00006
Sb2 0.00093 -0.00097 0.00024
Sb3 -0.00024 0.00008 -0.00009
Sb4 -0.00180 0.00148 0.00005

H5 moved by -0.01500 -0.00001 0.00039; energy -48076.289948
H1 -0.00604 0.00772 -0.00079
H2 0.00006 -0.00013 0.00011
H3 -0.00537 0.00014 -0.00155
H4 0.00009 -0.00011 0.00018
H5 0.09797 -0.00451 -0.01272
H6 -0.00132 -0.00191 -0.00167
H7 0.00034 -0.00003 0.00044
H8 0.00006 -0.00014 0.00025
H9 -0.00011 -0.00071 -0.00020
H10 0.00074 -0.00053 0.00008
H11 0.00071 -0.00109 0.00147
H12 0.00021 0.00012 0.00026
H13 0.00000 0.00012 -0.00021
H14 0.00036 0.00004 -0.00009
H15 0.00161 0.00182 0.00167
H16 -0.00072 0.00044 -0.00015
H17 -0.00007 -0.00150 0.00060
H18 -0.00044 0.00112 -0.00159
H19 0.00019 0.00006 0.00005
H20 0.00032 0.00145 -0.00013
H21 -0.00022 0.00003 0.00002
H22 -0.00360 -0.00289 0.00059
H23 -0.00020 0.00023 -0.00022
H24 0.00028 0.00089 0.00050
H25 -0.00019 -0.00015 0.00010
H26 -0.00401 0.00015 -0.00114
H27 0.00030 0.00009 0.00020
H28 0.00008 0.00023 -0.00137
H29 0.00014 0.00000 0.00011
H30 -0.00063 0.00025 -0.00006
H31 0.00008 0.00001 -0.00008
H32 0.00001 0.00040 0.00045
H33 0.00021 0.00007 -0.00014
H34 0.00004 0.00002 -0.00008
H35 -0.00019 -0.00018 -0.00025
H36 -0.00012 -0.00024 -0.00014
H37 0.00003 0.00002 -0.00003
H38 -0.00053 0.00188 -0.00090
H39 0.00007 -0.00049 -0.00045
H40 0.00023 -0.00024 -0.00029
H41 -0.00256 -0.00257 0.00199
H42 -0.00007 0.00016 -0.00011
Sc1 0.00011 0.00007 -0.00033
Sc2 -0.02458 -0.01468 0.02059
Sc3 -0.01192 -0.00054 0.00269
Sc4 -0.00043 0.00052 -0.00014
Sc5 -0.00026 -0.00062 -0.00038
Sc6 0.00004 0.00030 0.00023
Sc7 -0.04038 0.01440 -0.00916
Sc8 0.00059 0.00041 0.00066
Sc9 0.00002 0.00005 0.00038
Sc10 -0.00129 0.00079 0.00093
Sb1 -0.00007 -0.00007 -0.00003
Sb2 -0.00117 0.00095 -0.00012
Sb3 0.00013 0.00000 0.00004
Sb4 0.00148 -0.00162 -0.00016

H5 moved by 0.00353 0.01458 -0.00017; energy -48076.289957
H1 -0.00238 0.00178 -0.00040
H2 -0.00016 0.00005 0.00021
H3 0.00279 -0.00192 -0.00176
H4 -0.00003 0.00014 0.00037
H5 -0.01566 -0.09600 0.05808
H6 -0.00130 -0.00189 -0.00164
H7 -0.00009 -0.00007 -0.00045
H8 0.00006 -0.00009 0.00025
H9 0.00008 0.00140 0.00172
H10 0.00073 -0.00052 0.00010
H11 0.00071 -0.00108 0.00146
H12 0.00027 0.00004 0.00045
H13 0.00002 0.00006 -0.00024
H14 0.00027 0.00025 -0.00013
H15 0.00160 0.00180 0.00163
H16 -0.00071 0.00042 -0.00015
H17 -0.00010 0.00086 -0.00013
H18 -0.00043 0.00110 -0.00157
H19 0.00025 0.00030 -0.00005
H20 -0.00168 -0.00136 0.00012
H21 -0.00009 -0.00002 -0.00017
H22 0.00406 0.00301 -0.00029
H23 -0.00019 -0.00005 0.00020
H24 -0.00013 -0.00079 -0.00039
H25 0.00073 0.00047 -0.00028
H26 0.00127 -0.00162 0.00151
H27 0.00031 0.00012 0.00023
H28 -0.00049 -0.00122 -0.00336
H29 0.00014 0.00000 0.00012
H30 0.00046 0.00038 0.00037
H31 0.00007 0.00001 -0.00008
H32 0.00001 0.00042 0.00044
H33 0.00022 -0.00020 -0.00023
H34 0.00006 0.00003 -0.00006
H35 -0.00006 -0.00016 -0.00030
H36 -0.00013 -0.00027 -0.00017
H37 0.00003 0.00000 -0.00004
H38 -0.00028 0.00106 0.00005
H39 0.00008 -0.00048 -0.00046
H40 0.00011 0.00006 0.00043
H41 0.00105 -0.00005 0.00064
H42 -0.00078 -0.00056 -0.00075
Sc1 0.00010 -0.00030 0.00007
Sc2 0.01447 0.01420 -0.01684
Sc3 0.00382 0.05660 -0.03654
Sc4 0.00026 0.00052 0.00063
Sc5 -0.00020 0.00007 -0.00200
Sc6 -0.00018 -0.00003 -0.00019
Sc7 -0.00766 0.01063 -0.00597
Sc8 0.00130 0.00131 0.00052
Sc9 0.00047 0.00048 0.00098
Sc10 -0.00040 -0.00090 -0.00189
Sb1 0.00000 -0.00022 -0.00007
Sb2 -0.00131 0.00151 0.00209
Sb3 -0.00009 -0.00013 0.00002
Sb4 -0.00124 0.01079 0.00383

H5 moved by -0.00353 -0.01458 0.00017; energy -48076.289970
H1 0.00180 -0.00210 0.00034
H2 -0.00007 0.00000 -0.00023
H3 -0.00314 0.00202 0.00164
H4 0.00006 -0.00020 -0.00001
H5 0.01643 0.09306 -0.05597
H6 -0.00133 -0.00192 -0.00168
H7 0.00024 0.00011 0.00035
H8 0.00006 -0.00013 0.00024
H9 0.00020 -0.00160 -0.00180
H10 0.00075 -0.00053 0.00007
H11 0.00071 -0.00109 0.00148
H12 0.00026 -0.00021 -0.00025
H13 0.00000 0.00011 -0.00024
H14 0.00035 -0.00020 -0.00006
H15 0.00162 0.00183 0.00169
H16 -0.00073 0.00046 -0.00016
H17 -0.00025 -0.00102 0.00003
H18 -0.00044 0.00113 -0.00160
H19 0.00019 -0.00019 0.00005
H20 0.00178 0.00100 -0.00007
H21 -0.00011 -0.00006 0.00014
H22 -0.00445 -0.00283 0.00006
H23 -0.00011 0.00010 -0.00027
H24 0.00029 0.00075 0.00038
H25 -0.00084 -0.00053 0.00031
H26 -0.00126 0.00155 -0.00154
H27 0.00029 0.00007 0.00017
H28 0.00023 0.00129 0.00337
H29 0.00014 0.00002 0.00014
H30 -0.00003 -0.00043 -0.00050
H31 0.00008 -0.00001 -0.00009
H32 0.00002 0.00040 0.00046
H33 -0.00006 0.00043 0.00009
H34 0.00003 -0.00002 -0.00011
H35 -0.00020 -0.00005 -0.00005
H36 -0.00011 -0.00023 -0.00011
H37 0.00003 0.00004 -0.00002
H38 0.00025 -0.00098 -0.00003
H39 0.00006 -0.00049 -0.00044
H40 0.00011 -0.00040 -0.00056
H41 -0.00120 0.00001 -0.00046
H42 0.00044 0.00065 0.00059
Sc1 0.00006 0.00044 0.00005
Sc2 -0.01586 -0.01405 0.01733
Sc3 -0.00426 -0.05331 0.03420
Sc4 0.00001 -0.00042 -0.00041
Sc5 -0.00051 0.00036 0.00209
Sc6 0.00002 0.00048 0.00009
Sc7 0.00764 -0.01027 0.00622
Sc8 -0.00099 -0.00113 -0.00040
Sc9 -0.00013 -0.00070 -0.00083
Sc10 0.00000 0.00099 0.00230
Sb1 -0.00006 0.00007 -0.00002
Sb2 0.00103 -0.00143 -0.00191
Sb3 -0.00001 0.00021 -0.00007
Sb4 0.00098 -0.01110 -0.00407

H5 moved by -0.00010 0.00226 0.01483; energy -48076.290298
H1 -0.00212 0.00143 -0.00162
H2 -0.00013 0.00003 -0.00044
H3 -0.00252 0.00112 0.00042
H4 -0.00022 -0.00002 0.00013
H5 0.01162 0.03992 -0.05846
H6 -0.00134 -0.00193 -0.00169
H7 -0.00033 0.00022 0.00063
H8 0.00007 -0.00014 0.00024
H9 -0.00017 0.00043 -0.00223
H10 0.00075 -0.00053 0.00007
H11 0.00072 -0.00110 0.00149
H12 0.00026 -0.00017 -0.00028
H13 -0.00001 0.00012 -0.00022
H14 0.00033 -0.00029 -0.00004
H15 0.00163 0.00184 0.00169
H16 -0.00074 0.00047 -0.00017
H17 -0.00027 -0.00081 -0.00017
H18 -0.00044 0.00113 -0.00160
H19 0.00016 -0.00013 0.00001
H20 0.00138 -0.00116 0.00050
H21 0.00008 -0.00006 -0.00009
H22 0.00144 0.00167 -0.00115
H23 -0.00015 0.00012 -0.00057
H24 0.00008 0.00034 -0.00045
H25 -0.00004 -0.00015 0.00011
H26 -0.00141 0.00085 -0.00145
H27 0.00029 0.00007 0.00017
H28 0.00101 -0.00522 0.01028
H29 0.00015 0.00006 0.00014
H30 0.00025 -0.00024 -0.00075
H31 0.00008 -0.00001 -0.00009
H32 0.00002 0.00040 0.00047
H33 -0.00030 0.00038 -0.00072
H34 0.00003 -0.00002 -0.00009
H35 0.00006 0.00026 0.00023
H36 -0.00011 -0.00022 -0.00012
H37 0.00003 0.00004 -0.00002
H38 0.00019 -0.00031 -0.00028
H39 0.00007 -0.00050 -0.00048
H40 0.00022 -0.00075 -0.00023
H41 -0.00322 -0.00148 0.00063
H42 -0.00008 -0.00001 -0.00013
Sc1 0.00030 0.00047 0.00017
Sc2 -0.01105 -0.01058 0.01533
Sc3 -0.00329 -0.02848 0.02345
Sc4 0.00013 -0.00148 0.00068
Sc5 -0.00085 0.00141 0.00190
Sc6 -0.00027 0.00053 0.00021
Sc7 0.00835 -0.00408 0.00981
Sc8 0.00077 0.00079 0.00190
Sc9 0.00001 -0.00093 -0.00026
Sc10 0.00049 0.00156 0.00296
Sb1 -0.00021 0.00001 -0.00010
Sb2 0.00013 -0.00230 -0.00099
Sb3 0.00003 0.00015 0.00014
Sb4 -0.00182 0.00725 0.00102

H5 moved by 0.00010 -0.00226 -0.01483; energy -48076.290295
H1 0.00154 -0.00174 0.00156
H2 -0.00010 0.00002 0.00041
H3 0.00223 -0.00101 -0.00054
H4 0.00024 -0.00002 0.00023
H5 -0.01116 -0.04008 0.05859
H6 -0.00129 -0.00188 -0.00163
H7 0.00048 -0.00017 -0.00071
H8 0.00005 -0.00008 0.00026
H9 0.00044 -0.00060 0.00216
H10 0.00073 -0.00052 0.00011
H11 0.00071 -0.00108 0.00145
H12 0.00027 0.00000 0.00047
H13 0.00004 0.00004 -0.00026
H14 0.00029 0.00034 -0.00016
H15 0.00159 0.00179 0.00163
H16 -0.00070 0.00041 -0.00015
H17 -0.00008 0.00065 0.00007
H18 -0.00043 0.00110 -0.00157
H19 0.00028 0.00024 -0.00001
H20 -0.00124 0.00086 -0.00045
H21 -0.00027 -0.00002 0.00005
H22 -0.00191 -0.00159 0.00095
H23 -0.00015 -0.00007 0.00049
H24 0.00008 -0.00040 0.00042
H25 -0.00007 0.00009 -0.00007
H26 0.00142 -0.00093 0.00144
H27 0.00031 0.00012 0.00023
H28 -0.00123 0.00506 -0.01009
H29 0.00013 -0.00003 0.00013
H30 0.00017 0.00018 0.00062
H31 0.00007 0.00001 -0.00008
H32 0.00001 0.00043 0.00042
H33 0.00046 -0.00017 0.00056
H34 0.00006 0.00003 -0.00008
H35 -0.00032 -0.00046 -0.00056
H36 -0.00013 -0.00027 -0.00017
H37 0.00003 0.00000 -0.00004
H38 -0.00020 0.00039 0.00029
H39 0.00008 -0.00048 -0.00042
H40 0.00000 0.00040 0.00010
H41 0.00315 0.00154 -0.00050
H42 -0.00027 0.00011 -0.00003
Sc1 -0.00013 -0.00032 -0.00006
Sc2 0.00980 0.01038 -0.01543
Sc3 0.00293 0.02963 -0.02335
Sc4 0.00013 0.00158 -0.00040
Sc5 0.00014 -0.00097 -0.00182
Sc6 0.00010 -0.00008 -0.00031
Sc7 -0.00834 0.00425 -0.00970
Sc8 -0.00047 -0.00061 -0.00181
Sc9 0.00033 0.00070 0.00041
Sc10 -0.00091 -0.00140 -0.00258
Sb1 0.00015 -0.00017 0.00001
Sb2 -0.00041 0.00236 0.00114
Sb3 -0.00014 -0.00007 -0.00018
Sb4 0.00154 -0.00753 -0.00114

H6 moved by 0.01500 0.00001 -0.00039; energy -48076.289804
H1 -0.00032 -0.00011 -0.00007
H2 -0.00019 0.00004 -0.00006
H3 -0.00013 0.00004 -0.00010
H4 0.00009 -0.00001 0.00005
H5 -0.00014 0.00005 0.00009
H6 -0.11875 -0.17004 -0.14348
H7 0.00008 -0.00001 -0.00006
H8 0.00016 -0.00003 0.00022
H9 0.00014 -0.00013 -0.00007
H10 0.00077 -0.00036 0.00009
H11 0.00073 -0.00105 0.00138
H12 0.00026 -0.00010 0.00008
H13 0.00001 0.00014 -0.00043
H14 0.00034 0.00001 -0.00007
H15 0.11816 0.17013 0.14426
H16 -0.00073 0.00048 -0.00016
H17 -0.00019 -0.00007 -0.00009
H18 -0.00044 0.00108 -0.00153
H19 0.00021 0.00003 0.00002
H20 0.00003 -0.00016 -0.00003
H21 -0.00009 -0.00008 -0.00006
H22 -0.00021 0.00007 -0.00015
H23 -0.00010 0.00003 -0.00009
H24 0.00008 -0.00001 -0.00003
H25 -0.00006 -0.00002 -0.00003
H26 0.00001 -0.00002 -0.00003
H27 0.00074 0.00032 0.00044
H28 -0.00012 -0.00002 -0.00001
H29 0.00033 -0.00002 0.00037
H30 0.00021 -0.00005 -0.00011
H31 0.00005 0.00002 -0.00008
H32 0.00025 0.00022 0.00042
H33 0.00008 0.00012 -0.00013
H34 0.00002 -0.00007 -0.00019
H35 -0.00013 -0.00013 -0.00018
H36 -0.00014 -0.00049 -0.00038
H37 0.00004 0.00000 -0.00006
H38 -0.00001 0.00004 -0.00001
H39 -0.00008 -0.00046 -0.00058
H40 0.00010 -0.00014 -0.00009
H41 -0.00004 0.00002 0.00002
H42 -0.00023 0.00004 0.00001
Sc1 0.00014 0.00000 0.00008
Sc2 -0.00033 0.00009 0.00006
Sc3 -0.00018 0.00024 0.00008
Sc4 0.00029 0.00013 0.00017
Sc5 -0.00034 0.00023 0.00009
Sc6 -0.00018 0.00017 -0.00012
Sc7 0.00010 0.00008 0.00025
Sc8 0.00015 0.00011 0.00035
Sc9 -0.00002 -0.00008 0.00004
Sc10 -0.00020 0.00000 0.00036
Sb1 0.00008 -0.00008 -0.00004
Sb2 -0.00013 0.00000 0.00004
Sb3 0.00001 -0.00011 -0.00038
Sb4 -0.00014 -0.00016 -0.00014

H6 moved by -0.01500 -0.00001 0.00039; energy -48076.289809
H1 -0.00030 -0.00012 0.00001
H2 -0.00005 0.00001 0.00004
H3 -0.00015 0.00007 -0.00001
H4 -0.00007 -0.00003 0.00031
H5 -0.00015 0.00002 0.00013
H6 0.12255 0.16124 0.13563
H7 0.00007 0.00006 -0.00004
H8 -0.00005 -0.00020 0.00029
H9 0.00014 -0.00010 0.00000
H10 0.00071 -0.00069 0.00008
H11 0.00069 -0.00113 0.00156
H12 0.00027 -0.00007 0.00012
H13 0.00003 0.00002 -0.00004
H14 0.00028 0.00005 -0.00012
H15 -0.12136 -0.16152 -0.13645
H16 -0.00071 0.00040 -0.00015
H17 -0.00016 -0.00009 -0.00001
H18 -0.00043 0.00115 -0.00164
H19 0.00022 0.00007 -0.00002
H20 0.00011 -0.00016 0.00008
H21 -0.00010 0.00000 0.00003
H22 -0.00021 0.00007 -0.00006
H23 -0.00020 0.00002 0.00002
H24 0.00008 -0.00003 0.00002
H25 -0.00006 -0.00004 0.00008
H26 0.00002 -0.00006 0.00002
H27 -0.00013 -0.00013 -0.00004
H28 -0.00012 0.00000 0.00009
H29 -0.00005 0.00005 -0.00011
H30 0.00022 0.00000 -0.00001
H31 0.00011 -0.00002 -0.00008
H32 -0.00022 0.00061 0.00048
H33 0.00009 0.00011 -0.00001
H34 0.00008 0.00008 0.00002
H35 -0.00013 -0.00008 -0.00015
H36 -0.00011 0.00000 0.00009
H37 0.00003 0.00004 -0.00001
H38 -0.00001 0.00003 0.00003
H39 0.00023 -0.00052 -0.00032
H40 0.00012 -0.00021 -0.00004
H41 -0.00007 0.00000 0.00013
H42 -0.00010 0.00007 -0.00017
Sc1 0.00002 0.00014 0.00004
Sc2 -0.00033 0.00008 -0.00021
Sc3 -0.00020 0.00020 -0.00004
Sc4 -0.00003 -0.00004 0.00004
Sc5 -0.00039 0.00020 -0.00003
Sc6 0.00002 0.00028 0.00002
Sc7 0.00008 0.00005 0.00005
Sc8 0.00013 0.00008 -0.00024
Sc9 0.00036 -0.00014 0.00011
Sc10 -0.00020 0.00011 0.00001
Sb1 -0.00014 -0.00007 -0.00004
Sb2 -0.00013 0.00004 0.00011
Sb3 -0.00011 0.00020 0.00036
Sb4 -0.00015 -0.00010 -0.00001

H6 moved by 0.00353 0.01458 -0.00017; energy -48076.288332
H1 -0.00032 -0.00012 -0.00009
H2 -0.00020 0.00004 -0.00011
H3 -0.00014 0.00004 -0.00011
H4 -0.00003 0.00013 0.00033
H5 -0.00014 0.00005 0.00008
H6 -0.20201 -0.27659 -0.23840
H7 0.00008 0.00001 -0.00007
H8 0.00014 0.00009 0.00017
H9 0.00013 -0.00013 -0.00011
H10 0.00075 -0.00019 -0.00017
H11 0.00063 -0.00106 0.00120
H12 0.00025 -0.00010 0.00008
H13 0.00007 0.00005 -0.00045
H14 0.00034 0.00001 -0.00004
H15 0.20220 0.27519 0.23976
H16 -0.00055 0.00060 -0.00032
H17 -0.00020 -0.00006 -0.00010
H18 -0.00029 0.00114 -0.00133
H19 0.00021 0.00004 0.00004
H20 0.00005 -0.00020 -0.00008
H21 -0.00001 -0.00011 -0.00024
H22 -0.00022 0.00006 -0.00017
H23 -0.00010 0.00002 -0.00014
H24 0.00008 -0.00002 -0.00004
H25 -0.00001 0.00000 0.00005
H26 0.00001 -0.00001 -0.00004
H27 0.00054 0.00013 0.00022
H28 -0.00012 -0.00001 -0.00001
H29 0.00016 -0.00008 -0.00003
H30 0.00021 -0.00005 -0.00013
H31 -0.00003 0.00008 -0.00018
H32 -0.00003 0.00022 0.00031
H33 0.00008 0.00011 -0.00013
H34 -0.00014 0.00029 -0.00021
H35 -0.00014 -0.00012 -0.00017
H36 -0.00031 -0.00023 -0.00015
H37 0.00008 0.00001 0.00003
H38 0.00000 0.00005 -0.00002
H39 0.00002 -0.00016 -0.00024
H40 0.00011 -0.00012 -0.00010
H41 -0.00004 0.00003 0.00000
H42 -0.00021 0.00006 -0.00007
Sc1 0.00011 -0.00004 -0.00009
Sc2 -0.00033 0.00007 0.00009
Sc3 -0.00016 0.00026 0.00020
Sc4 0.00026 0.00023 0.00021
Sc5 -0.00035 0.00024 0.00016
Sc6 -0.00016 0.00012 -0.00016
Sc7 0.00009 0.00006 0.00027
Sc8 0.00014 0.00014 0.00037
Sc9 0.00003 0.00000 0.00006
Sc10 -0.00019 0.00002 0.00043
Sb1 0.00008 -0.00006 -0.00008
Sb2 -0.00014 0.00000 0.00002
Sb3 -0.00014 0.00000 -0.00026
Sb4 -0.00013 -0.00016 -0.00014

H6 moved by -0.00353 -0.01458 0.00017; energy -48076.288455
H1 -0.00030 -0.00011 0.00003
H2 -0.00003 0.00001 0.00009
H3 -0.00015 0.00006 -0.00001
H4 0.00006 -0.00018 0.00002
H5 -0.00015 0.00002 0.00014
H6 0.18539 0.26387 0.21389
H7 0.00007 0.00004 -0.00003
H8 -0.00002 -0.00032 0.00033
H9 0.00014 -0.00009 0.00003
H10 0.00073 -0.00086 0.00034
H11 0.00080 -0.00111 0.00175
H12 0.00028 -0.00007 0.00012
H13 -0.00004 0.00011 -0.00002
H14 0.00028 0.00005 -0.00015
H15 -0.18500 -0.26263 -0.21530
H16 -0.00089 0.00028 0.00000
H17 -0.00015 -0.00010 0.00000
H18 -0.00058 0.00108 -0.00184
H19 0.00022 0.00007 -0.00003
H20 0.00010 -0.00012 0.00013
H21 -0.00018 0.00004 0.00021
H22 -0.00021 0.00007 -0.00004
H23 -0.00020 0.00003 0.00007
H24 0.00008 -0.00003 0.00002
H25 -0.00011 -0.00006 -0.00001
H26 0.00002 -0.00007 0.00003
H27 0.00006 0.00006 0.00019
H28 -0.00013 -0.00001 0.00009
H29 0.00012 0.00011 0.00029
H30 0.00022 0.00000 0.00001
H31 0.00018 -0.00007 0.00001
H32 0.00006 0.00061 0.00059
H33 0.00008 0.00011 -0.00002
H34 0.00024 -0.00028 0.00005
H35 -0.00013 -0.00009 -0.00016
H36 0.00007 -0.00027 -0.00014
H37 -0.00001 0.00002 -0.00009
H38 -0.00001 0.00002 0.00004
H39 0.00012 -0.00082 -0.00066
H40 0.00011 -0.00022 -0.00003
H41 -0.00006 -0.00001 0.00015
H42 -0.00013 0.00004 -0.00009
Sc1 0.00005 0.00018 0.00021
Sc2 -0.00033 0.00010 -0.00025
Sc3 -0.00022 0.00017 -0.00016
Sc4 0.00001 -0.00014 0.00000
Sc5 -0.00038 0.00019 -0.00010
Sc6 0.00000 0.00033 0.00004
Sc7 0.00008 0.00007 0.00003
Sc8 0.00015 0.00005 -0.00026
Sc9 0.00031 -0.00022 0.00009
Sc10 -0.00021 0.00010 -0.00006
Sb1 -0.00015 -0.00009 0.00000
Sb2 -0.00012 0.00005 0.00014
Sb3 0.00006 0.00009 0.00026
Sb4 -0.00017 -0.00009 -0.00002

H6 moved by -0.00010 0.00226 0.01483; energy -48076.288923
H1 -0.00031 -0.00011 -0.00008
H2 -0.00020 0.00006 -0.00010
H3 -0.00013 0.00003 -0.00013
H4 -0.00019 0.00019 0.00032
H5 -0.00014 0.00006 0.00008
H6 -0.17477 -0.24163 -0.20057
H7 0.00008 -0.00003 -0.00005
H8 0.00015 -0.00004 0.00015
H9 0.00014 -0.00013 -0.00011
H10 0.00078 -0.00079 0.00049
H11 0.00071 -0.00104 0.00156
H12 0.00024 -0.00008 0.00010
H13 -0.00023 -0.00016 -0.00001
H14 0.00037 -0.00002 0.00004
H15 0.17564 0.24236 0.19931
H16 -0.00096 0.00041 0.00045
H17 -0.00020 -0.00006 -0.00010
H18 -0.00044 0.00104 -0.00164
H19 0.00019 0.00000 0.00011
H20 0.00013 -0.00020 -0.00003
H21 0.00010 -0.00020 0.00018
H22 -0.00022 0.00007 -0.00016
H23 -0.00011 0.00004 -0.00014
H24 0.00008 0.00000 -0.00004
H25 -0.00008 -0.00001 0.00003
H26 0.00001 -0.00001 -0.00004
H27 0.00043 0.00004 0.00009
H28 -0.00012 -0.00003 -0.00004
H29 0.00032 -0.00014 0.00036
H30 0.00021 -0.00003 -0.00010
H31 0.00004 0.00006 -0.00017
H32 0.00002 0.00026 0.00031
H33 0.00008 0.00013 -0.00014
H34 -0.00001 0.00002 -0.00024
H35 -0.00013 -0.00017 -0.00017
H36 -0.00032 -0.00016 0.00001
H37 0.00003 0.00004 0.00003
H38 0.00000 0.00004 -0.00002
H39 -0.00004 -0.00022 -0.00028
H40 0.00012 -0.00012 -0.00007
H41 -0.00008 0.00000 0.00000
H42 -0.00015 0.00005 -0.00008
Sc1 0.00016 -0.00016 -0.00005
Sc2 -0.00032 0.00009 0.00010
Sc3 -0.00019 0.00025 0.00026
Sc4 0.00027 0.00017 0.00010
Sc5 -0.00037 0.00022 0.00014
Sc6 -0.00022 -0.00010 -0.00031
Sc7 0.00008 0.00008 0.00031
Sc8 0.00013 0.00012 -0.00002
Sc9 -0.00010 0.00004 0.00004
Sc10 -0.00017 -0.00002 0.00042
Sb1 0.00008 -0.00009 -0.00005
Sb2 -0.00012 0.00000 0.00002
Sb3 -0.00011 -0.00001 -0.00001
Sb4 -0.00016 -0.00013 -0.00013

H6 moved by 0.00010 -0.00226 -0.01483; energy -48076.288994
H1 -0.00031 -0.00012 0.00002
H2 -0.00003 0.00000 0.00008
H3 -0.00015 0.00007 0.00002
H4 0.00021 -0.00024 0.00004
H5 -0.00015 0.00001 0.00015
H6 0.15976 0.22290 0.19671
H7 0.00007 0.00008 -0.00005
H8 -0.00003 -0.00018 0.00035
H9 0.00014 -0.00010 0.00003
H10 0.00070 -0.00025 -0.00033
H11 0.00071 -0.00114 0.00138
H12 0.00029 -0.00009 0.00010
H13 0.00026 0.00032 -0.00046
H14 0.00025 0.00008 -0.00024
H15 -0.16008 -0.22387 -0.19547
H16 -0.00047 0.00048 -0.00079
H17 -0.00015 -0.00009 0.00000
H18 -0.00043 0.00119 -0.00152
H19 0.00024 0.00011 -0.00011
H20 0.00002 -0.00011 0.00009
H21 -0.00029 0.00013 -0.00021
H22 -0.00020 0.00007 -0.00004
H23 -0.00020 0.00001 0.00008
H24 0.00008 -0.00005 0.00002
H25 -0.00004 -0.00005 0.00001
H26 0.00002 -0.00007 0.00003
H27 0.00017 0.00015 0.00032
H28 -0.00013 0.00001 0.00013
H29 -0.00004 0.00018 -0.00010
H30 0.00022 -0.00001 -0.00002
H31 0.00012 -0.00005 0.00001
H32 0.00000 0.00056 0.00059
H33 0.00008 0.00009 0.00000
H34 0.00011 -0.00001 0.00007
H35 -0.00013 -0.00003 -0.00016
H36 0.00008 -0.00033 -0.00031
H37 0.00003 -0.00001 -0.00010
H38 -0.00001 0.00002 0.00004
H39 0.00018 -0.00076 -0.00062
H40 0.00010 -0.00022 -0.00006
H41 -0.00003 0.00002 0.00015
H42 -0.00019 0.00005 -0.00007
Sc1 0.00000 0.00030 0.00017
Sc2 -0.00034 0.00008 -0.00026
Sc3 -0.00019 0.00018 -0.00023
Sc4 0.00000 -0.00009 0.00011
Sc5 -0.00035 0.00021 -0.00008
Sc6 0.00006 0.00056 0.00020
Sc7 0.00009 0.00005 -0.00002
Sc8 0.00016 0.00007 0.00012
Sc9 0.00045 -0.00026 0.00011
Sc10 -0.00023 0.00014 -0.00006
Sb1 -0.00015 -0.00006 -0.00003
Sb2 -0.00014 0.00005 0.00013
Sb3 0.00003 0.00012 0.00000
Sb4 -0.00013 -0.00012 -0.00002

H7 moved by 0.01500 0.00001 -0.00039; energy -48076.290179
H1 -0.00031 -0.00013 -0.00008
H2 -0.00019 0.00078 -0.00019
H3 0.00422 -0.00166 0.00447
H4 0.00001 -0.00002 0.00017
H5 -0.00040 -0.00007 -0.00030
H6 -0.00131 -0.00190 -0.00166
H7 -0.06770 -0.00232 0.00103
H8 0.00006 -0.00011 0.00025
H9 0.00007 -0.00001 -0.00005
H10 0.00095 -0.00068 0.00022
H11 0.00071 -0.00108 0.00146
H12 0.00027 0.00064 -0.00066
H13 0.00002 0.00008 -0.00024
H14 0.00396 -0.00231 0.00295
H15 0.00161 0.00181 0.00166
H16 -0.00083 0.00057 -0.00050
H17 -0.00121 -0.00002 -0.00020
H18 -0.00043 0.00111 -0.00156
H19 0.00376 0.00240 -0.00337
H20 0.00004 -0.00013 0.00003
H21 -0.00010 -0.00004 -0.00002
H22 -0.00030 0.00008 -0.00004
H23 0.00012 -0.00074 0.00019
H24 -0.00064 -0.00005 0.00004
H25 -0.00007 -0.00004 0.00002
H26 -0.00019 0.00002 0.00049
H27 0.00030 0.00009 0.00021
H28 0.00400 0.00151 -0.00421
H29 0.00014 0.00002 0.00013
H30 0.00015 -0.00007 -0.00005
H31 0.00001 0.00001 -0.00008
H32 0.00001 0.00041 0.00045
H33 0.00177 0.00010 -0.00017
H34 0.00005 0.00001 -0.00008
H35 0.00257 -0.00003 -0.00014
H36 -0.00012 -0.00024 -0.00014
H37 0.00002 0.00002 -0.00002
H38 -0.00024 -0.00005 0.00009
H39 0.00007 -0.00049 -0.00046
H40 0.00018 -0.00083 0.00072
H41 0.00010 0.00001 0.00008
H42 -0.00017 0.00006 -0.00007
Sc1 0.00884 0.00039 -0.00045
Sc2 0.00896 -0.00004 0.00001
Sc3 -0.00015 0.00016 -0.00012
Sc4 0.01878 0.00978 -0.00012
Sc5 0.00066 0.00067 0.00011
Sc6 -0.00083 0.00020 0.00021
Sc7 -0.00213 0.00005 0.00009
Sc8 0.00011 0.00018 0.00019
Sc9 0.01394 -0.00793 -0.00088
Sc10 -0.00009 -0.00042 -0.00019
Sb1 -0.00071 -0.00044 0.00067
Sb2 -0.00011 0.00011 0.00017
Sb3 0.00177 0.00073 0.00002
Sb4 0.00005 -0.00017 -0.00017

H7 moved by -0.01500 -0.00001 0.00039; energy -48076.290177
H1 -0.00031 -0.00010 0.00003
H2 -0.00006 -0.00070 0.00017
H3 -0.00453 0.00177 -0.00464
H4 0.00001 -0.00002 0.00018
H5 0.00010 0.00014 0.00052
H6 -0.00132 -0.00191 -0.00166
H7 0.06770 0.00002 -0.00182
H8 0.00006 -0.00011 0.00025
H9 0.00020 -0.00021 -0.00003
H10 0.00053 -0.00037 -0.00005
H11 0.00071 -0.00109 0.00148
H12 0.00026 -0.00085 0.00086
H13 0.00001 0.00008 -0.00024
H14 -0.00337 0.00237 -0.00312
H15 0.00161 0.00182 0.00165
H16 -0.00060 0.00031 0.00018
H17 0.00086 -0.00006 0.00016
H18 -0.00044 0.00111 -0.00160
H19 -0.00330 -0.00230 0.00339
H20 0.00010 -0.00018 0.00003
H21 -0.00009 -0.00004 -0.00002
H22 -0.00012 0.00006 -0.00017
H23 -0.00041 0.00080 -0.00028
H24 0.00081 -0.00019 0.00008
H25 -0.00005 -0.00002 0.00002
H26 0.00024 -0.00010 -0.00051
H27 0.00030 0.00010 0.00020
H28 -0.00422 -0.00153 0.00424
H29 0.00014 0.00001 0.00013
H30 0.00029 0.00002 -0.00007
H31 0.00015 0.00000 -0.00009
H32 0.00001 0.00041 0.00044
H33 -0.00162 0.00012 0.00000
H34 0.00004 0.00001 -0.00008
H35 -0.00283 -0.00023 -0.00019
H36 -0.00012 -0.00025 -0.00015
H37 0.00005 0.00002 -0.00004
H38 0.00023 0.00013 -0.00007
H39 0.00007 -0.00049 -0.00044
H40 0.00003 0.00046 -0.00084
H41 -0.00021 0.00002 0.00006
H42 -0.00017 0.00004 -0.00008
Sc1 -0.00867 -0.00001 0.00045
Sc2 -0.00961 0.00023 -0.00018
Sc3 -0.00023 0.00027 0.00017
Sc4 -0.01716 -0.00853 0.00061
Sc5 -0.00141 -0.00023 -0.00004
Sc6 0.00066 0.00024 -0.00029
Sc7 0.00230 0.00010 0.00021
Sc8 0.00017 0.00001 -0.00007
Sc9 -0.01480 0.00880 0.00139
Sc10 -0.00029 0.00051 0.00058
Sb1 0.00067 0.00029 -0.00076
Sb2 -0.00015 -0.00007 -0.00001
Sb3 -0.00190 -0.00061 -0.00004
Sb4 -0.00035 -0.00009 0.00001

H7 moved by 0.00353 0.01458 -0.00017; energy -48076.290050
H1 -0.00025 0.00011 -0.00085
H2 0.00020 0.00301 0.00030
H3 0.00235 -0.00128 0.00241
H4 0.00000 0.00002 0.00019
H5 -0.00015 -0.00009 0.00023
H6 -0.00135 -0.00191 -0.00171
H7 -0.01709 -0.08279 0.01574
H8 0.00006 -0.00010 0.00025
H9 0.00022 0.00003 0.00016
H10 0.00065 -0.00056 0.00018
H11 0.00071 -0.00109 0.00145
H12 0.00128 0.00053 0.00043
H13 0.00001 0.00008 -0.00024
H14 0.00006 0.00004 -0.00083
H15 0.00164 0.00185 0.00170
H16 -0.00061 0.00058 -0.00013
H17 -0.00025 0.00569 0.00461
H18 -0.00044 0.00113 -0.00156
H19 0.00200 0.00107 -0.00212
H20 0.00004 -0.00012 -0.00028
H21 -0.00012 -0.00007 -0.00005
H22 -0.00034 0.00037 -0.00044
H23 -0.00048 0.00139 0.00004
H24 -0.00072 0.01327 -0.00913
H25 -0.00005 0.00000 0.00003
H26 -0.00007 -0.00008 0.00032
H27 0.00031 0.00011 0.00017
H28 -0.00064 -0.00060 0.00067
H29 0.00014 0.00001 0.00014
H30 0.00012 -0.00008 0.00006
H31 0.00006 -0.00007 -0.00015
H32 0.00001 0.00042 0.00043
H33 0.00049 0.00051 -0.00202
H34 0.00004 0.00001 -0.00008
H35 0.00043 -0.00073 0.00003
H36 -0.00013 -0.00023 -0.00009
H37 0.00004 0.00010 -0.00007
H38 -0.00024 0.00006 0.00005
H39 0.00007 -0.00049 -0.00043
H40 -0.00095 -0.00018 0.00067
H41 0.00000 -0.00019 0.00005
H42 -0.00014 0.00002 -0.00010
Sc1 0.00175 0.02262 -0.01234
Sc2 0.00163 0.00897 -0.00428
Sc3 -0.00041 0.00018 0.00020
Sc4 0.01452 0.01572 0.00180
Sc5 -0.00124 -0.00248 0.00120
Sc6 -0.00012 0.00013 -0.00057
Sc7 -0.00035 0.00054 0.00023
Sc8 0.00038 -0.00005 0.00011
Sc9 -0.00415 0.01105 0.00130
Sc10 0.00114 -0.00130 0.00070
Sb1 0.00130 0.00190 0.00015
Sb2 -0.00003 0.00032 0.00013
Sb3 -0.00123 0.00243 0.00101
Sb4 -0.00016 0.00017 0.00029

H7 moved by -0.00353 -0.01458 0.00017; energy -48076.290044
H1 -0.00037 -0.00034 0.00078
H2 -0.00044 -0.00297 -0.00036
H3 -0.00256 0.00138 -0.00247
H4 0.00002 -0.00006 0.00017
H5 -0.00015 0.00015 0.00001
H6 -0.00128 -0.00190 -0.00161
H7 0.01611 0.08397 -0.01708
H8 0.00006 -0.00012 0.00025
H9 0.00005 -0.00027 -0.00025
H10 0.00083 -0.00049 0.00000
H11 0.00071 -0.00108 0.00149
H12 -0.00077 -0.00072 -0.00023
H13 0.00002 0.00008 -0.00023
H14 0.00047 0.00007 0.00057
H15 0.00158 0.00179 0.00161
H16 -0.00082 0.00030 -0.00018
H17 -0.00009 -0.00588 -0.00476
H18 -0.00043 0.00110 -0.00161
H19 -0.00150 -0.00093 0.00209
H20 0.00010 -0.00019 0.00034
H21 -0.00007 -0.00001 0.00001
H22 -0.00009 -0.00024 0.00022
H23 0.00019 -0.00134 -0.00012
H24 0.00086 -0.01324 0.00901
H25 -0.00007 -0.00006 0.00001
H26 0.00011 -0.00001 -0.00032
H27 0.00029 0.00008 0.00024
H28 0.00032 0.00056 -0.00053
H29 0.00014 0.00003 0.00013
H30 0.00031 0.00003 -0.00020
H31 0.00010 0.00007 -0.00001
H32 0.00001 0.00041 0.00047
H33 -0.00031 -0.00028 0.00184
H34 0.00005 0.00000 -0.00009
H35 -0.00067 0.00052 -0.00037
H36 -0.00012 -0.00027 -0.00019
H37 0.00003 -0.00007 0.00000
H38 0.00022 0.00001 -0.00004
H39 0.00007 -0.00049 -0.00047
H40 0.00119 -0.00016 -0.00082
H41 -0.00011 0.00020 0.00010
H42 -0.00020 0.00008 -0.00005
Sc1 -0.00150 -0.02431 0.01363
Sc2 -0.00229 -0.00890 0.00400
Sc3 0.00003 0.00026 -0.00014
Sc4 -0.01294 -0.01492 -0.00129
Sc5 0.00051 0.00293 -0.00114
Sc6 -0.00006 0.00031 0.00044
Sc7 0.00052 -0.00041 0.00007
Sc8 -0.00010 0.00025 0.00002
Sc9 0.00419 -0.01121 -0.00100
Sc10 -0.00155 0.00141 -0.00029
Sb1 -0.00138 -0.00208 -0.00024
Sb2 -0.00023 -0.00026 0.00002
Sb3 0.00116 -0.00237 -0.00106
Sb4 -0.00014 -0.00041 -0.00045

H7 moved by -0.00010 0.00226 0.01483; energy -48076.290373
H1 -0.00025 -0.00025 -0.00044
H2 -0.00027 0.00079 -0.00125
H3 0.00322 -0.00156 0.00126
H4 -0.00002 0.00002 0.00019
H5 -0.00058 -0.00027 0.00085
H6 -0.00133 -0.00192 -0.00166
H7 0.00073 0.00336 -0.04230
H8 0.00005 -0.00008 0.00024
H9 0.00001 -0.00054 -0.00063
H10 0.00086 -0.00056 0.00001
H11 0.00072 -0.00109 0.00148
H12 0.00019 0.00024 -0.00187
H13 0.00002 0.00007 -0.00023
H14 0.00527 -0.00282 0.00203
H15 0.00161 0.00182 0.00169
H16 -0.00100 0.00041 -0.00027
H17 -0.00017 0.00437 0.00242
H18 -0.00044 0.00112 -0.00160
H19 -0.00521 -0.00299 0.00274
H20 0.00007 -0.00050 0.00019
H21 -0.00008 -0.00002 -0.00004
H22 -0.00032 0.00002 -0.00117
H23 -0.00010 0.00059 -0.00154
H24 0.00043 -0.00599 0.00063
H25 -0.00001 0.00000 0.00000
H26 0.00047 -0.00038 0.00066
H27 0.00028 0.00007 0.00014
H28 -0.00370 -0.00144 0.00176
H29 0.00014 0.00001 0.00015
H30 0.00029 -0.00047 -0.00070
H31 0.00007 0.00013 -0.00002
H32 0.00002 0.00041 0.00044
H33 0.00009 0.00078 -0.00307
H34 0.00005 0.00002 -0.00007
H35 -0.00032 -0.00030 -0.00063
H36 -0.00011 -0.00022 -0.00006
H37 0.00008 -0.00005 0.00005
H38 0.00007 0.00002 -0.00096
H39 0.00007 -0.00049 -0.00044
H40 0.00013 0.00022 -0.00177
H41 0.00001 -0.00032 0.00001
H42 -0.00022 0.00004 -0.00010
Sc1 0.00001 -0.00406 0.01129
Sc2 -0.00078 -0.00061 -0.00247
Sc3 0.00026 0.00068 0.00084
Sc4 0.00270 0.00180 0.01030
Sc5 -0.00127 0.00189 0.00372
Sc6 0.00026 0.00237 0.00306
Sc7 0.00019 0.00002 0.00132
Sc8 -0.00030 0.00039 0.00058
Sc9 -0.00260 0.00224 0.00996
Sc10 0.00077 0.00011 0.00389
Sb1 0.00063 0.00137 0.00052
Sb2 0.00015 0.00072 0.00067
Sb3 -0.00054 0.00008 -0.00027
Sb4 -0.00029 0.00069 0.00036

H7 moved by 0.00010 -0.00226 -0.01483; energy -48076.290366
H1 -0.00037 0.00003 0.00039
H2 0.00003 -0.00072 0.00124
H3 -0.00348 0.00165 -0.00132
H4 0.00004 -0.00007 0.00017
H5 0.00032 0.00035 -0.00063
H6 -0.00130 -0.00189 -0.00166
H7 -0.00043 -0.00310 0.04388
H8 0.00007 -0.00014 0.00026
H9 0.00026 0.00031 0.00057
H10 0.00063 -0.00049 0.00016
H11 0.00070 -0.00109 0.00146
H12 0.00034 -0.00040 0.00208
H13 0.00001 0.00010 -0.00025
H14 -0.00464 0.00286 -0.00224
H15 0.00160 0.00181 0.00163
H16 -0.00043 0.00047 -0.00004
H17 -0.00018 -0.00452 -0.00249
H18 -0.00043 0.00111 -0.00157
H19 0.00561 0.00307 -0.00275
H20 0.00008 0.00019 -0.00014
H21 -0.00011 -0.00006 0.00001
H22 -0.00010 0.00011 0.00097
H23 -0.00020 -0.00054 0.00148
H24 -0.00027 0.00583 -0.00055
H25 -0.00011 -0.00006 0.00004
H26 -0.00046 0.00031 -0.00067
H27 0.00032 0.00012 0.00026
H28 0.00345 0.00141 -0.00165
H29 0.00014 0.00002 0.00011
H30 0.00014 0.00043 0.00060
H31 0.00009 -0.00012 -0.00015
H32 0.00001 0.00042 0.00046
H33 0.00007 -0.00056 0.00293
H34 0.00004 -0.00001 -0.00009
H35 0.00005 0.00010 0.00030
H36 -0.00013 -0.00028 -0.00023
H37 -0.00001 0.00009 -0.00011
H38 -0.00009 0.00004 0.00100
H39 0.00008 -0.00048 -0.00046
H40 0.00009 -0.00055 0.00165
H41 -0.00012 0.00034 0.00013
H42 -0.00012 0.00007 -0.00006
Sc1 0.00015 0.00398 -0.01126
Sc2 0.00009 0.00087 0.00082
Sc3 -0.00065 -0.00026 -0.00081
Sc4 -0.00243 -0.00173 -0.01020
Sc5 0.00053 -0.00146 -0.00373
Sc6 -0.00043 -0.00194 -0.00320
Sc7 -0.00002 0.00011 -0.00107
Sc8 0.00059 -0.00020 -0.00047
Sc9 0.00281 -0.00238 -0.00988
Sc10 -0.00116 -0.00001 -0.00359
Sb1 -0.00068 -0.00149 -0.00058
Sb2 -0.00043 -0.00069 -0.00051
Sb3 0.00042 0.00000 0.00022
Sb4 0.00002 -0.00096 -0.00051

H8 moved by 0.01500 0.00001 -0.00039; energy -48076.290665
H1 -0.00033 -0.00009 -0.00004
H2 -0.00013 0.00003 -0.00002
H3 -0.00014 0.00004 -0.00007
H4 0.00005 0.00011 0.00015
H5 -0.00015 0.00003 0.00013
H6 -0.00121 -0.00184 -0.00157
H7 0.00007 0.00003 -0.00006
H8 -0.00365 0.00594 -0.02451
H9 0.00010 -0.00011 -0.00003
H10 0.00073 -0.00052 0.00009
H11 0.00073 -0.00111 0.00130
H12 0.00026 -0.00010 0.00008
H13 0.00228 -0.00603 0.02449
H14 0.00030 0.00003 -0.00010
H15 0.00162 0.00187 0.00152
H16 -0.00071 0.00043 -0.00017
H17 -0.00024 -0.00007 -0.00005
H18 -0.00033 0.00101 -0.00155
H19 0.00022 0.00005 0.00000
H20 -0.00006 -0.00016 0.00001
H21 -0.00002 0.00004 0.00005
H22 -0.00021 0.00005 -0.00010
H23 -0.00013 0.00002 -0.00004
H24 0.00009 -0.00001 -0.00002
H25 -0.00003 -0.00017 0.00002
H26 0.00005 -0.00004 -0.00001
H27 0.00033 -0.00013 0.00016
H28 -0.00013 0.00000 0.00004
H29 0.00011 0.00000 0.00019
H30 0.00024 -0.00003 -0.00006
H31 0.00009 0.00001 -0.00010
H32 0.00011 0.00055 0.00066
H33 0.00008 0.00010 -0.00006
H34 0.00054 0.00002 -0.00015
H35 -0.00013 -0.00011 -0.00017
H36 0.00003 -0.00021 0.00005
H37 0.00002 0.00001 -0.00002
H38 0.00003 0.00003 0.00001
H39 0.00017 -0.00039 -0.00055
H40 0.00011 -0.00016 -0.00005
H41 0.00016 0.00003 0.00011
H42 -0.00007 -0.00003 -0.00014
Sc1 0.00010 0.00007 0.00006
Sc2 -0.00022 0.00008 -0.00006
Sc3 0.00003 0.00003 -0.00010
Sc4 0.00016 0.00004 0.00010
Sc5 -0.00041 0.00023 0.00010
Sc6 -0.00010 0.00024 -0.00002
Sc7 -0.00009 0.00011 0.00016
Sc8 -0.00005 0.00024 0.00015
Sc9 0.00013 -0.00010 0.00009
Sc10 -0.00026 0.00004 0.00014
Sb1 -0.00002 -0.00007 -0.00004
Sb2 -0.00002 0.00006 -0.00008
Sb3 -0.00005 0.00004 -0.00002
Sb4 -0.00004 -0.00013 0.00003

H8 moved by -0.01500 -0.00001 0.00039; energy -48076.290670
H1 -0.00029 -0.00014 -0.00003
H2 -0.00010 0.00002 -0.00001
H3 -0.00015 0.00007 -0.00005
H4 -0.00003 -0.00015 0.00020
H5 -0.00015 0.00004 0.00010
H6 -0.00142 -0.00197 -0.00174
H7 0.00008 0.00002 -0.00004
H8 0.00228 -0.00360 0.01481
H9 0.00017 -0.00012 -0.00004
H10 0.00075 -0.00053 0.00008
H11 0.00070 -0.00107 0.00163
H12 0.00027 -0.00007 0.00012
H13 -0.00076 0.00359 -0.01475
H14 0.00032 0.00003 -0.00009
H15 0.00160 0.00177 0.00180
H16 -0.00073 0.00045 -0.00014
H17 -0.00011 -0.00008 -0.00005
H18 -0.00054 0.00122 -0.00162
H19 0.00021 0.00005 0.00001
H20 0.00020 -0.00016 0.00004
H21 -0.00017 -0.00011 -0.00009
H22 -0.00021 0.00008 -0.00011
H23 -0.00017 0.00003 -0.00003
H24 0.00007 -0.00004 0.00000
H25 -0.00009 0.00012 0.00003
H26 -0.00001 -0.00004 0.00000
H27 0.00027 0.00032 0.00024
H28 -0.00012 -0.00002 0.00004
H29 0.00018 0.00003 0.00007
H30 0.00019 -0.00002 -0.00006
H31 0.00006 0.00000 -0.00007
H32 -0.00008 0.00026 0.00024
H33 0.00008 0.00013 -0.00008
H34 -0.00044 0.00000 -0.00001
H35 -0.00014 -0.00010 -0.00017
H36 -0.00027 -0.00028 -0.00034
H37 0.00005 0.00002 -0.00005
H38 -0.00004 0.00004 0.00001
H39 -0.00003 -0.00059 -0.00036
H40 0.00011 -0.00018 -0.00008
H41 -0.00027 0.00000 0.00005
H42 -0.00027 0.00014 -0.00001
Sc1 0.00007 0.00007 0.00006
Sc2 -0.00044 0.00009 -0.00009
Sc3 -0.00040 0.00040 0.00014
Sc4 0.00011 0.00006 0.00012
Sc5 -0.00032 0.00020 -0.00003
Sc6 -0.00006 0.00021 -0.00008
Sc7 0.00027 0.00003 0.00014
Sc8 0.00033 -0.00005 -0.00004
Sc9 0.00020 -0.00011 0.00006
Sc10 -0.00014 0.00008 0.00024
Sb1 -0.00004 -0.00008 -0.00005
Sb2 -0.00025 -0.00001 0.00022
Sb3 -0.00005 0.00004 -0.00003
Sb4 -0.00025 -0.00011 -0.00020

H8 moved by 0.00353 0.01458 -0.00017; energy -48076.290460
H1 -0.00032 -0.00012 -0.00008
H2 -0.00012 0.00002 0.00001
H3 -0.00015 0.00006 -0.00006
H4 0.00007 0.00020 0.00021
H5 -0.00011 0.00005 0.00008
H6 -0.00121 -0.00171 -0.00159
H7 0.00007 0.00003 -0.00003
H8 0.00775 -0.03027 0.11712
H9 0.00014 -0.00020 -0.00005
H10 0.00073 -0.00054 0.00009
H11 0.00067 -0.00111 0.00167
H12 0.00026 -0.00008 0.00011
H13 -0.00806 0.02849 -0.11733
H14 0.00031 0.00003 -0.00009
H15 0.00162 0.00175 0.00149
H16 -0.00071 0.00043 -0.00017
H17 -0.00018 -0.00008 0.00000
H18 -0.00053 0.00128 -0.00159
H19 0.00021 0.00005 0.00001
H20 0.00003 -0.00023 -0.00004
H21 -0.00001 0.00002 0.00007
H22 -0.00021 0.00001 -0.00026
H23 -0.00015 0.00002 -0.00002
H24 0.00008 -0.00002 -0.00001
H25 -0.00012 0.00011 0.00006
H26 -0.00001 -0.00002 -0.00004
H27 0.00020 0.00029 0.00019
H28 -0.00011 -0.00001 0.00003
H29 0.00012 0.00009 0.00014
H30 0.00021 -0.00008 -0.00009
H31 0.00008 -0.00001 -0.00006
H32 0.00016 0.00068 0.00078
H33 0.00008 0.00011 -0.00008
H34 0.00015 -0.00002 -0.00010
H35 -0.00013 -0.00010 -0.00017
H36 -0.00014 -0.00040 -0.00024
H37 0.00003 0.00003 -0.00005
H38 -0.00001 0.00003 0.00003
H39 0.00029 -0.00031 -0.00057
H40 0.00011 -0.00017 -0.00006
H41 -0.00001 0.00005 -0.00035
H42 -0.00023 0.00012 -0.00005
Sc1 0.00008 0.00005 0.00000
Sc2 -0.00030 -0.00003 -0.00002
Sc3 -0.00043 0.00059 0.00027
Sc4 0.00012 0.00005 0.00007
Sc5 -0.00034 0.00028 0.00002
Sc6 -0.00008 0.00021 -0.00009
Sc7 0.00007 -0.00032 0.00032
Sc8 0.00041 0.00059 0.00034
Sc9 0.00018 -0.00010 0.00005
Sc10 -0.00024 0.00019 0.00020
Sb1 -0.00005 -0.00008 -0.00004
Sb2 -0.00015 0.00009 -0.00001
Sb3 -0.00004 0.00004 -0.00001
Sb4 -0.00009 -0.00005 -0.00012

H8 moved by -0.00353 -0.01458 0.00017; energy -48076.290431
H1 -0.00030 -0.00012 0.00002
H2 -0.00012 0.00004 -0.00003
H3 -0.00013 0.00005 -0.00005
H4 -0.00004 -0.00024 0.00014
H5 -0.00018 0.00002 0.00014
H6 -0.00143 -0.00210 -0.00172
H7 0.00008 0.00001 -0.00007
H8 -0.00684 0.03641 -0.12257
H9 0.00013 -0.00003 -0.00002
H10 0.00075 -0.00052 0.00008
H11 0.00076 -0.00107 0.00127
H12 0.00027 -0.00009 0.00008
H13 0.00731 -0.03470 0.12282
H14 0.00031 0.00003 -0.00011
H15 0.00160 0.00188 0.00183
H16 -0.00072 0.00045 -0.00015
H17 -0.00017 -0.00008 -0.00010
H18 -0.00034 0.00094 -0.00158
H19 0.00022 0.00005 -0.00001
H20 0.00011 -0.00009 0.00009
H21 -0.00017 -0.00008 -0.00010
H22 -0.00021 0.00012 0.00005
H23 -0.00015 0.00003 -0.00005
H24 0.00008 -0.00003 -0.00001
H25 0.00000 -0.00017 -0.00002
H26 0.00005 -0.00006 0.00003
H27 0.00039 -0.00010 0.00021
H28 -0.00013 -0.00001 0.00004
H29 0.00016 -0.00006 0.00013
H30 0.00022 0.00003 -0.00004
H31 0.00008 0.00001 -0.00011
H32 -0.00015 0.00013 0.00011
H33 0.00008 0.00011 -0.00006
H34 -0.00006 0.00004 -0.00007
H35 -0.00013 -0.00011 -0.00017
H36 -0.00011 -0.00009 -0.00005
H37 0.00003 0.00000 -0.00002
H38 -0.00001 0.00003 -0.00002
H39 -0.00015 -0.00067 -0.00033
H40 0.00011 -0.00017 -0.00008
H41 -0.00010 -0.00002 0.00049
H42 -0.00012 -0.00001 -0.00010
Sc1 0.00008 0.00009 0.00012
Sc2 -0.00035 0.00020 -0.00013
Sc3 0.00004 -0.00015 -0.00023
Sc4 0.00015 0.00004 0.00015
Sc5 -0.00038 0.00015 0.00004
Sc6 -0.00008 0.00024 -0.00001
Sc7 0.00012 0.00045 -0.00002
Sc8 -0.00012 -0.00039 -0.00021
Sc9 0.00015 -0.00011 0.00011
Sc10 -0.00016 -0.00007 0.00018
Sb1 -0.00001 -0.00007 -0.00005
Sb2 -0.00012 -0.00005 0.00016
Sb3 -0.00007 0.00004 -0.00003
Sb4 -0.00020 -0.00020 -0.00005

H8 moved by -0.00010 0.00226 0.01483; energy -48076.287404
H1 -0.00031 -0.00008 -0.00004
H2 -0.00011 0.00003 -0.00004
H3 -0.00014 0.00005 -0.00007
H4 -0.00006 0.00004 0.00021
H5 -0.00014 0.00004 0.00009
H6 -0.00134 -0.00195 -0.00174
H7 0.00007 0.00003 -0.00006
H8 -0.02907 0.11020 -0.45414
H9 0.00016 -0.00010 -0.00008
H10 0.00075 -0.00053 0.00009
H11 0.00067 -0.00105 0.00170
H12 0.00026 -0.00009 0.00008
H13 0.02911 -0.11112 0.45302
H14 0.00031 0.00003 -0.00011
H15 0.00163 0.00185 0.00176
H16 -0.00073 0.00044 -0.00016
H17 -0.00018 -0.00009 -0.00005
H18 -0.00047 0.00119 -0.00174
H19 0.00021 0.00005 -0.00001
H20 0.00006 -0.00018 0.00023
H21 0.00003 0.00012 0.00008
H22 -0.00023 0.00005 -0.00021
H23 -0.00015 0.00003 -0.00006
H24 0.00008 -0.00001 -0.00002
H25 -0.00002 0.00012 0.00010
H26 0.00002 -0.00005 -0.00003
H27 0.00018 0.00003 0.00002
H28 -0.00012 0.00000 0.00003
H29 0.00021 0.00001 0.00022
H30 0.00020 -0.00002 -0.00010
H31 0.00008 0.00000 -0.00007
H32 0.00021 0.00071 0.00055
H33 0.00008 0.00012 -0.00010
H34 0.00008 0.00002 -0.00020
H35 -0.00013 -0.00010 -0.00017
H36 0.00003 -0.00024 0.00006
H37 0.00003 0.00001 -0.00004
H38 -0.00001 0.00003 -0.00002
H39 -0.00003 -0.00069 -0.00053
H40 0.00011 -0.00019 -0.00008
H41 -0.00005 -0.00008 0.00056
H42 -0.00030 0.00012 0.00003
Sc1 0.00008 0.00010 0.00010
Sc2 -0.00031 0.00005 -0.00003
Sc3 -0.00049 0.00036 -0.00044
Sc4 0.00012 0.00001 0.00013
Sc5 -0.00035 0.00023 0.00020
Sc6 -0.00007 0.00026 0.00001
Sc7 0.00008 -0.00009 0.00062
Sc8 0.00041 0.00021 -0.00045
Sc9 0.00018 -0.00014 0.00009
Sc10 -0.00021 0.00016 0.00034
Sb1 -0.00002 -0.00008 -0.00007
Sb2 -0.00020 0.00010 0.00026
Sb3 -0.00008 0.00003 0.00003
Sb4 -0.00009 0.00000 0.00017

H8 moved by 0.00010 -0.00226 -0.01483; energy -48076.287221
H1 -0.00031 -0.00015 -0.00003
H2 -0.00013 0.00003 0.00001
H3 -0.00014 0.00005 -0.00005
H4 0.00008 -0.00009 0.00014
H5 -0.00015 0.00003 0.00013
H6 -0.00129 -0.00186 -0.00158
H7 0.00007 0.00002 -0.00005
H8 0.03311 -0.12806 0.49282
H9 0.00011 -0.00013 0.00000
H10 0.00073 -0.00052 0.00008
H11 0.00076 -0.00113 0.00124
H12 0.00026 -0.00008 0.00011
H13 -0.03301 0.12889 -0.49169
H14 0.00031 0.00003 -0.00008
H15 0.00158 0.00178 0.00156
H16 -0.00071 0.00044 -0.00016
H17 -0.00017 -0.00006 -0.00005
H18 -0.00040 0.00104 -0.00143
H19 0.00022 0.00005 0.00002
H20 0.00008 -0.00013 -0.00017
H21 -0.00021 -0.00019 -0.00012
H22 -0.00019 0.00008 0.00000
H23 -0.00015 0.00002 -0.00001
H24 0.00008 -0.00003 0.00000
H25 -0.00009 -0.00018 -0.00006
H26 0.00002 -0.00003 0.00001
H27 0.00042 0.00016 0.00039
H28 -0.00013 -0.00002 0.00004
H29 0.00007 0.00002 0.00004
H30 0.00023 -0.00003 -0.00003
H31 0.00008 0.00001 -0.00009
H32 -0.00018 0.00011 0.00035
H33 0.00008 0.00010 -0.00004
H34 0.00001 0.00000 0.00002
H35 -0.00013 -0.00011 -0.00017
H36 -0.00027 -0.00026 -0.00035
H37 0.00004 0.00002 -0.00002
H38 -0.00001 0.00004 0.00004
H39 0.00018 -0.00029 -0.00037
H40 0.00011 -0.00016 -0.00005
H41 -0.00005 0.00010 -0.00041
H42 -0.00004 -0.00001 -0.00019
Sc1 0.00009 0.00004 0.00002
Sc2 -0.00034 0.00011 -0.00011
Sc3 0.00010 0.00009 0.00048
Sc4 0.00015 0.00008 0.00009
Sc5 -0.00037 0.00020 -0.00012
Sc6 -0.00010 0.00019 -0.00011
Sc7 0.00010 0.00021 -0.00029
Sc8 -0.00011 -0.00001 0.00056
Sc9 0.00015 -0.00008 0.00006
Sc10 -0.00019 -0.00003 0.00005
Sb1 -0.00004 -0.00007 -0.00002
Sb2 -0.00007 -0.00005 -0.00011
Sb3 -0.00003 0.00005 -0.00008
Sb4 -0.00020 -0.00025 -0.00033

H9 moved by 0.01500 0.00001 -0.00039; energy -48076.289810
H1 0.00767 0.00345 0.00448
H2 -0.00038 0.00007 0.00005
H3 -0.00006 -0.00009 -0.00012
H4 -0.00014 0.00010 0.00009
H5 0.00009 -0.00010 -0.00012
H6 -0.00131 -0.00191 -0.00166
H7 0.00001 0.00012 -0.00018
H8 0.00002 -0.00010 0.00027
H9 -0.11681 0.00181 0.00367
H10 0.00075 -0.00053 0.00009
H11 0.00071 -0.00108 0.00147
H12 0.00030 -0.00080 -0.00132
H13 0.00005 0.00007 -0.00026
H14 0.00029 0.00016 0.00005
H15 0.00161 0.00182 0.00166
H16 -0.00071 0.00045 -0.00016
H17 -0.00119 0.00011 -0.00001
H18 -0.00043 0.00111 -0.00158
H19 0.00023 -0.00004 -0.00012
H20 0.00015 -0.00015 0.00091
H21 0.00009 -0.00008 -0.00008
H22 0.00853 -0.00366 -0.00369
H23 0.00256 0.00003 0.00010
H24 0.00022 0.00072 -0.00014
H25 -0.00012 -0.00011 -0.00002
H26 0.00119 0.00004 -0.00009
H27 0.00030 0.00009 0.00020
H28 -0.00059 0.00026 0.00005
H29 0.00011 0.00004 0.00014
H30 0.00516 0.00007 -0.00017
H31 0.00007 0.00001 -0.00008
H32 0.00002 0.00043 0.00049
H33 -0.00026 -0.00085 0.00013
H34 0.00008 -0.00001 -0.00008
H35 -0.00016 -0.00020 -0.00015
H36 -0.00012 -0.00024 -0.00014
H37 0.00003 0.00002 -0.00003
H38 0.00397 -0.00006 0.00005
H39 0.00007 -0.00051 -0.00047
H40 0.00037 0.00052 0.00135
H41 0.00029 -0.00030 -0.00084
H42 -0.00020 0.00001 0.00016
Sc1 0.00103 0.00011 0.00006
Sc2 -0.00028 -0.00091 -0.00009
Sc3 0.01010 -0.00001 -0.00139
Sc4 0.00065 -0.00006 0.00020
Sc5 0.03855 -0.01296 -0.01877
Sc6 -0.00092 0.00018 -0.00014
Sc7 0.00071 0.00046 -0.00014
Sc8 -0.00088 0.00044 0.00129
Sc9 0.00002 0.00009 0.00014
Sc10 0.03826 0.01204 0.01550
Sb1 -0.00005 -0.00013 0.00009
Sb2 0.00042 -0.00090 0.00061
Sb3 -0.00009 0.00011 -0.00022
Sb4 0.00007 0.00086 -0.00111

H9 moved by -0.01500 -0.00001 0.00039; energy -48076.289806
H1 -0.00833 -0.00372 -0.00455
H2 0.00014 -0.00007 -0.00022
H3 -0.00022 0.00019 -0.00001
H4 0.00016 -0.00015 0.00027
H5 -0.00038 0.00022 0.00033
H6 -0.00132 -0.00190 -0.00166
H7 0.00014 -0.00008 0.00007
H8 0.00010 -0.00012 0.00023
H9 0.11705 -0.00423 -0.00698
H10 0.00073 -0.00052 0.00008
H11 0.00071 -0.00109 0.00147
H12 0.00026 0.00064 0.00153
H13 -0.00002 0.00009 -0.00022
H14 0.00033 -0.00010 -0.00024
H15 0.00161 0.00182 0.00166
H16 -0.00072 0.00043 -0.00015
H17 0.00084 -0.00034 -0.00017
H18 -0.00044 0.00112 -0.00159
H19 0.00021 0.00014 0.00013
H20 0.00001 -0.00016 -0.00085
H21 -0.00028 0.00001 0.00005
H22 -0.00892 0.00376 0.00348
H23 -0.00285 -0.00002 -0.00013
H24 -0.00004 -0.00079 0.00010
H25 -0.00001 0.00003 0.00007
H26 -0.00116 -0.00012 0.00007
H27 0.00030 0.00010 0.00020
H28 0.00034 -0.00027 0.00002
H29 0.00017 -0.00001 0.00012
H30 -0.00473 -0.00014 -0.00002
H31 0.00008 0.00000 -0.00009
H32 0.00001 0.00039 0.00041
H33 0.00041 0.00105 -0.00028
H34 0.00002 0.00002 -0.00008
H35 -0.00011 -0.00001 -0.00019
H36 -0.00012 -0.00025 -0.00015
H37 0.00003 0.00002 -0.00004
H38 -0.00398 0.00019 -0.00008
H39 0.00007 -0.00047 -0.00043
H40 -0.00017 -0.00086 -0.00147
H41 -0.00042 0.00033 0.00099
H42 -0.00012 0.00011 -0.00030
Sc1 -0.00087 0.00005 0.00005
Sc2 -0.00040 0.00102 -0.00001
Sc3 -0.01048 0.00067 0.00180
Sc4 -0.00037 0.00014 0.00002
Sc5 -0.04180 0.01461 0.02052
Sc6 0.00076 0.00027 0.00003
Sc7 -0.00050 -0.00038 0.00049
Sc8 0.00116 -0.00024 -0.00122
Sc9 0.00031 -0.00028 0.00002
Sc10 -0.03611 -0.01082 -0.01366
Sb1 -0.00001 -0.00003 -0.00018
Sb2 -0.00065 0.00092 -0.00046
Sb3 -0.00001 -0.00003 0.00016
Sb4 -0.00041 -0.00113 0.00095

H9 moved by 0.00353 0.01458 -0.00017; energy -48076.290333
H1 0.00620 0.00197 0.00388
H2 -0.00004 -0.00138 -0.00151
H3 -0.00017 0.00017 -0.00030
H4 -0.00016 -0.00002 0.00003
H5 0.00047 0.00133 0.00034
H6 -0.00133 -0.00192 -0.00167
H7 0.00015 0.00017 -0.00052
H8 0.00006 -0.00019 0.00028
H9 -0.02591 -0.04254 -0.03795
H10 0.00072 -0.00052 0.00010
H11 0.00071 -0.00109 0.00149
H12 0.00002 0.00004 0.00023
H13 0.00002 0.00015 -0.00027
H14 0.00024 0.00020 -0.00001
H15 0.00162 0.00184 0.00167
H16 -0.00070 0.00043 -0.00014
H17 -0.00032 0.00356 0.00293
H18 -0.00044 0.00112 -0.00160
H19 0.00032 0.00012 0.00004
H20 0.00067 0.00029 0.00099
H21 0.00009 -0.00003 0.00002
H22 -0.00471 0.00047 0.00192
H23 0.00062 -0.00133 0.00213
H24 0.00155 -0.00047 -0.00087
H25 -0.00081 -0.00079 0.00073
H26 0.00055 0.00059 -0.00033
H27 0.00029 0.00008 0.00020
H28 -0.00016 0.00061 -0.00041
H29 0.00013 0.00010 0.00008
H30 0.00128 -0.00090 -0.00136
H31 0.00008 0.00001 -0.00008
H32 0.00002 0.00044 0.00055
H33 -0.00057 -0.00059 0.00024
H34 0.00005 -0.00007 -0.00007
H35 -0.00019 -0.00019 -0.00030
H36 -0.00011 -0.00023 -0.00015
H37 0.00003 0.00003 -0.00002
H38 0.00093 0.00030 -0.00058
H39 0.00006 -0.00054 -0.00051
H40 0.00035 0.00025 0.00079
H41 -0.00066 0.00102 0.00037
H42 0.00039 0.00007 0.00112
Sc1 0.00036 0.00088 0.00014
Sc2 -0.00060 0.00029 0.00250
Sc3 0.00351 0.01223 0.01300
Sc4 0.00055 -0.00005 0.00109
Sc5 -0.00299 0.00768 0.00510
Sc6 -0.00029 -0.00037 -0.00056
Sc7 -0.00070 -0.00179 0.00163
Sc8 0.00031 0.00181 -0.00029
Sc9 -0.00037 0.00058 0.00058
Sc10 0.01923 0.01284 0.01210
Sb1 0.00010 -0.00010 -0.00035
Sb2 -0.00179 0.00165 -0.00274
Sb3 -0.00011 0.00001 -0.00024
Sb4 0.00143 0.00178 -0.00354

H9 moved by -0.00353 -0.01458 0.00017; energy -48076.290336
H1 -0.00686 -0.00217 -0.00398
H2 -0.00020 0.00142 0.00140
H3 -0.00012 -0.00007 0.00019
H4 0.00019 -0.00003 0.00032
H5 -0.00077 -0.00130 -0.00019
H6 -0.00130 -0.00189 -0.00165
H7 0.00000 -0.00012 0.00042
H8 0.00006 -0.00002 0.00021
H9 0.02523 0.04237 0.03801
H10 0.00076 -0.00053 0.00007
H11 0.00071 -0.00109 0.00145
H12 0.00051 -0.00021 -0.00005
H13 0.00000 0.00002 -0.00020
H14 0.00038 -0.00014 -0.00019
H15 0.00160 0.00180 0.00165
H16 -0.00073 0.00044 -0.00017
H17 -0.00003 -0.00364 -0.00295
H18 -0.00043 0.00111 -0.00157
H19 0.00011 -0.00001 -0.00004
H20 -0.00053 -0.00061 -0.00095
H21 -0.00028 -0.00005 -0.00005
H22 0.00424 -0.00028 -0.00212
H23 -0.00089 0.00137 -0.00218
H24 -0.00144 0.00044 0.00088
H25 0.00071 0.00074 -0.00070
H26 -0.00052 -0.00067 0.00032
H27 0.00031 0.00011 0.00020
H28 -0.00009 -0.00065 0.00048
H29 0.00015 -0.00007 0.00018
H30 -0.00083 0.00085 0.00123
H31 0.00007 -0.00001 -0.00009
H32 0.00001 0.00038 0.00034
H33 0.00075 0.00081 -0.00037
H34 0.00004 0.00008 -0.00010
H35 -0.00008 -0.00002 -0.00004
H36 -0.00013 -0.00027 -0.00014
H37 0.00003 0.00001 -0.00005
H38 -0.00095 -0.00024 0.00060
H39 0.00008 -0.00044 -0.00039
H40 -0.00013 -0.00059 -0.00091
H41 0.00056 -0.00101 -0.00022
H42 -0.00074 0.00004 -0.00129
Sc1 -0.00019 -0.00072 0.00001
Sc2 -0.00004 -0.00005 -0.00264
Sc3 -0.00387 -0.01175 -0.01324
Sc4 -0.00028 0.00014 -0.00089
Sc5 0.00254 -0.00748 -0.00515
Sc6 0.00011 0.00082 0.00045
Sc7 0.00086 0.00193 -0.00131
Sc8 -0.00002 -0.00162 0.00039
Sc9 0.00070 -0.00079 -0.00044
Sc10 -0.01894 -0.01276 -0.01134
Sb1 -0.00016 -0.00005 0.00025
Sb2 0.00151 -0.00160 0.00290
Sb3 0.00000 0.00007 0.00018
Sb4 -0.00170 -0.00202 0.00337

H9 moved by -0.00010 0.00226 0.01483; energy -48076.289916
H1 0.00253 0.00174 -0.00015
H2 -0.00014 0.00356 0.00844
H3 0.00001 -0.00026 -0.00128
H4 -0.00017 0.00000 -0.00003
H5 0.00002 0.00197 -0.00227
H6 -0.00135 -0.00197 -0.00172
H7 0.00006 0.00025 -0.00075
H8 0.00006 -0.00014 0.00021
H9 0.00436 -0.04669 -0.09600
H10 0.00074 -0.00052 0.00009
H11 0.00072 -0.00112 0.00152
H12 -0.00053 0.00036 0.00087
H13 0.00001 0.00011 -0.00024
H14 0.00035 0.00055 -0.00007
H15 0.00164 0.00187 0.00171
H16 -0.00071 0.00045 -0.00013
H17 -0.00010 0.00267 0.00099
H18 -0.00045 0.00115 -0.00163
H19 0.00018 0.00056 0.00000
H20 0.00200 0.00024 0.00045
H21 0.00011 -0.00007 -0.00001
H22 -0.00401 0.00239 -0.00033
H23 -0.00020 -0.00100 0.00079
H24 -0.00061 -0.00039 -0.00033
H25 -0.00125 -0.00116 0.00099
H26 0.00006 0.00071 -0.00088
H27 0.00028 0.00002 0.00015
H28 -0.00026 -0.00047 -0.00160
H29 0.00015 0.00006 0.00016
H30 -0.00010 -0.00122 -0.00213
H31 0.00008 0.00000 -0.00007
H32 0.00001 0.00037 0.00047
H33 0.00053 -0.00008 -0.00028
H34 0.00004 -0.00004 -0.00009
H35 -0.00009 0.00007 -0.00034
H36 -0.00010 -0.00017 -0.00009
H37 0.00004 0.00005 0.00000
H38 -0.00042 0.00475 -0.00258
H39 0.00007 -0.00049 -0.00050
H40 0.00091 0.00037 0.00071
H41 -0.00141 0.00132 -0.00022
H42 0.00076 0.00019 0.00143
Sc1 0.00009 -0.00097 0.00062
Sc2 -0.00106 -0.00182 0.00525
Sc3 0.00082 0.01951 0.04264
Sc4 0.00019 0.00203 -0.00021
Sc5 -0.01747 0.01013 0.02161
Sc6 -0.00014 -0.00004 -0.00057
Sc7 0.00043 -0.00288 0.00462
Sc8 0.00024 0.00201 0.00222
Sc9 0.00018 0.00017 0.00083
Sc10 0.01323 0.00794 0.01798
Sb1 0.00004 -0.00027 0.00045
Sb2 0.00208 -0.00244 -0.00038
Sb3 -0.00013 -0.00029 0.00030
Sb4 -0.00231 -0.00310 -0.00072

H9 moved by 0.00010 -0.00226 -0.01483; energy -48076.289901
H1 -0.00304 -0.00193 0.00018
H2 -0.00010 -0.00346 -0.00829
H3 -0.00030 0.00036 0.00117
H4 0.00020 -0.00004 0.00039
H5 -0.00030 -0.00194 0.00256
H6 -0.00128 -0.00184 -0.00160
H7 0.00009 -0.00020 0.00064
H8 0.00005 -0.00008 0.00028
H9 -0.00370 0.04766 0.09922
H10 0.00075 -0.00053 0.00009
H11 0.00070 -0.00106 0.00142
H12 0.00105 -0.00053 -0.00067
H13 0.00002 0.00005 -0.00024
H14 0.00027 -0.00049 -0.00013
H15 0.00158 0.00176 0.00160
H16 -0.00072 0.00043 -0.00019
H17 -0.00025 -0.00283 -0.00112
H18 -0.00042 0.00107 -0.00154
H19 0.00025 -0.00045 0.00000
H20 -0.00193 -0.00055 -0.00038
H21 -0.00031 0.00000 -0.00002
H22 0.00346 -0.00222 0.00019
H23 -0.00011 0.00107 -0.00089
H24 0.00078 0.00036 0.00032
H25 0.00115 0.00112 -0.00096
H26 -0.00002 -0.00078 0.00088
H27 0.00033 0.00017 0.00025
H28 0.00001 0.00045 0.00169
H29 0.00013 -0.00003 0.00010
H30 0.00052 0.00117 0.00201
H31 0.00007 0.00000 -0.00009
H32 0.00002 0.00045 0.00043
H33 -0.00037 0.00032 0.00013
H34 0.00005 0.00006 -0.00008
H35 -0.00017 -0.00028 0.00000
H36 -0.00014 -0.00032 -0.00020
H37 0.00003 -0.00002 -0.00007
H38 0.00040 -0.00468 0.00260
H39 0.00007 -0.00049 -0.00040
H40 -0.00069 -0.00071 -0.00084
H41 0.00135 -0.00131 0.00040
H42 -0.00112 -0.00009 -0.00161
Sc1 0.00007 0.00112 -0.00043
Sc2 0.00043 0.00201 -0.00546
Sc3 -0.00129 -0.02086 -0.04642
Sc4 0.00008 -0.00195 0.00044
Sc5 0.01595 -0.00947 -0.02144
Sc6 -0.00003 0.00050 0.00047
Sc7 -0.00029 0.00305 -0.00434
Sc8 0.00006 -0.00185 -0.00216
Sc9 0.00016 -0.00039 -0.00066
Sc10 -0.01309 -0.00767 -0.01761
Sb1 -0.00010 0.00012 -0.00053
Sb2 -0.00234 0.00249 0.00058
Sb3 0.00003 0.00037 -0.00034
Sb4 0.00202 0.00286 0.00060

H10 moved by 0.01500 0.00001 -0.00039; energy -48076.288006
H1 -0.00030 -0.00015 -0.00007
H2 -0.00017 -0.00001 0.00007
H3 -0.00011 0.00005 0.00000
H4 0.00001 -0.00003 0.00017
H5 -0.00014 0.00003 0.00013
H6 -0.00129 -0.00189 -0.00163
H7 0.00028 -0.00012 0.00009
H8 0.00005 -0.00011 0.00026
H9 0.00015 -0.00014 -0.00004
H10 -0.35562 0.17266 -0.06024
H11 0.00085 -0.00100 0.00165
H12 0.00082 -0.00024 -0.00005
H13 0.00003 0.00009 -0.00025
H14 0.00196 -0.00018 0.00239
H15 0.00150 0.00172 0.00179
H16 0.34795 -0.17652 0.05062
H17 -0.00015 -0.00006 -0.00001
H18 -0.00043 0.00121 -0.00150
H19 0.00241 0.00027 -0.00215
H20 0.00008 -0.00015 0.00002
H21 -0.00010 -0.00003 -0.00001
H22 -0.00021 0.00008 -0.00006
H23 -0.00025 -0.00066 -0.00038
H24 0.00014 -0.00007 0.00005
H25 -0.00007 -0.00004 0.00002
H26 0.00001 -0.00005 0.00001
H27 0.00024 0.00003 0.00012
H28 -0.00011 0.00003 0.00010
H29 0.00012 0.00002 0.00012
H30 0.00021 -0.00002 -0.00016
H31 0.00006 -0.00022 0.00005
H32 -0.00001 0.00043 0.00045
H33 0.00008 0.00005 -0.00005
H34 0.00006 0.00000 -0.00008
H35 -0.00013 0.00059 -0.00029
H36 -0.00013 -0.00013 -0.00013
H37 -0.00024 0.00036 -0.00001
H38 -0.00006 0.00003 -0.00008
H39 0.00013 -0.00052 -0.00048
H40 -0.00047 0.00003 0.00028
H41 -0.00006 0.00001 0.00009
H42 -0.00016 0.00006 -0.00008
Sc1 0.00006 0.00027 -0.00054
Sc2 -0.00030 0.00009 -0.00019
Sc3 -0.00021 0.00021 0.00002
Sc4 0.00085 0.00040 -0.00059
Sc5 -0.00062 0.00037 0.00018
Sc6 0.00336 0.00325 0.00825
Sc7 0.00006 -0.00001 0.00018
Sc8 0.00017 0.00010 0.00004
Sc9 -0.00023 0.00043 -0.00044
Sc10 -0.00007 -0.00011 0.00007
Sb1 0.00044 -0.00071 0.00127
Sb2 -0.00010 0.00004 0.00008
Sb3 -0.00013 0.00039 0.00091
Sb4 -0.00017 -0.00013 -0.00008

H10 moved by -0.01500 -0.00001 0.00039; energy -48076.287854
H1 -0.00032 -0.00008 0.00001
H2 -0.00006 0.00007 -0.00010
H3 -0.00018 0.00006 -0.00011
H4 0.00001 -0.00002 0.00018
H5 -0.00015 0.00004 0.00010
H6 -0.00134 -0.00191 -0.00168
H7 -0.00013 0.00016 -0.00019
H8 0.00007 -0.00010 0.00024
H9 0.00012 -0.00009 -0.00003
H10 0.38317 -0.19581 0.06692
H11 0.00058 -0.00117 0.00129
H12 -0.00029 0.00007 0.00025
H13 0.00000 0.00008 -0.00022
H14 -0.00136 0.00026 -0.00262
H15 0.00171 0.00191 0.00152
H16 -0.37559 0.19929 -0.05779
H17 -0.00020 -0.00009 -0.00009
H18 -0.00044 0.00102 -0.00167
H19 -0.00196 -0.00015 0.00214
H20 0.00006 -0.00016 0.00004
H21 -0.00009 -0.00004 -0.00002
H22 -0.00021 0.00005 -0.00014
H23 -0.00005 0.00070 0.00031
H24 0.00003 0.00002 -0.00007
H25 -0.00005 -0.00002 0.00002
H26 0.00002 -0.00003 -0.00002
H27 0.00036 0.00016 0.00029
H28 -0.00014 -0.00005 -0.00002
H29 0.00016 0.00001 0.00014
H30 0.00022 -0.00002 0.00003
H31 0.00010 0.00024 -0.00021
H32 0.00004 0.00039 0.00044
H33 0.00009 0.00017 -0.00009
H34 0.00003 0.00001 -0.00009
H35 -0.00012 -0.00079 -0.00005
H36 -0.00011 -0.00036 -0.00017
H37 0.00030 -0.00033 -0.00005
H38 0.00004 0.00004 0.00010
H39 0.00002 -0.00046 -0.00042
H40 0.00067 -0.00038 -0.00041
H41 -0.00005 0.00001 0.00006
H42 -0.00018 0.00005 -0.00007
Sc1 0.00013 -0.00011 0.00065
Sc2 -0.00035 0.00008 0.00003
Sc3 -0.00017 0.00023 0.00002
Sc4 -0.00056 -0.00032 0.00079
Sc5 -0.00011 0.00006 -0.00012
Sc6 -0.00342 -0.00268 -0.00805
Sc7 0.00011 0.00014 0.00012
Sc8 0.00012 0.00009 0.00007
Sc9 0.00055 -0.00062 0.00057
Sc10 -0.00033 0.00023 0.00030
Sb1 -0.00050 0.00058 -0.00128
Sb2 -0.00016 0.00001 0.00007
Sb3 0.00004 -0.00032 -0.00094
Sb4 -0.00013 -0.00013 -0.00007

H10 moved by 0.00353 0.01458 -0.00017; energy -48076.290472
H1 -0.00031 -0.00010 -0.00003
H2 -0.00007 0.00004 -0.00007
H3 -0.00018 0.00002 -0.00005
H4 0.00001 -0.00002 0.00017
H5 -0.00015 0.00004 0.00011
H6 -0.00116 -0.00161 -0.00196
H7 -0.00003 0.00000 -0.00005
H8 0.00006 -0.00012 0.00025
H9 0.00013 -0.00011 -0.00003
H10 0.09182 -0.05019 0.00869
H11 0.00078 -0.00112 0.00142
H12 -0.00023 0.00003 0.00034
H13 0.00001 0.00009 -0.00024
H14 -0.00059 -0.00012 -0.00082
H15 0.00159 0.00189 0.00155
H16 -0.09600 0.04655 -0.00903
H17 -0.00021 -0.00009 -0.00005
H18 -0.00039 0.00139 -0.00134
H19 0.00048 -0.00031 -0.00015
H20 0.00007 -0.00016 0.00003
H21 -0.00009 -0.00004 -0.00001
H22 -0.00022 0.00006 -0.00013
H23 -0.00013 0.00022 0.00001
H24 0.00008 -0.00007 -0.00002
H25 -0.00006 -0.00003 0.00002
H26 0.00002 -0.00004 -0.00001
H27 0.00027 0.00013 0.00018
H28 -0.00014 -0.00003 0.00000
H29 0.00014 0.00004 0.00013
H30 0.00022 -0.00001 -0.00003
H31 -0.00008 -0.00008 -0.00002
H32 0.00000 0.00042 0.00044
H33 0.00007 0.00011 -0.00009
H34 0.00005 -0.00001 -0.00008
H35 0.00001 -0.00025 0.00027
H36 -0.00008 -0.00027 -0.00013
H37 0.00010 0.00022 -0.00006
H38 -0.00003 0.00005 0.00010
H39 0.00009 -0.00049 -0.00044
H40 0.00039 -0.00024 -0.00006
H41 -0.00005 0.00000 0.00007
H42 -0.00017 0.00005 -0.00008
Sc1 0.00092 0.00016 0.00063
Sc2 -0.00034 0.00009 -0.00007
Sc3 -0.00018 0.00022 0.00003
Sc4 -0.00027 0.00018 0.00014
Sc5 -0.00034 0.00010 0.00005
Sc6 0.00205 0.00003 0.00096
Sc7 0.00006 0.00014 0.00011
Sc8 0.00015 0.00010 0.00005
Sc9 0.00080 0.00030 -0.00045
Sc10 -0.00024 0.00005 0.00030
Sb1 0.00022 0.00051 -0.00070
Sb2 -0.00016 0.00002 0.00008
Sb3 0.00146 0.00236 0.00006
Sb4 -0.00013 -0.00012 -0.00006

H10 moved by -0.00353 -0.01458 0.00017; energy -48076.290455
H1 -0.00031 -0.00013 -0.00004
H2 -0.00016 0.00001 0.00005
H3 -0.00010 0.00008 -0.00006
H4 0.00001 -0.00003 0.00018
H5 -0.00014 0.00003 0.00011
H6 -0.00148 -0.00220 -0.00135
H7 0.00018 0.00005 -0.00005
H8 0.00006 -0.00010 0.00025
H9 0.00014 -0.00012 -0.00004
H10 -0.09383 0.05547 -0.00942
H11 0.00065 -0.00105 0.00152
H12 0.00077 -0.00021 -0.00015
H13 0.00001 0.00007 -0.00024
H14 0.00122 0.00017 0.00064
H15 0.00163 0.00174 0.00177
H16 0.09805 -0.05211 0.00949
H17 -0.00014 -0.00006 -0.00005
H18 -0.00048 0.00085 -0.00181
H19 -0.00004 0.00043 0.00015
H20 0.00008 -0.00015 0.00002
H21 -0.00010 -0.00003 -0.00003
H22 -0.00021 0.00007 -0.00008
H23 -0.00017 -0.00018 -0.00009
H24 0.00008 0.00002 0.00000
H25 -0.00006 -0.00003 0.00002
H26 0.00002 -0.00004 0.00000
H27 0.00034 0.00006 0.00023
H28 -0.00011 0.00001 0.00008
H29 0.00014 -0.00001 0.00014
H30 0.00021 -0.00004 -0.00009
H31 0.00022 0.00009 -0.00014
H32 0.00003 0.00040 0.00046
H33 0.00009 0.00011 -0.00005
H34 0.00005 0.00002 -0.00008
H35 -0.00028 0.00005 -0.00061
H36 -0.00017 -0.00023 -0.00016
H37 -0.00003 -0.00019 -0.00001
H38 0.00002 0.00002 -0.00009
H39 0.00005 -0.00048 -0.00047
H40 -0.00019 -0.00011 -0.00008
H41 -0.00006 0.00002 0.00008
H42 -0.00017 0.00006 -0.00008
Sc1 -0.00074 -0.00003 -0.00053
Sc2 -0.00031 0.00008 -0.00008
Sc3 -0.00020 0.00022 0.00001
Sc4 0.00054 -0.00009 0.00007
Sc5 -0.00039 0.00033 0.00002
Sc6 -0.00217 0.00053 -0.00094
Sc7 0.00012 -0.00001 0.00019
Sc8 0.00014 0.00009 0.00006
Sc9 -0.00048 -0.00052 0.00060
Sc10 -0.00016 0.00007 0.00008
Sb1 -0.00031 -0.00066 0.00064
Sb2 -0.00010 0.00003 0.00007
Sb3 -0.00159 -0.00228 -0.00009
Sb4 -0.00017 -0.00013 -0.00010

H10 moved by -0.00010 0.00226 0.01483; energy -48076.290449
H1 -0.00032 -0.00009 -0.00002
H2 -0.00010 0.00000 -0.00008
H3 -0.00014 0.00004 -0.00013
H4 0.00001 -0.00003 0.00018
H5 -0.00014 0.00005 0.00009
H6 -0.00128 -0.00212 -0.00126
H7 0.00018 0.00008 -0.00014
H8 0.00006 -0.00010 0.00025
H9 0.00014 -0.00010 -0.00004
H10 -0.03641 0.00964 -0.03378
H11 0.00088 -0.00097 0.00167
H12 -0.00006 -0.00017 0.00013
H13 0.00001 0.00007 -0.00025
H14 0.00169 -0.00012 0.00135
H15 0.00146 0.00141 0.00217
H16 0.02787 -0.00867 0.01871
H17 -0.00019 -0.00010 -0.00010
H18 -0.00040 0.00122 -0.00145
H19 -0.00017 0.00038 0.00030
H20 0.00007 -0.00016 0.00002
H21 -0.00010 -0.00003 -0.00003
H22 -0.00020 0.00008 -0.00012
H23 -0.00021 0.00079 0.00024
H24 0.00007 0.00003 -0.00004
H25 -0.00006 -0.00003 0.00003
H26 0.00002 -0.00002 -0.00003
H27 0.00027 0.00001 0.00012
H28 -0.00013 0.00000 -0.00002
H29 0.00014 0.00000 0.00013
H30 0.00021 -0.00001 0.00006
H31 0.00007 0.00004 -0.00013
H32 0.00000 0.00040 0.00050
H33 0.00009 0.00014 -0.00017
H34 0.00004 0.00001 -0.00008
H35 -0.00023 -0.00066 -0.00013
H36 -0.00015 -0.00014 -0.00009
H37 -0.00008 -0.00004 -0.00003
H38 -0.00002 0.00007 0.00016
H39 0.00012 -0.00049 -0.00056
H40 0.00021 -0.00016 -0.00016
H41 -0.00005 0.00002 0.00006
H42 -0.00016 0.00006 -0.00009
Sc1 -0.00012 -0.00002 0.00053
Sc2 -0.00032 0.00006 0.00005
Sc3 -0.00018 0.00023 0.00005
Sc4 -0.00004 0.00034 0.00039
Sc5 -0.00019 0.00021 0.00001
Sc6 0.00712 -0.00056 0.01128
Sc7 0.00007 0.00015 0.00016
Sc8 0.00014 0.00009 0.00005
Sc9 0.00050 -0.00077 0.00093
Sc10 -0.00041 0.00002 0.00021
Sb1 0.00051 -0.00043 -0.00069
Sb2 -0.00016 0.00001 0.00005
Sb3 0.00022 0.00045 -0.00028
Sb4 -0.00013 -0.00013 -0.00009

H10 moved by 0.00010 -0.00226 -0.01483; energy -48076.290450
H1 -0.00030 -0.00014 -0.00005
H2 -0.00014 0.00006 0.00005
H3 -0.00014 0.00006 0.00001
H4 0.00001 -0.00002 0.00017
H5 -0.00015 0.00002 0.00013
H6 -0.00136 -0.00170 -0.00206
H7 -0.00003 -0.00004 0.00004
H8 0.00006 -0.00012 0.00024
H9 0.00013 -0.00013 -0.00004
H10 0.03029 -0.00642 0.03287
H11 0.00055 -0.00121 0.00128
H12 0.00061 0.00000 0.00006
H13 0.00002 0.00009 -0.00023
H14 -0.00105 0.00017 -0.00153
H15 0.00176 0.00222 0.00117
H16 -0.02137 0.00556 -0.01683
H17 -0.00016 -0.00006 -0.00001
H18 -0.00047 0.00102 -0.00173
H19 0.00058 -0.00029 -0.00030
H20 0.00008 -0.00016 0.00003
H21 -0.00009 -0.00004 -0.00001
H22 -0.00023 0.00005 -0.00009
H23 -0.00009 -0.00076 -0.00033
H24 0.00010 -0.00008 0.00002
H25 -0.00006 -0.00003 0.00002
H26 0.00002 -0.00006 0.00002
H27 0.00033 0.00018 0.00028
H28 -0.00012 -0.00002 0.00010
H29 0.00014 0.00003 0.00014
H30 0.00022 -0.00004 -0.00019
H31 0.00008 -0.00004 -0.00003
H32 0.00003 0.00042 0.00040
H33 0.00008 0.00009 0.00002
H34 0.00005 0.00000 -0.00009
H35 -0.00003 0.00047 -0.00021
H36 -0.00009 -0.00035 -0.00019
H37 0.00014 0.00007 -0.00003
H38 0.00000 0.00000 -0.00015
H39 0.00002 -0.00049 -0.00035
H40 0.00000 -0.00017 0.00004
H41 -0.00006 0.00000 0.00009
H42 -0.00017 0.00005 -0.00007
Sc1 0.00026 0.00016 -0.00040
Sc2 -0.00033 0.00011 -0.00020
Sc3 -0.00020 0.00021 0.00000
Sc4 0.00032 -0.00025 -0.00019
Sc5 -0.00054 0.00022 0.00007
Sc6 -0.00761 0.00075 -0.01256
Sc7 0.00011 -0.00002 0.00015
Sc8 0.00015 0.00011 0.00008
Sc9 -0.00017 0.00057 -0.00078
Sc10 0.00002 0.00009 0.00017
Sb1 -0.00058 0.00029 0.00061
Sb2 -0.00010 0.00003 0.00010
Sb3 -0.00033 -0.00037 0.00026
Sb4 -0.00017 -0.00012 -0.00007

H11 moved by 0.01500 0.00001 -0.00039; energy -48076.290356
H1 -0.00030 -0.00012 -0.00002
H2 -0.00006 0.00003 0.00001
H3 -0.00015 0.00005 -0.00005
H4 -0.00002 0.00001 0.00018
H5 -0.00015 0.00004 0.00012
H6 -0.00129 -0.00199 -0.00165
H7 0.00007 0.00003 -0.00004
H8 0.00008 -0.00017 0.00021
H9 0.00013 -0.00012 -0.00003
H10 0.00088 -0.00049 0.00024
H11 -0.04892 0.07942 -0.11858
H12 0.00026 -0.00007 0.00009
H13 0.00008 0.00007 -0.00029
H14 0.00033 0.00002 -0.00010
H15 0.00168 0.00200 0.00166
H16 -0.00080 0.00043 -0.00021
H17 -0.00015 -0.00008 -0.00004
H18 0.04830 -0.07920 0.11812
H19 0.00020 0.00004 -0.00001
H20 0.00011 -0.00016 0.00004
H21 -0.00004 -0.00005 0.00001
H22 -0.00021 0.00007 -0.00009
H23 -0.00018 0.00003 -0.00003
H24 0.00008 -0.00002 0.00000
H25 -0.00012 -0.00004 -0.00002
H26 0.00002 -0.00005 0.00000
H27 0.00024 0.00011 0.00014
H28 -0.00012 -0.00001 0.00005
H29 0.00019 0.00014 0.00020
H30 0.00022 -0.00002 -0.00005
H31 0.00031 -0.00005 -0.00026
H32 0.00001 0.00054 0.00054
H33 0.00008 0.00012 -0.00005
H34 0.00017 0.00008 0.00005
H35 -0.00013 -0.00011 -0.00016
H36 -0.00005 -0.00027 -0.00008
H37 0.00008 -0.00009 -0.00005
H38 -0.00002 0.00003 0.00002
H39 0.00010 -0.00059 -0.00059
H40 0.00011 -0.00020 -0.00004
H41 -0.00007 0.00001 0.00009
H42 -0.00013 0.00005 -0.00007
Sc1 0.00001 0.00012 0.00013
Sc2 -0.00034 0.00008 -0.00011
Sc3 -0.00020 0.00022 0.00006
Sc4 0.00006 0.00001 0.00008
Sc5 -0.00038 0.00020 0.00005
Sc6 0.00004 0.00021 -0.00006
Sc7 0.00011 0.00006 0.00012
Sc8 0.00015 0.00009 -0.00006
Sc9 0.00025 -0.00014 0.00008
Sc10 -0.00019 0.00007 0.00011
Sb1 -0.00005 -0.00005 -0.00009
Sb2 -0.00014 0.00004 0.00008
Sb3 0.00004 -0.00026 0.00039
Sb4 -0.00015 -0.00012 -0.00008

H11 moved by -0.01500 -0.00001 0.00039; energy -48076.290372
H1 -0.00032 -0.00011 -0.00004
H2 -0.00017 0.00003 -0.00003
H3 -0.00014 0.00005 -0.00007
H4 0.00004 -0.00005 0.00018
H5 -0.00014 0.00003 0.00011
H6 -0.00134 -0.00182 -0.00167
H7 0.00008 0.00002 -0.00006
H8 0.00004 -0.00005 0.00029
H9 0.00014 -0.00011 -0.00005
H10 0.00061 -0.00056 -0.00007
H11 0.04303 -0.07936 0.11833
H12 0.00026 -0.00011 0.00010
H13 -0.00006 0.00009 -0.00019
H14 0.00029 0.00003 -0.00009
H15 0.00154 0.00164 0.00166
H16 -0.00063 0.00045 -0.00011
H17 -0.00020 -0.00007 -0.00006
H18 -0.04189 0.07920 -0.11812
H19 0.00024 0.00006 0.00002
H20 0.00004 -0.00016 0.00002
H21 -0.00015 -0.00003 -0.00004
H22 -0.00021 0.00006 -0.00012
H23 -0.00013 0.00002 -0.00005
H24 0.00008 -0.00002 -0.00002
H25 0.00000 -0.00002 0.00006
H26 0.00002 -0.00003 -0.00001
H27 0.00036 0.00008 0.00026
H28 -0.00012 -0.00001 0.00003
H29 0.00009 -0.00011 0.00007
H30 0.00021 -0.00003 -0.00008
H31 -0.00015 0.00006 0.00009
H32 0.00002 0.00029 0.00037
H33 0.00008 0.00010 -0.00009
H34 -0.00008 -0.00007 -0.00022
H35 -0.00013 -0.00010 -0.00017
H36 -0.00019 -0.00022 -0.00020
H37 -0.00001 0.00012 -0.00002
H38 0.00000 0.00004 0.00000
H39 0.00005 -0.00039 -0.00031
H40 0.00011 -0.00014 -0.00009
H41 -0.00004 0.00001 0.00006
H42 -0.00021 0.00006 -0.00008
Sc1 0.00016 0.00001 -0.00001
Sc2 -0.00032 0.00009 -0.00004
Sc3 -0.00018 0.00022 -0.00002
Sc4 0.00021 0.00008 0.00013
Sc5 -0.00035 0.00023 0.00002
Sc6 -0.00020 0.00024 -0.00004
Sc7 0.00007 0.00008 0.00018
Sc8 0.00014 0.00010 0.00018
Sc9 0.00009 -0.00008 0.00008
Sc10 -0.00021 0.00004 0.00027
Sb1 -0.00001 -0.00011 0.00000
Sb2 -0.00012 0.00001 0.00008
Sb3 -0.00014 0.00033 -0.00043
Sb4 -0.00015 -0.00014 -0.00008

H11 moved by 0.00353 0.01458 -0.00017; energy -48076.289849
H1 -0.00031 -0.00012 -0.00005
H2 -0.00015 0.00004 -0.00007
H3 -0.00014 0.00004 -0.00008
H4 -0.00002 0.00004 0.00018
H5 -0.00014 0.00004 0.00010
H6 -0.00127 -0.00191 -0.00161
H7 0.00008 0.00002 -0.00005
H8 0.00005 -0.00014 0.00028
H9 0.00014 -0.00011 -0.00007
H10 0.00085 -0.00057 0.00024
H11 0.07569 -0.12855 0.19632
H12 0.00024 -0.00008 0.00010
H13 0.00002 0.00014 -0.00024
H14 0.00036 0.00002 0.00000
H15 0.00167 0.00188 0.00167
H16 -0.00072 0.00064 0.00010
H17 -0.00019 -0.00006 -0.00008
H18 -0.07541 0.12774 -0.19620
H19 0.00020 0.00005 0.00007
H20 0.00007 -0.00019 0.00000
H21 -0.00006 -0.00010 0.00003
H22 -0.00022 0.00006 -0.00013
H23 -0.00014 0.00004 -0.00007
H24 0.00008 -0.00002 -0.00002
H25 -0.00004 0.00002 0.00002
H26 0.00002 -0.00003 -0.00002
H27 0.00039 0.00012 0.00027
H28 -0.00012 -0.00001 0.00002
H29 0.00025 0.00028 0.00019
H30 0.00021 -0.00003 -0.00008
H31 -0.00005 0.00001 0.00004
H32 0.00006 0.00044 0.00042
H33 0.00009 0.00011 -0.00010
H34 0.00006 -0.00008 -0.00002
H35 -0.00013 -0.00013 -0.00016
H36 -0.00022 -0.00030 -0.00021
H37 -0.00002 0.00013 -0.00003
H38 -0.00001 0.00004 -0.00002
H39 0.00002 -0.00046 -0.00042
H40 0.00013 -0.00013 -0.00008
H41 -0.00005 0.00000 0.00006
H42 -0.00019 0.00000 -0.00003
Sc1 0.00011 -0.00010 -0.00009
Sc2 -0.00033 0.00008 -0.00002
Sc3 -0.00017 0.00023 0.00005
Sc4 0.00015 0.00018 0.00008
Sc5 -0.00038 0.00021 0.00010
Sc6 -0.00013 -0.00003 -0.00046
Sc7 0.00009 0.00008 0.00020
Sc8 0.00013 0.00011 0.00008
Sc9 0.00013 0.00001 0.00005
Sc10 -0.00018 0.00004 0.00030
Sb1 0.00005 0.00002 -0.00018
Sb2 -0.00014 0.00002 0.00010
Sb3 -0.00030 0.00038 -0.00049
Sb4 -0.00012 -0.00013 -0.00008

H11 moved by -0.00353 -0.01458 0.00017; energy -48076.289843
H1 -0.00031 -0.00012 -0.00001
H2 -0.00009 0.00002 0.00005
H3 -0.00015 0.00006 -0.00004
H4 0.00004 -0.00008 0.00017
H5 -0.00015 0.00003 0.00012
H6 -0.00136 -0.00190 -0.00171
H7 0.00007 0.00003 -0.00005
H8 0.00007 -0.00008 0.00022
H9 0.00014 -0.00011 -0.00001
H10 0.00063 -0.00048 -0.00008
H11 -0.06999 0.13239 -0.18830
H12 0.00028 -0.00009 0.00010
H13 0.00000 0.00002 -0.00023
H14 0.00026 0.00004 -0.00019
H15 0.00154 0.00175 0.00166
H16 -0.00072 0.00023 -0.00041
H17 -0.00016 -0.00009 -0.00002
H18 0.07026 -0.13152 0.18793
H19 0.00024 0.00006 -0.00007
H20 0.00007 -0.00013 0.00005
H21 -0.00012 0.00003 -0.00007
H22 -0.00020 0.00007 -0.00008
H23 -0.00016 0.00001 -0.00001
H24 0.00009 -0.00002 0.00000
H25 -0.00008 -0.00008 0.00003
H26 0.00002 -0.00005 0.00001
H27 0.00021 0.00007 0.00013
H28 -0.00012 -0.00001 0.00006
H29 0.00004 -0.00023 0.00008
H30 0.00022 -0.00002 -0.00005
H31 0.00020 -0.00001 -0.00020
H32 -0.00003 0.00038 0.00048
H33 0.00007 0.00011 -0.00005
H34 0.00002 0.00009 -0.00015
H35 -0.00014 -0.00008 -0.00018
H36 -0.00002 -0.00019 -0.00007
H37 0.00008 -0.00010 -0.00003
H38 -0.00001 0.00003 0.00004
H39 0.00012 -0.00052 -0.00048
H40 0.00009 -0.00021 -0.00005
H41 -0.00006 0.00002 0.00009
H42 -0.00015 0.00011 -0.00013
Sc1 0.00005 0.00024 0.00021
Sc2 -0.00032 0.00009 -0.00013
Sc3 -0.00021 0.00021 -0.00001
Sc4 0.00012 -0.00009 0.00014
Sc5 -0.00035 0.00022 -0.00003
Sc6 -0.00003 0.00048 0.00036
Sc7 0.00009 0.00005 0.00010
Sc8 0.00016 0.00009 0.00003
Sc9 0.00020 -0.00022 0.00010
Sc10 -0.00022 0.00008 0.00007
Sb1 -0.00011 -0.00018 0.00010
Sb2 -0.00012 0.00003 0.00005
Sb3 0.00020 -0.00031 0.00045
Sb4 -0.00017 -0.00012 -0.00008

H11 moved by -0.00010 0.00226 0.01483; energy -48076.288750
H1 -0.00031 -0.00011 0.00001
H2 -0.00008 0.00003 0.00003
H3 -0.00014 0.00004 -0.00005
H4 0.00004 -0.00007 0.00014
H5 -0.00015 0.00002 0.00013
H6 -0.00139 -0.00216 -0.00152
H7 0.00007 0.00000 -0.00004
H8 -0.00010 0.00013 0.00045
H9 0.00013 -0.00009 0.00000
H10 0.00093 -0.00063 0.00031
H11 -0.10755 0.18867 -0.29071
H12 0.00027 -0.00006 0.00011
H13 0.00004 0.00007 -0.00013
H14 0.00033 0.00002 -0.00010
H15 0.00171 0.00203 0.00155
H16 -0.00085 0.00052 -0.00010
H17 -0.00018 -0.00008 -0.00004
H18 0.10743 -0.18847 0.28924
H19 0.00020 0.00005 -0.00001
H20 0.00008 -0.00012 0.00011
H21 -0.00012 0.00001 -0.00004
H22 -0.00021 0.00007 -0.00006
H23 -0.00016 0.00003 0.00000
H24 0.00009 -0.00002 0.00001
H25 -0.00010 -0.00007 -0.00001
H26 0.00002 -0.00005 0.00001
H27 0.00033 0.00002 0.00031
H28 -0.00013 -0.00002 0.00006
H29 0.00018 0.00010 0.00023
H30 0.00022 -0.00001 -0.00002
H31 0.00000 -0.00003 -0.00004
H32 0.00005 0.00049 0.00054
H33 0.00008 0.00011 -0.00005
H34 0.00025 0.00024 0.00016
H35 -0.00013 -0.00012 -0.00016
H36 -0.00015 -0.00021 -0.00026
H37 0.00003 0.00007 0.00000
H38 0.00000 0.00003 0.00003
H39 0.00004 -0.00053 -0.00046
H40 0.00010 -0.00019 -0.00002
H41 -0.00005 0.00000 0.00015
H42 -0.00013 0.00008 -0.00010
Sc1 0.00005 0.00014 0.00021
Sc2 -0.00029 0.00012 -0.00016
Sc3 -0.00018 0.00015 -0.00014
Sc4 0.00008 -0.00001 0.00002
Sc5 -0.00036 0.00016 -0.00003
Sc6 0.00001 0.00023 -0.00006
Sc7 0.00003 0.00012 0.00008
Sc8 0.00013 0.00004 -0.00012
Sc9 0.00021 -0.00013 0.00003
Sc10 -0.00022 0.00004 0.00006
Sb1 -0.00014 -0.00015 0.00003
Sb2 -0.00012 0.00004 -0.00015
Sb3 0.00028 -0.00046 0.00053
Sb4 -0.00015 -0.00010 -0.00003

H11 moved by 0.00010 -0.00226 -0.01483; energy -48076.288682
H1 -0.00031 -0.00012 -0.00007
H2 -0.00016 0.00003 -0.00005
H3 -0.00014 0.00006 -0.00007
H4 -0.00002 0.00002 0.00021
H5 -0.00014 0.00005 0.00009
H6 -0.00124 -0.00165 -0.00180
H7 0.00008 0.00005 -0.00006
H8 0.00022 -0.00035 0.00006
H9 0.00014 -0.00013 -0.00008
H10 0.00055 -0.00043 -0.00014
H11 0.11815 -0.20917 0.30260
H12 0.00025 -0.00011 0.00008
H13 -0.00001 0.00010 -0.00034
H14 0.00029 0.00003 -0.00009
H15 0.00151 0.00161 0.00177
H16 -0.00058 0.00036 -0.00021
H17 -0.00017 -0.00007 -0.00007
H18 -0.11749 0.20902 -0.30138
H19 0.00024 0.00006 0.00002
H20 0.00007 -0.00019 -0.00005
H21 -0.00007 -0.00008 0.00001
H22 -0.00022 0.00006 -0.00015
H23 -0.00014 0.00002 -0.00007
H24 0.00008 -0.00002 -0.00003
H25 -0.00002 0.00001 0.00005
H26 0.00001 -0.00003 -0.00002
H27 0.00027 0.00017 0.00010
H28 -0.00012 -0.00001 0.00002
H29 0.00011 -0.00007 0.00004
H30 0.00021 -0.00004 -0.00010
H31 0.00016 0.00004 -0.00013
H32 -0.00002 0.00034 0.00036
H33 0.00008 0.00011 -0.00009
H34 -0.00015 -0.00022 -0.00033
H35 -0.00013 -0.00009 -0.00018
H36 -0.00010 -0.00028 -0.00003
H37 0.00004 -0.00003 -0.00007
H38 -0.00002 0.00004 -0.00001
H39 0.00011 -0.00044 -0.00043
H40 0.00012 -0.00015 -0.00011
H41 -0.00005 0.00002 0.00000
H42 -0.00021 0.00002 -0.00005
Sc1 0.00012 0.00000 -0.00010
Sc2 -0.00037 0.00005 0.00001
Sc3 -0.00020 0.00028 0.00018
Sc4 0.00019 0.00010 0.00020
Sc5 -0.00036 0.00027 0.00009
Sc6 -0.00018 0.00022 -0.00004
Sc7 0.00015 0.00002 0.00022
Sc8 0.00016 0.00015 0.00023
Sc9 0.00012 -0.00008 0.00012
Sc10 -0.00018 0.00008 0.00032
Sb1 0.00007 -0.00001 -0.00012
Sb2 -0.00014 0.00000 0.00030
Sb3 -0.00038 0.00053 -0.00056
Sb4 -0.00015 -0.00015 -0.00013

H12 moved by 0.01500 0.00001 -0.00039; energy -48076.289867
H1 -0.00042 -0.00005 -0.00006
H2 0.00174 -0.00197 -0.00102
H3 -0.00118 0.00046 -0.00002
H4 0.00001 -0.00003 0.00016
H5 -0.00008 0.00002 0.00012
H6 -0.00132 -0.00192 -0.00168
H7 0.00009 0.00107 -0.00025
H8 0.00006 -0.00011 0.00025
H9 0.00017 -0.00038 -0.00081
H10 0.00129 -0.00118 -0.00015
H11 0.00071 -0.00111 0.00148
H12 -0.10954 -0.00267 0.00287
H13 0.00001 0.00009 -0.00024
H14 0.00452 0.00096 0.00052
H15 0.00162 0.00184 0.00166
H16 -0.00142 0.00070 -0.00059
H17 0.00505 -0.00072 -0.00413
H18 -0.00044 0.00112 -0.00159
H19 -0.00053 0.00029 -0.00006
H20 0.00009 -0.00012 0.00003
H21 -0.00008 -0.00008 0.00000
H22 0.00008 0.00002 0.00000
H23 0.00307 0.00456 0.00065
H24 -0.00025 0.00017 0.00002
H25 -0.00006 -0.00004 0.00004
H26 -0.00016 0.00002 -0.00014
H27 0.00030 0.00009 0.00021
H28 0.00001 0.00021 0.00011
H29 0.00014 0.00002 0.00013
H30 0.00027 0.00031 0.00065
H31 0.00006 0.00003 -0.00007
H32 0.00002 0.00041 0.00045
H33 0.00072 0.00015 0.00014
H34 0.00005 0.00000 -0.00008
H35 0.00009 -0.00160 -0.00011
H36 -0.00012 -0.00025 -0.00015
H37 0.00004 0.00000 -0.00002
H38 0.00276 0.00056 0.00505
H39 0.00007 -0.00049 -0.00045
H40 0.00519 0.00008 0.00094
H41 -0.00006 0.00002 0.00014
H42 -0.00014 0.00009 -0.00008
Sc1 0.04716 0.00019 0.02214
Sc2 -0.00001 -0.00113 0.00100
Sc3 -0.00051 0.00039 0.00016
Sc4 -0.00041 0.00064 -0.00025
Sc5 0.01080 -0.00053 -0.00080
Sc6 0.02871 0.00016 -0.02760
Sc7 0.00067 0.00054 0.00011
Sc8 -0.00011 0.00006 -0.00036
Sc9 0.00209 -0.00020 0.00025
Sc10 -0.00215 0.00037 0.00029
Sb1 -0.00110 -0.00042 0.00021
Sb2 -0.00015 0.00010 0.00009
Sb3 0.00245 -0.00049 0.00110
Sb4 0.00019 -0.00028 -0.00034

H12 moved by -0.01500 -0.00001 0.00039; energy -48076.289864
H1 -0.00021 -0.00015 0.00003
H2 -0.00198 0.00202 0.00098
H3 0.00090 -0.00042 -0.00007
H4 0.00000 -0.00001 0.00020
H5 -0.00021 0.00005 0.00010
H6 -0.00131 -0.00189 -0.00164
H7 0.00005 -0.00101 0.00012
H8 0.00006 -0.00011 0.00025
H9 0.00010 0.00016 0.00074
H10 0.00019 0.00014 0.00033
H11 0.00071 -0.00107 0.00146
H12 0.10892 0.00193 -0.00653
H13 0.00001 0.00008 -0.00024
H14 -0.00389 -0.00083 -0.00075
H15 0.00160 0.00179 0.00166
H16 0.00001 0.00018 0.00028
H17 -0.00537 0.00058 0.00398
H18 -0.00043 0.00110 -0.00158
H19 0.00093 -0.00033 -0.00013
H20 0.00005 -0.00020 0.00003
H21 -0.00010 0.00000 -0.00004
H22 -0.00051 0.00011 -0.00022
H23 -0.00337 -0.00455 -0.00073
H24 0.00040 -0.00019 -0.00007
H25 -0.00006 -0.00002 0.00001
H26 0.00020 -0.00009 0.00013
H27 0.00030 0.00010 0.00019
H28 -0.00025 -0.00024 -0.00004
H29 0.00014 0.00001 0.00013
H30 0.00017 -0.00035 -0.00077
H31 0.00009 -0.00003 -0.00010
H32 0.00001 0.00041 0.00044
H33 -0.00055 0.00008 -0.00031
H34 0.00005 0.00001 -0.00009
H35 -0.00034 0.00141 -0.00025
H36 -0.00012 -0.00025 -0.00014
H37 0.00002 0.00004 -0.00004
H38 -0.00277 -0.00048 -0.00511
H39 0.00007 -0.00049 -0.00045
H40 -0.00496 -0.00045 -0.00112
H41 -0.00004 0.00000 0.00000
H42 -0.00020 0.00001 -0.00007
Sc1 -0.04397 0.00017 -0.02014
Sc2 -0.00061 0.00130 -0.00113
Sc3 0.00014 0.00004 -0.00012
Sc4 0.00072 -0.00057 0.00052
Sc5 -0.01151 0.00117 0.00127
Sc6 -0.03079 0.00050 0.02952
Sc7 -0.00051 -0.00040 0.00019
Sc8 0.00039 0.00014 0.00047
Sc9 -0.00178 0.00001 -0.00006
Sc10 0.00175 -0.00025 0.00012
Sb1 0.00102 0.00032 -0.00041
Sb2 -0.00011 -0.00007 0.00008
Sb3 -0.00255 0.00051 -0.00116
Sb4 -0.00049 0.00003 0.00017

H12 moved by 0.00353 0.01458 -0.00017; energy -48076.290334
H1 -0.00027 0.00114 0.00098
H2 -0.00285 0.00083 -0.00025
H3 -0.00046 0.00321 -0.00299
H4 -0.00001 -0.00001 0.00015
H5 -0.00033 0.00020 0.00000
H6 -0.00133 -0.00192 -0.00166
H7 0.00084 0.00072 0.00019
H8 0.00004 -0.00011 0.00024
H9 -0.00053 0.00012 0.00017
H10 0.00072 -0.00053 -0.00008
H11 0.00073 -0.00109 0.00149
H12 -0.02861 -0.04155 -0.03157
H13 0.00003 0.00007 -0.00024
H14 0.00106 -0.00025 -0.00008
H15 0.00161 0.00182 0.00166
H16 -0.00087 0.00035 -0.00017
H17 0.00300 -0.00100 -0.00251
H18 -0.00046 0.00111 -0.00162
H19 0.00122 0.00513 0.00732
H20 0.00006 -0.00014 0.00029
H21 -0.00006 -0.00006 0.00000
H22 -0.00016 0.00010 -0.00021
H23 0.00430 0.00392 0.00040
H24 0.00030 0.00114 -0.00084
H25 -0.00004 -0.00002 -0.00001
H26 0.00008 0.00024 -0.00066
H27 0.00033 0.00012 0.00025
H28 -0.00003 0.00001 -0.00012
H29 0.00012 0.00002 0.00015
H30 0.00084 0.00016 0.00047
H31 0.00015 0.00017 -0.00004
H32 0.00002 0.00040 0.00047
H33 -0.00008 0.00060 -0.00014
H34 0.00006 0.00001 -0.00009
H35 -0.00092 -0.00013 0.00053
H36 -0.00015 -0.00028 -0.00018
H37 0.00005 -0.00006 0.00001
H38 -0.00036 -0.00049 -0.00057
H39 0.00007 -0.00049 -0.00047
H40 0.00105 -0.00041 -0.00027
H41 -0.00003 0.00007 0.00005
H42 -0.00021 0.00005 -0.00007
Sc1 0.01340 0.00666 0.00928
Sc2 -0.00072 -0.00046 0.00088
Sc3 0.00010 0.00041 -0.00011
Sc4 0.00029 0.00014 0.00094
Sc5 0.00188 0.01530 0.02208
Sc6 0.00674 0.00576 -0.00134
Sc7 0.00043 0.00074 0.00038
Sc8 -0.00022 0.00012 -0.00018
Sc9 0.00043 -0.00370 0.00082
Sc10 -0.00072 0.00136 0.00051
Sb1 -0.00043 0.00259 -0.00368
Sb2 -0.00016 -0.00062 0.00062
Sb3 0.00025 -0.00122 0.00017
Sb4 -0.00017 -0.00030 -0.00042

H12 moved by -0.00353 -0.01458 0.00017; energy -48076.290334
H1 -0.00035 -0.00137 -0.00103
H2 0.00263 -0.00079 0.00021
H3 0.00017 -0.00304 0.00281
H4 0.00003 -0.00004 0.00021
H5 0.00004 -0.00013 0.00022
H6 -0.00130 -0.00189 -0.00166
H7 -0.00064 -0.00066 -0.00024
H8 0.00008 -0.00011 0.00025
H9 0.00081 -0.00035 -0.00024
H10 0.00076 -0.00053 0.00025
H11 0.00069 -0.00108 0.00145
H12 0.02891 0.04175 0.03285
H13 0.00000 0.00009 -0.00024
H14 -0.00045 0.00027 -0.00012
H15 0.00160 0.00182 0.00166
H16 -0.00056 0.00053 -0.00015
H17 -0.00337 0.00084 0.00244
H18 -0.00041 0.00112 -0.00155
H19 -0.00078 -0.00501 -0.00719
H20 0.00009 -0.00018 -0.00023
H21 -0.00013 -0.00002 -0.00003
H22 -0.00026 0.00003 0.00000
H23 -0.00468 -0.00392 -0.00051
H24 -0.00013 -0.00119 0.00084
H25 -0.00008 -0.00004 0.00005
H26 -0.00005 -0.00032 0.00065
H27 0.00028 0.00007 0.00016
H28 -0.00022 -0.00003 0.00020
H29 0.00016 0.00001 0.00011
H30 -0.00042 -0.00021 -0.00060
H31 0.00001 -0.00017 -0.00013
H32 0.00001 0.00042 0.00043
H33 0.00023 -0.00037 0.00000
H34 0.00003 0.00001 -0.00007
H35 0.00062 -0.00009 -0.00085
H36 -0.00010 -0.00021 -0.00011
H37 0.00001 0.00010 -0.00008
H38 0.00037 0.00057 0.00064
H39 0.00007 -0.00049 -0.00043
H40 -0.00081 0.00007 0.00014
H41 -0.00008 -0.00005 0.00010
H42 -0.00013 0.00006 -0.00009
Sc1 -0.01325 -0.00662 -0.00917
Sc2 0.00004 0.00063 -0.00104
Sc3 -0.00048 0.00003 0.00015
Sc4 -0.00003 -0.00005 -0.00073
Sc5 -0.00253 -0.01506 -0.02299
Sc6 -0.00666 -0.00521 0.00100
Sc7 -0.00024 -0.00060 -0.00008
Sc8 0.00050 0.00007 0.00030
Sc9 -0.00011 0.00335 -0.00070
Sc10 0.00030 -0.00125 -0.00013
Sb1 0.00037 -0.00274 0.00363
Sb2 -0.00010 0.00068 -0.00047
Sb3 -0.00034 0.00130 -0.00021
Sb4 -0.00012 0.00005 0.00027

H12 moved by -0.00010 0.00226 0.01483; energy -48076.289862
H1 -0.00023 0.00336 0.00272
H2 -0.00200 0.00085 -0.00136
H3 0.00015 -0.00186 -0.00123
H4 -0.00005 0.00005 0.00013
H5 -0.00034 0.00045 -0.00034
H6 -0.00133 -0.00192 -0.00166
H7 -0.00063 0.00059 -0.00206
H8 0.00004 -0.00009 0.00023
H9 -0.00134 0.00042 0.00072
H10 0.00056 -0.00022 0.00006
H11 0.00071 -0.00108 0.00149
H12 0.00296 -0.04000 -0.10465
H13 0.00003 0.00006 -0.00022
H14 -0.00092 0.00316 -0.00130
H15 0.00162 0.00181 0.00167
H16 -0.00085 0.00003 -0.00001
H17 -0.00476 0.00074 0.00218
H18 -0.00043 0.00110 -0.00160
H19 0.00194 0.00796 0.00586
H20 0.00002 -0.00011 0.00057
H21 -0.00001 -0.00009 0.00000
H22 -0.00038 0.00034 -0.00072
H23 0.00137 0.00170 -0.00133
H24 -0.00002 0.00181 -0.00154
H25 0.00002 0.00005 -0.00004
H26 0.00034 0.00057 -0.00045
H27 0.00029 0.00004 0.00018
H28 -0.00030 -0.00034 -0.00113
H29 0.00012 0.00002 0.00015
H30 0.00147 0.00043 0.00096
H31 0.00017 0.00012 0.00003
H32 0.00002 0.00040 0.00047
H33 -0.00001 0.00079 -0.00133
H34 0.00007 0.00002 -0.00010
H35 0.00057 0.00137 -0.00138
H36 -0.00012 -0.00023 -0.00011
H37 0.00010 -0.00005 0.00006
H38 0.00251 0.00012 0.00180
H39 0.00006 -0.00049 -0.00047
H40 -0.00138 -0.00065 -0.00283
H41 0.00000 0.00015 -0.00003
H42 -0.00027 -0.00003 -0.00006
Sc1 0.02273 0.00447 0.02196
Sc2 -0.00027 -0.00033 0.00275
Sc3 0.00085 0.00041 -0.00062
Sc4 0.00085 -0.00231 0.00386
Sc5 -0.00119 0.02026 0.03746
Sc6 -0.02166 0.00389 0.02925
Sc7 0.00019 0.00008 0.00216
Sc8 -0.00086 0.00043 -0.00047
Sc9 -0.00046 -0.00352 0.00446
Sc10 0.00065 -0.00008 0.00437
Sb1 0.00124 -0.00255 0.00149
Sb2 -0.00056 -0.00093 0.00094
Sb3 -0.00147 -0.00123 -0.00092
Sb4 0.00023 0.00005 -0.00012

H12 moved by 0.00010 -0.00226 -0.01483; energy -48076.289848
H1 -0.00039 -0.00366 -0.00284
H2 0.00169 -0.00076 0.00136
H3 -0.00043 0.00198 0.00116
H4 0.00007 -0.00009 0.00023
H5 0.00006 -0.00039 0.00057
H6 -0.00130 -0.00188 -0.00166
H7 0.00075 -0.00056 0.00197
H8 0.00008 -0.00013 0.00027
H9 0.00165 -0.00065 -0.00079
H10 0.00092 -0.00084 0.00011
H11 0.00072 -0.00109 0.00145
H12 -0.00175 0.04169 0.10700
H13 -0.00001 0.00010 -0.00026
H14 0.00151 -0.00309 0.00111
H15 0.00160 0.00182 0.00165
H16 -0.00060 0.00084 -0.00030
H17 0.00442 -0.00090 -0.00227
H18 -0.00044 0.00112 -0.00156
H19 -0.00148 -0.00775 -0.00582
H20 0.00013 -0.00020 -0.00053
H21 -0.00018 0.00001 -0.00003
H22 -0.00004 -0.00021 0.00052
H23 -0.00157 -0.00156 0.00130
H24 0.00018 -0.00189 0.00154
H25 -0.00014 -0.00011 0.00008
H26 -0.00030 -0.00066 0.00045
H27 0.00031 0.00015 0.00023
H28 0.00005 0.00032 0.00122
H29 0.00016 0.00002 0.00011
H30 -0.00107 -0.00048 -0.00109
H31 -0.00001 -0.00011 -0.00020
H32 0.00001 0.00043 0.00043
H33 0.00017 -0.00058 0.00120
H34 0.00003 -0.00001 -0.00007
H35 -0.00079 -0.00158 0.00102
H36 -0.00012 -0.00026 -0.00018
H37 -0.00004 0.00008 -0.00013
H38 -0.00253 -0.00006 -0.00174
H39 0.00008 -0.00048 -0.00044
H40 0.00158 0.00030 0.00270
H41 -0.00011 -0.00013 0.00018
H42 -0.00007 0.00013 -0.00010
Sc1 -0.02193 -0.00429 -0.02188
Sc2 -0.00040 0.00051 -0.00294
Sc3 -0.00124 0.00003 0.00067
Sc4 -0.00060 0.00241 -0.00366
Sc5 0.00050 -0.02200 -0.04020
Sc6 0.02015 -0.00339 -0.02873
Sc7 -0.00001 0.00006 -0.00189
Sc8 0.00117 -0.00024 0.00059
Sc9 0.00082 0.00337 -0.00433
Sc10 -0.00106 0.00018 -0.00408
Sb1 -0.00129 0.00241 -0.00157
Sb2 0.00030 0.00100 -0.00080
Sb3 0.00135 0.00133 0.00089
Sb4 -0.00052 -0.00030 -0.00003

H13 moved by 0.01500 0.00001 -0.00039; energy -48076.290670
H1 -0.00029 -0.00013 -0.00003
H2 -0.00010 0.00002 -0.00001
H3 -0.00015 0.00006 -0.00005
H4 -0.00002 0.00003 0.00022
H5 -0.00013 0.00004 0.00008
H6 -0.00133 -0.00184 -0.00192
H7 0.00008 0.00002 -0.00005
H8 0.00084 -0.00363 0.01480
H9 0.00017 -0.00011 -0.00004
H10 0.00076 -0.00053 0.00008
H11 0.00078 -0.00110 0.00149
H12 0.00027 -0.00007 0.00011
H13 -0.00226 0.00365 -0.01471
H14 0.00032 0.00003 -0.00009
H15 0.00169 0.00180 0.00180
H16 -0.00073 0.00045 -0.00014
H17 -0.00012 -0.00008 -0.00005
H18 -0.00041 0.00107 -0.00173
H19 0.00021 0.00005 0.00001
H20 0.00013 -0.00016 0.00003
H21 0.00001 0.00001 0.00000
H22 -0.00021 0.00008 -0.00010
H23 -0.00017 0.00003 -0.00004
H24 0.00008 -0.00004 0.00000
H25 -0.00009 -0.00012 -0.00003
H26 0.00001 -0.00005 0.00002
H27 0.00045 0.00012 0.00040
H28 -0.00012 -0.00001 0.00003
H29 0.00059 0.00001 0.00019
H30 0.00019 -0.00002 -0.00007
H31 0.00006 -0.00001 -0.00006
H32 0.00012 0.00058 0.00043
H33 0.00008 0.00012 -0.00008
H34 -0.00004 0.00002 -0.00016
H35 -0.00014 -0.00011 -0.00017
H36 -0.00007 -0.00046 -0.00017
H37 0.00005 0.00002 -0.00005
H38 -0.00002 0.00004 0.00001
H39 0.00014 -0.00043 -0.00042
H40 0.00011 -0.00018 -0.00008
H41 -0.00021 0.00000 0.00008
H42 -0.00004 -0.00002 -0.00011
Sc1 0.00006 0.00007 0.00007
Sc2 -0.00040 0.00009 -0.00008
Sc3 -0.00033 0.00031 0.00014
Sc4 0.00011 0.00006 0.00012
Sc5 -0.00030 0.00020 0.00000
Sc6 -0.00006 0.00021 -0.00009
Sc7 0.00026 0.00004 0.00014
Sc8 0.00029 0.00002 -0.00004
Sc9 0.00021 -0.00011 0.00007
Sc10 -0.00014 0.00008 0.00022
Sb1 -0.00005 -0.00008 -0.00007
Sb2 0.00000 -0.00017 0.00053
Sb3 -0.00004 0.00004 0.00000
Sb4 -0.00005 0.00007 -0.00049

H13 moved by -0.01500 -0.00001 0.00039; energy -48076.290664
H1 -0.00033 -0.00010 -0.00003
H2 -0.00013 0.00003 -0.00001
H3 -0.00013 0.00004 -0.00007
H4 0.00004 -0.00007 0.00014
H5 -0.00016 0.00003 0.00014
H6 -0.00131 -0.00197 -0.00140
H7 0.00007 0.00003 -0.00006
H8 -0.00221 0.00601 -0.02451
H9 0.00010 -0.00012 -0.00003
H10 0.00073 -0.00052 0.00009
H11 0.00064 -0.00108 0.00145
H12 0.00026 -0.00010 0.00008
H13 0.00378 -0.00609 0.02446
H14 0.00030 0.00003 -0.00010
H15 0.00153 0.00184 0.00152
H16 -0.00071 0.00043 -0.00017
H17 -0.00023 -0.00007 -0.00005
H18 -0.00046 0.00116 -0.00144
H19 0.00022 0.00005 0.00000
H20 0.00001 -0.00015 0.00002
H21 -0.00020 -0.00008 -0.00003
H22 -0.00022 0.00005 -0.00011
H23 -0.00013 0.00002 -0.00004
H24 0.00009 -0.00001 -0.00002
H25 -0.00003 0.00007 0.00007
H26 0.00003 -0.00003 -0.00003
H27 0.00014 0.00008 0.00000
H28 -0.00012 -0.00001 0.00004
H29 -0.00031 0.00003 0.00006
H30 0.00024 -0.00002 -0.00006
H31 0.00010 0.00001 -0.00010
H32 -0.00009 0.00023 0.00047
H33 0.00008 0.00010 -0.00006
H34 0.00013 -0.00001 0.00000
H35 -0.00013 -0.00010 -0.00017
H36 -0.00018 -0.00003 -0.00012
H37 0.00002 0.00001 -0.00002
H38 0.00001 0.00003 0.00001
H39 0.00000 -0.00055 -0.00048
H40 0.00011 -0.00016 -0.00005
H41 0.00010 0.00002 0.00007
H42 -0.00030 0.00012 -0.00004
Sc1 0.00010 0.00007 0.00005
Sc2 -0.00025 0.00008 -0.00007
Sc3 -0.00005 0.00013 -0.00009
Sc4 0.00016 0.00003 0.00010
Sc5 -0.00042 0.00023 0.00006
Sc6 -0.00011 0.00025 -0.00001
Sc7 -0.00008 0.00009 0.00016
Sc8 -0.00001 0.00017 0.00015
Sc9 0.00013 -0.00011 0.00009
Sc10 -0.00026 0.00003 0.00015
Sb1 -0.00001 -0.00008 -0.00002
Sb2 -0.00027 0.00022 -0.00038
Sb3 -0.00006 0.00004 -0.00004
Sb4 -0.00024 -0.00032 0.00033

H13 moved by 0.00353 0.01458 -0.00017; energy -48076.290432
H1 -0.00030 -0.00011 0.00002
H2 -0.00012 0.00004 -0.00003
H3 -0.00013 0.00005 -0.00004
H4 -0.00005 0.00013 0.00025
H5 -0.00018 0.00002 0.00015
H6 -0.00126 -0.00194 -0.00196
H7 0.00008 0.00002 -0.00006
H8 -0.00722 0.03467 -0.12317
H9 0.00013 -0.00005 -0.00002
H10 0.00075 -0.00052 0.00008
H11 0.00072 -0.00103 0.00145
H12 0.00027 -0.00009 0.00008
H13 0.00702 -0.03629 0.12333
H14 0.00031 0.00003 -0.00010
H15 0.00165 0.00196 0.00178
H16 -0.00072 0.00045 -0.00015
H17 -0.00017 -0.00007 -0.00008
H18 -0.00048 0.00110 -0.00146
H19 0.00022 0.00005 0.00000
H20 0.00010 -0.00013 0.00010
H21 0.00008 -0.00002 0.00008
H22 -0.00021 0.00013 0.00006
H23 -0.00015 0.00003 -0.00005
H24 0.00008 -0.00002 -0.00001
H25 -0.00005 0.00015 0.00010
H26 0.00006 -0.00004 0.00004
H27 0.00031 0.00002 0.00009
H28 -0.00013 -0.00001 0.00006
H29 0.00026 -0.00002 0.00015
H30 0.00022 0.00001 -0.00003
H31 0.00007 0.00001 -0.00011
H32 0.00015 0.00069 0.00048
H33 0.00008 0.00011 -0.00006
H34 0.00005 0.00010 -0.00013
H35 -0.00013 -0.00010 -0.00017
H36 -0.00031 0.00006 -0.00019
H37 0.00004 0.00001 -0.00001
H38 0.00000 0.00004 0.00000
H39 0.00019 -0.00047 -0.00044
H40 0.00010 -0.00017 -0.00007
H41 -0.00009 0.00014 0.00080
H42 -0.00031 0.00009 0.00003
Sc1 0.00008 0.00009 0.00009
Sc2 -0.00033 0.00020 -0.00014
Sc3 -0.00003 -0.00006 -0.00028
Sc4 0.00014 0.00004 0.00014
Sc5 -0.00040 0.00016 0.00001
Sc6 -0.00009 0.00023 -0.00003
Sc7 0.00009 0.00044 0.00002
Sc8 -0.00005 -0.00028 -0.00023
Sc9 0.00016 -0.00011 0.00010
Sc10 -0.00015 -0.00003 0.00014
Sb1 -0.00002 -0.00006 -0.00004
Sb2 -0.00017 0.00015 -0.00019
Sb3 -0.00006 0.00006 -0.00001
Sb4 -0.00008 0.00012 -0.00041

H13 moved by -0.00353 -0.01458 0.00017; energy -48076.290461
H1 -0.00032 -0.00012 -0.00008
H2 -0.00012 0.00002 0.00001
H3 -0.00015 0.00005 -0.00008
H4 0.00008 -0.00017 0.00011
H5 -0.00011 0.00005 0.00008
H6 -0.00137 -0.00188 -0.00137
H7 0.00007 0.00003 -0.00004
H8 0.00814 -0.02851 0.11770
H9 0.00014 -0.00018 -0.00005
H10 0.00073 -0.00054 0.00009
H11 0.00071 -0.00115 0.00149
H12 0.00026 -0.00008 0.00011
H13 -0.00777 0.03005 -0.11783
H14 0.00031 0.00003 -0.00009
H15 0.00157 0.00169 0.00154
H16 -0.00071 0.00043 -0.00017
H17 -0.00017 -0.00008 -0.00002
H18 -0.00039 0.00113 -0.00171
H19 0.00022 0.00005 0.00001
H20 0.00005 -0.00019 -0.00004
H21 -0.00027 -0.00005 -0.00011
H22 -0.00022 0.00000 -0.00027
H23 -0.00015 0.00002 -0.00003
H24 0.00008 -0.00002 -0.00001
H25 -0.00007 -0.00021 -0.00006
H26 -0.00002 -0.00004 -0.00005
H27 0.00029 0.00017 0.00031
H28 -0.00012 -0.00001 0.00002
H29 0.00002 0.00005 0.00011
H30 0.00021 -0.00006 -0.00010
H31 0.00008 -0.00001 -0.00005
H32 -0.00014 0.00012 0.00042
H33 0.00008 0.00011 -0.00008
H34 0.00004 -0.00009 -0.00004
H35 -0.00013 -0.00011 -0.00017
H36 0.00006 -0.00054 -0.00011
H37 0.00003 0.00002 -0.00006
H38 -0.00001 0.00003 0.00002
H39 -0.00004 -0.00051 -0.00047
H40 0.00011 -0.00017 -0.00006
H41 -0.00002 -0.00011 -0.00065
H42 -0.00004 0.00002 -0.00018
Sc1 0.00008 0.00005 0.00003
Sc2 -0.00032 -0.00003 0.00000
Sc3 -0.00035 0.00049 0.00032
Sc4 0.00013 0.00005 0.00008
Sc5 -0.00033 0.00027 0.00006
Sc6 -0.00008 0.00022 -0.00007
Sc7 0.00009 -0.00030 0.00029
Sc8 0.00034 0.00047 0.00035
Sc9 0.00017 -0.00010 0.00005
Sc10 -0.00025 0.00015 0.00024
Sb1 -0.00004 -0.00009 -0.00004
Sb2 -0.00009 -0.00010 0.00034
Sb3 -0.00004 0.00002 -0.00003
Sb4 -0.00021 -0.00037 0.00025

H13 moved by -0.00010 0.00226 0.01483; energy -48076.287209
H1 -0.00032 -0.00014 -0.00006
H2 -0.00014 0.00003 0.00000
H3 -0.00013 0.00005 -0.00004
H4 0.00005 0.00006 0.00021
H5 -0.00018 0.00004 0.00013
H6 -0.00149 -0.00208 -0.00144
H7 0.00008 0.00002 -0.00004
H8 0.03304 -0.12855 0.49161
H9 0.00011 -0.00014 -0.00003
H10 0.00073 -0.00052 0.00007
H11 0.00066 -0.00107 0.00157
H12 0.00026 -0.00008 0.00012
H13 -0.03300 0.12875 -0.49465
H14 0.00031 0.00003 -0.00007
H15 0.00156 0.00175 0.00171
H16 -0.00070 0.00045 -0.00015
H17 -0.00018 -0.00007 -0.00005
H18 -0.00066 0.00135 -0.00130
H19 0.00022 0.00005 0.00003
H20 0.00007 -0.00019 -0.00022
H21 -0.00012 -0.00016 -0.00004
H22 -0.00020 0.00011 -0.00001
H23 -0.00014 0.00003 -0.00003
H24 0.00008 -0.00003 -0.00001
H25 -0.00006 0.00003 0.00003
H26 0.00005 -0.00003 0.00002
H27 0.00062 -0.00019 0.00048
H28 -0.00014 -0.00001 0.00005
H29 0.00006 0.00002 0.00008
H30 0.00024 -0.00005 -0.00005
H31 0.00008 0.00001 -0.00009
H32 -0.00004 0.00037 0.00056
H33 0.00008 0.00010 -0.00006
H34 -0.00002 0.00000 0.00004
H35 -0.00013 -0.00011 -0.00016
H36 -0.00006 -0.00033 -0.00005
H37 0.00004 0.00002 -0.00002
H38 -0.00001 0.00004 0.00002
H39 0.00033 -0.00011 -0.00045
H40 0.00011 -0.00015 -0.00005
H41 -0.00003 0.00030 0.00064
H42 -0.00019 0.00004 -0.00007
Sc1 0.00010 0.00001 -0.00002
Sc2 -0.00035 0.00009 -0.00006
Sc3 0.00011 0.00020 0.00064
Sc4 0.00017 0.00009 0.00009
Sc5 -0.00036 0.00022 -0.00009
Sc6 -0.00012 0.00018 -0.00015
Sc7 0.00011 0.00021 -0.00002
Sc8 -0.00013 0.00009 0.00071
Sc9 0.00012 -0.00008 0.00005
Sc10 -0.00020 -0.00003 0.00009
Sb1 -0.00003 -0.00006 -0.00003
Sb2 0.00001 -0.00025 0.00049
Sb3 -0.00003 0.00008 -0.00027
Sb4 -0.00025 -0.00041 0.00027

H13 moved by 0.00010 -0.00226 -0.01483; energy -48076.287390
H1 -0.00030 -0.00009 0.00000
H2 -0.00010 0.00003 -0.00002
H3 -0.00016 0.00005 -0.00007
H4 -0.00003 -0.00011 0.00015
H5 -0.00011 0.00003 0.00009
H6 -0.00113 -0.00172 -0.00188
H7 0.00007 0.00003 -0.00006
H8 -0.02901 0.11072 -0.45298
H9 0.00016 -0.00009 -0.00005
H10 0.00076 -0.00053 0.00010
H11 0.00076 -0.00111 0.00137
H12 0.00026 -0.00009 0.00008
H13 0.02911 -0.11099 0.45610
H14 0.00031 0.00003 -0.00013
H15 0.00166 0.00189 0.00160
H16 -0.00073 0.00043 -0.00016
H17 -0.00017 -0.00008 -0.00005
H18 -0.00020 0.00086 -0.00188
H19 0.00021 0.00006 -0.00003
H20 0.00007 -0.00013 0.00028
H21 -0.00007 0.00008 0.00000
H22 -0.00023 0.00002 -0.00020
H23 -0.00016 0.00003 -0.00005
H24 0.00008 -0.00002 -0.00001
H25 -0.00006 -0.00009 0.00002
H26 -0.00001 -0.00004 -0.00003
H27 -0.00003 0.00039 -0.00008
H28 -0.00011 -0.00001 0.00003
H29 0.00022 0.00001 0.00018
H30 0.00019 0.00000 -0.00007
H31 0.00007 0.00000 -0.00007
H32 0.00007 0.00045 0.00033
H33 0.00008 0.00012 -0.00008
H34 0.00011 0.00001 -0.00021
H35 -0.00013 -0.00010 -0.00018
H36 -0.00018 -0.00016 -0.00025
H37 0.00003 0.00001 -0.00005
H38 -0.00001 0.00003 0.00000
H39 -0.00019 -0.00087 -0.00045
H40 0.00011 -0.00019 -0.00008
H41 -0.00007 -0.00027 -0.00049
H42 -0.00015 0.00006 -0.00008
Sc1 0.00006 0.00012 0.00014
Sc2 -0.00031 0.00008 -0.00009
Sc3 -0.00049 0.00023 -0.00059
Sc4 0.00010 0.00000 0.00013
Sc5 -0.00037 0.00021 0.00015
Sc6 -0.00005 0.00027 0.00005
Sc7 0.00007 -0.00008 0.00032
Sc8 0.00042 0.00010 -0.00059
Sc9 0.00021 -0.00014 0.00010
Sc10 -0.00020 0.00015 0.00029
Sb1 -0.00004 -0.00009 -0.00006
Sb2 -0.00028 0.00030 -0.00035
Sb3 -0.00008 0.00000 0.00023
Sb4 -0.00004 0.00016 -0.00043

H14 moved by 0.01500 0.00001 -0.00039; energy -48076.290264
H1 -0.00028 -0.00016 -0.00005
H2 -0.00075 0.00167 0.00090
H3 0.00060 -0.00002 -0.00009
H4 0.00000 -0.00001 0.00017
H5 -0.00020 0.00001 0.00014
H6 -0.00129 -0.00188 -0.00161
H7 0.00380 -0.00101 0.00506
H8 0.00005 -0.00011 0.00025
H9 0.00011 -0.00018 0.00002
H10 0.00240 -0.00183 0.00166
H11 0.00073 -0.00104 0.00149
H12 0.00443 -0.00032 -0.00104
H13 0.00002 0.00008 -0.00024
H14 -0.05653 -0.00457 -0.00006
H15 0.00157 0.00177 0.00166
H16 -0.00019 0.00003 -0.00174
H17 -0.00004 0.00029 0.00066
H18 -0.00043 0.00108 -0.00158
H19 0.00352 0.00022 -0.00019
H20 0.00008 -0.00020 0.00004
H21 -0.00008 -0.00004 -0.00002
H22 -0.00023 0.00009 -0.00028
H23 0.00002 -0.00039 -0.00070
H24 0.00033 -0.00058 0.00017
H25 -0.00006 -0.00003 0.00002
H26 0.00005 -0.00007 0.00005
H27 0.00030 0.00010 0.00016
H28 -0.00036 -0.00004 -0.00001
H29 0.00013 0.00002 0.00013
H30 0.00024 -0.00010 -0.00022
H31 0.00049 -0.00062 -0.00104
H32 -0.00001 0.00042 0.00043
H33 -0.00033 0.00068 -0.00053
H34 0.00005 0.00001 -0.00008
H35 0.00619 0.00302 -0.00565
H36 -0.00010 -0.00021 -0.00012
H37 0.00024 0.00070 -0.00086
H38 0.00004 -0.00025 -0.00042
H39 0.00010 -0.00049 -0.00042
H40 -0.00064 -0.00067 -0.00084
H41 -0.00005 0.00001 0.00002
H42 -0.00017 0.00005 -0.00007
Sc1 0.01549 0.00739 0.00650
Sc2 0.00003 0.00012 -0.00214
Sc3 -0.00005 0.00023 0.00005
Sc4 0.01102 0.00071 -0.00057
Sc5 -0.00090 0.00077 0.00034
Sc6 0.01004 -0.00382 -0.00041
Sc7 0.00006 -0.00002 0.00086
Sc8 0.00001 0.00008 0.00013
Sc9 -0.00168 -0.00028 -0.00005
Sc10 0.00063 -0.00021 0.00081
Sb1 0.00293 -0.00204 0.00025
Sb2 -0.00003 0.00010 0.00016
Sb3 -0.00108 0.00161 -0.00111
Sb4 -0.00022 -0.00005 -0.00009

H14 moved by -0.01500 -0.00001 0.00039; energy -48076.290256
H1 -0.00034 -0.00007 -0.00002
H2 0.00054 -0.00170 -0.00094
H3 -0.00088 0.00012 -0.00004
H4 0.00002 -0.00003 0.00018
H5 -0.00009 0.00006 0.00009
H6 -0.00134 -0.00192 -0.00171
H7 -0.00364 0.00105 -0.00521
H8 0.00007 -0.00011 0.00025
H9 0.00016 -0.00004 -0.00009
H10 -0.00087 0.00074 -0.00146
H11 0.00069 -0.00113 0.00145
H12 -0.00389 0.00016 0.00122
H13 0.00001 0.00008 -0.00024
H14 0.05699 0.00644 0.00049
H15 0.00164 0.00186 0.00166
H16 -0.00124 0.00085 0.00141
H17 -0.00030 -0.00044 -0.00077
H18 -0.00044 0.00115 -0.00159
H19 -0.00309 -0.00009 0.00019
H20 0.00007 -0.00011 0.00002
H21 -0.00010 -0.00004 -0.00002
H22 -0.00019 0.00005 0.00007
H23 -0.00034 0.00044 0.00062
H24 -0.00017 0.00053 -0.00019
H25 -0.00005 -0.00003 0.00002
H26 -0.00002 0.00000 -0.00007
H27 0.00030 0.00009 0.00025
H28 0.00011 0.00003 0.00011
H29 0.00015 0.00001 0.00013
H30 0.00019 0.00006 0.00010
H31 -0.00034 0.00063 0.00088
H32 0.00004 0.00041 0.00047
H33 0.00048 -0.00046 0.00038
H34 0.00004 0.00001 -0.00009
H35 -0.00644 -0.00322 0.00524
H36 -0.00014 -0.00028 -0.00017
H37 -0.00017 -0.00067 0.00081
H38 -0.00006 0.00031 0.00044
H39 0.00004 -0.00048 -0.00048
H40 0.00086 0.00055 0.00089
H41 -0.00006 0.00001 0.00013
H42 -0.00017 0.00005 -0.00008
Sc1 -0.01652 -0.00821 -0.00684
Sc2 -0.00070 0.00005 0.00200
Sc3 -0.00033 0.00021 0.00000
Sc4 -0.01077 -0.00062 0.00082
Sc5 0.00017 -0.00034 -0.00028
Sc6 -0.00892 0.00334 0.00004
Sc7 0.00013 0.00015 -0.00055
Sc8 0.00027 0.00011 -0.00002
Sc9 0.00205 0.00006 0.00021
Sc10 -0.00104 0.00029 -0.00049
Sb1 -0.00297 0.00186 -0.00034
Sb2 -0.00024 -0.00005 -0.00001
Sb3 0.00095 -0.00152 0.00106
Sb4 -0.00007 -0.00021 -0.00007

H14 moved by 0.00353 0.01458 -0.00017; energy -48076.290287
H1 -0.00029 0.00027 0.00006
H2 -0.00030 0.00467 0.00055
H3 0.00000 -0.00021 -0.00040
H4 0.00000 0.00000 0.00016
H5 -0.00018 0.00025 -0.00023
H6 -0.00133 -0.00191 -0.00169
H7 -0.00136 0.00029 -0.00169
H8 0.00006 -0.00011 0.00025
H9 0.00027 0.00001 0.00047
H10 0.00087 -0.00091 0.00031
H11 0.00071 -0.00108 0.00147
H12 0.00215 -0.00059 0.00297
H13 0.00001 0.00008 -0.00024
H14 -0.01795 -0.05047 -0.00142
H15 0.00162 0.00185 0.00167
H16 -0.00038 0.00094 -0.00003
H17 -0.00008 0.00041 0.00057
H18 -0.00043 0.00112 -0.00157
H19 0.00058 -0.00102 -0.00007
H20 0.00006 -0.00013 0.00006
H21 -0.00007 -0.00007 -0.00002
H22 -0.00023 0.00070 -0.00012
H23 -0.00035 0.00121 0.00066
H24 -0.00059 0.00041 -0.00075
H25 -0.00005 -0.00001 0.00000
H26 0.00002 0.00022 -0.00020
H27 0.00029 0.00009 0.00014
H28 -0.00023 -0.00078 -0.00159
H29 0.00014 0.00002 0.00013
H30 0.00021 0.00000 0.00048
H31 0.00013 -0.00028 -0.00035
H32 0.00001 0.00041 0.00044
H33 0.00115 0.00089 -0.00096
H34 0.00005 0.00000 -0.00008
H35 0.00471 0.00182 -0.00444
H36 -0.00010 -0.00021 -0.00010
H37 0.00018 0.00035 -0.00047
H38 0.00000 -0.00014 0.00043
H39 0.00008 -0.00049 -0.00043
H40 -0.00007 0.00471 0.00649
H41 -0.00005 0.00011 0.00005
H42 -0.00019 0.00002 -0.00008
Sc1 0.00800 0.01778 0.00620
Sc2 0.00007 0.00049 0.00113
Sc3 -0.00015 0.00015 -0.00006
Sc4 0.00293 0.00392 -0.00598
Sc5 0.00028 -0.00148 -0.00143
Sc6 0.00118 0.01100 0.00048
Sc7 -0.00020 0.00014 0.00129
Sc8 0.00011 0.00001 -0.00007
Sc9 0.00017 -0.00054 -0.00143
Sc10 -0.00101 -0.00217 -0.00138
Sb1 -0.00081 0.00328 0.00047
Sb2 -0.00016 0.00002 0.00008
Sb3 0.00062 0.00516 0.00030
Sb4 -0.00009 -0.00024 -0.00008

H14 moved by -0.00353 -0.01458 0.00017; energy -48076.290284
H1 -0.00033 -0.00050 -0.00013
H2 0.00006 -0.00458 -0.00057
H3 -0.00027 0.00031 0.00029
H4 0.00002 -0.00005 0.00020
H5 -0.00012 -0.00018 0.00045
H6 -0.00130 -0.00189 -0.00163
H7 0.00162 -0.00028 0.00170
H8 0.00006 -0.00011 0.00025
H9 0.00000 -0.00024 -0.00054
H10 0.00057 -0.00013 -0.00015
H11 0.00071 -0.00109 0.00147
H12 -0.00170 0.00042 -0.00281
H13 0.00001 0.00008 -0.00024
H14 0.01948 0.05035 0.00257
H15 0.00160 0.00179 0.00165
H16 -0.00104 -0.00005 -0.00026
H17 -0.00027 -0.00056 -0.00067
H18 -0.00044 0.00111 -0.00160
H19 -0.00019 0.00112 0.00008
H20 0.00008 -0.00019 -0.00001
H21 -0.00012 -0.00001 -0.00001
H22 -0.00020 -0.00056 -0.00009
H23 0.00004 -0.00116 -0.00074
H24 0.00073 -0.00047 0.00074
H25 -0.00007 -0.00005 0.00004
H26 0.00001 -0.00030 0.00019
H27 0.00031 0.00010 0.00027
H28 -0.00002 0.00075 0.00164
H29 0.00014 0.00001 0.00014
H30 0.00022 -0.00005 -0.00061
H31 0.00004 0.00027 0.00017
H32 0.00002 0.00041 0.00046
H33 -0.00096 -0.00068 0.00081
H34 0.00005 0.00001 -0.00009
H35 -0.00507 -0.00210 0.00413
H36 -0.00015 -0.00028 -0.00019
H37 -0.00011 -0.00030 0.00040
H38 -0.00001 0.00020 -0.00041
H39 0.00006 -0.00049 -0.00047
H40 0.00029 -0.00497 -0.00662
H41 -0.00006 -0.00008 0.00010
H42 -0.00015 0.00008 -0.00008
Sc1 -0.00897 -0.01851 -0.00655
Sc2 -0.00070 -0.00032 -0.00131
Sc3 -0.00023 0.00029 0.00011
Sc4 -0.00262 -0.00272 0.00530
Sc5 -0.00101 0.00193 0.00152
Sc6 -0.00106 -0.01067 -0.00065
Sc7 0.00037 -0.00001 -0.00098
Sc8 0.00017 0.00018 0.00019
Sc9 0.00018 0.00036 0.00158
Sc10 0.00061 0.00227 0.00174
Sb1 0.00072 -0.00342 -0.00055
Sb2 -0.00010 0.00003 0.00008
Sb3 -0.00071 -0.00508 -0.00032
Sb4 -0.00021 -0.00002 -0.00008

H14 moved by -0.00010 0.00226 0.01483; energy -48076.290354
H1 -0.00027 -0.00011 0.00002
H2 0.00025 -0.00171 -0.00006
H3 0.00001 0.00001 -0.00017
H4 0.00000 -0.00001 0.00018
H5 -0.00016 0.00004 0.00012
H6 -0.00129 -0.00185 -0.00154
H7 0.00274 -0.00130 0.00184
H8 0.00006 -0.00010 0.00023
H9 0.00030 -0.00003 0.00006
H10 0.00328 -0.00190 0.00173
H11 0.00070 -0.00099 0.00145
H12 0.00098 -0.00030 -0.00058
H13 0.00002 0.00008 -0.00021
H14 -0.00146 -0.00979 -0.04324
H15 0.00158 0.00172 0.00161
H16 -0.00087 0.00008 -0.00123
H17 -0.00013 -0.00014 0.00031
H18 -0.00044 0.00102 -0.00149
H19 0.00026 -0.00010 -0.00086
H20 0.00008 -0.00016 0.00019
H21 -0.00008 -0.00004 -0.00001
H22 -0.00024 0.00039 0.00005
H23 -0.00038 0.00008 -0.00035
H24 0.00019 -0.00021 0.00005
H25 -0.00006 -0.00002 0.00003
H26 0.00002 -0.00003 -0.00002
H27 0.00031 0.00012 0.00033
H28 -0.00017 0.00027 -0.00008
H29 0.00014 0.00001 0.00016
H30 0.00011 0.00003 0.00011
H31 -0.00085 0.00093 0.00118
H32 0.00003 0.00039 0.00048
H33 0.00003 0.00023 -0.00034
H34 0.00005 0.00002 -0.00010
H35 -0.00341 -0.00185 0.00068
H36 -0.00015 -0.00033 -0.00022
H37 -0.00051 -0.00108 0.00136
H38 -0.00011 0.00001 0.00017
H39 0.00006 -0.00049 -0.00050
H40 -0.00001 0.00848 0.00579
H41 -0.00004 0.00002 0.00017
H42 -0.00017 0.00005 -0.00006
Sc1 0.00352 0.00709 0.01105
Sc2 -0.00020 0.00011 -0.00053
Sc3 -0.00027 0.00029 -0.00022
Sc4 0.00037 -0.00396 0.01099
Sc5 -0.00072 0.00046 0.00043
Sc6 -0.00317 0.00562 0.01253
Sc7 0.00012 0.00009 0.00013
Sc8 0.00021 0.00009 -0.00021
Sc9 -0.00036 -0.00004 0.00188
Sc10 0.00008 -0.00130 -0.00083
Sb1 0.00060 0.00097 -0.00146
Sb2 -0.00018 0.00006 0.00013
Sb3 -0.00027 -0.00079 -0.00132
Sb4 -0.00009 -0.00014 0.00008

H14 moved by 0.00010 -0.00226 -0.01483; energy -48076.290357
H1 -0.00035 -0.00012 -0.00008
H2 -0.00049 0.00179 0.00004
H3 -0.00029 0.00009 0.00006
H4 0.00002 -0.00003 0.00018
H5 -0.00013 0.00003 0.00010
H6 -0.00134 -0.00195 -0.00178
H7 -0.00261 0.00137 -0.00194
H8 0.00006 -0.00012 0.00027
H9 -0.00003 -0.00019 -0.00013
H10 -0.00167 0.00078 -0.00153
H11 0.00072 -0.00119 0.00149
H12 -0.00045 0.00012 0.00079
H13 0.00001 0.00009 -0.00027
H14 0.00217 0.00976 0.04282
H15 0.00164 0.00191 0.00170
H16 -0.00062 0.00082 0.00088
H17 -0.00021 0.00000 -0.00040
H18 -0.00043 0.00120 -0.00168
H19 0.00018 0.00021 0.00087
H20 0.00006 -0.00015 -0.00013
H21 -0.00011 -0.00003 -0.00003
H22 -0.00019 -0.00026 -0.00026
H23 0.00009 -0.00003 0.00028
H24 -0.00003 0.00017 -0.00008
H25 -0.00006 -0.00004 0.00001
H26 0.00001 -0.00005 0.00001
H27 0.00029 0.00007 0.00008
H28 -0.00008 -0.00029 0.00016
H29 0.00014 0.00002 0.00010
H30 0.00032 -0.00008 -0.00023
H31 0.00097 -0.00092 -0.00130
H32 0.00000 0.00043 0.00042
H33 0.00013 -0.00001 0.00020
H34 0.00005 0.00000 -0.00007
H35 0.00314 0.00166 -0.00099
H36 -0.00009 -0.00016 -0.00007
H37 0.00055 0.00109 -0.00138
H38 0.00009 0.00006 -0.00014
H39 0.00009 -0.00049 -0.00040
H40 0.00023 -0.00896 -0.00596
H41 -0.00007 0.00000 -0.00003
H42 -0.00017 0.00006 -0.00010
Sc1 -0.00350 -0.00703 -0.01086
Sc2 -0.00047 0.00007 0.00036
Sc3 -0.00011 0.00015 0.00026
Sc4 -0.00010 0.00435 -0.01084
Sc5 0.00000 -0.00005 -0.00037
Sc6 0.00306 -0.00517 -0.01251
Sc7 0.00005 0.00004 0.00016
Sc8 0.00007 0.00010 0.00032
Sc9 0.00071 -0.00016 -0.00174
Sc10 -0.00049 0.00139 0.00118
Sb1 -0.00066 -0.00112 0.00138
Sb2 -0.00008 -0.00002 0.00003
Sb3 0.00017 0.00089 0.00128
Sb4 -0.00020 -0.00011 -0.00024

H15 moved by 0.01500 0.00001 -0.00039; energy -48076.289812
H1 -0.00030 -0.00012 0.00000
H2 -0.00005 0.00001 0.00003
H3 -0.00015 0.00006 -0.00001
H4 -0.00015 -0.00004 0.00030
H5 -0.00015 0.00002 0.00013
H6 0.12164 0.16134 0.13625
H7 0.00008 0.00006 -0.00005
H8 0.00007 -0.00010 0.00027
H9 0.00014 -0.00010 -0.00001
H10 0.00063 -0.00052 -0.00008
H11 0.00079 -0.00104 0.00157
H12 0.00027 -0.00008 0.00011
H13 0.00009 0.00010 -0.00030
H14 0.00027 0.00005 -0.00013
H15 -0.12250 -0.16182 -0.13706
H16 -0.00062 0.00047 -0.00041
H17 -0.00016 -0.00008 -0.00002
H18 -0.00041 0.00115 -0.00167
H19 0.00024 0.00008 -0.00003
H20 0.00013 -0.00015 0.00008
H21 -0.00009 -0.00003 0.00004
H22 -0.00021 0.00006 -0.00007
H23 -0.00018 0.00001 0.00001
H24 0.00008 -0.00004 0.00001
H25 -0.00010 -0.00006 0.00007
H26 0.00002 -0.00006 0.00002
H27 0.00037 -0.00010 0.00002
H28 -0.00013 0.00000 0.00009
H29 0.00012 -0.00009 0.00019
H30 0.00022 0.00000 -0.00001
H31 0.00005 0.00002 -0.00013
H32 -0.00015 0.00046 0.00043
H33 0.00008 0.00011 -0.00002
H34 0.00022 -0.00009 0.00006
H35 -0.00013 -0.00008 -0.00016
H36 0.00028 -0.00008 0.00005
H37 0.00002 0.00003 -0.00001
H38 -0.00001 0.00003 0.00003
H39 0.00043 -0.00071 -0.00045
H40 0.00011 -0.00019 -0.00005
H41 -0.00008 -0.00001 0.00012
H42 -0.00012 0.00009 -0.00016
Sc1 0.00003 0.00014 0.00002
Sc2 -0.00033 0.00008 -0.00020
Sc3 -0.00021 0.00020 0.00000
Sc4 0.00004 -0.00001 0.00010
Sc5 -0.00038 0.00020 -0.00002
Sc6 -0.00002 0.00033 0.00007
Sc7 0.00008 0.00006 0.00005
Sc8 0.00014 0.00008 -0.00030
Sc9 0.00036 -0.00012 0.00013
Sc10 -0.00020 0.00011 0.00003
Sb1 -0.00004 -0.00007 -0.00003
Sb2 -0.00013 0.00004 0.00010
Sb3 0.00018 0.00048 0.00094
Sb4 -0.00016 -0.00010 -0.00002

H15 moved by -0.01500 -0.00001 0.00039; energy -48076.289798
H1 -0.00032 -0.00011 -0.00006
H2 -0.00018 0.00005 -0.00005
H3 -0.00013 0.00004 -0.00010
H4 0.00017 0.00000 0.00005
H5 -0.00014 0.00005 0.00009
H6 -0.11786 -0.17012 -0.14408
H7 0.00007 -0.00001 -0.00005
H8 0.00005 -0.00012 0.00023
H9 0.00013 -0.00012 -0.00007
H10 0.00085 -0.00053 0.00025
H11 0.00063 -0.00114 0.00137
H12 0.00026 -0.00009 0.00009
H13 -0.00006 0.00006 -0.00018
H14 0.00035 0.00001 -0.00006
H15 0.11928 0.17042 0.14485
H16 -0.00081 0.00041 0.00009
H17 -0.00019 -0.00007 -0.00008
H18 -0.00046 0.00108 -0.00150
H19 0.00020 0.00002 0.00004
H20 0.00002 -0.00016 -0.00003
H21 -0.00010 -0.00005 -0.00006
H22 -0.00021 0.00007 -0.00014
H23 -0.00012 0.00004 -0.00008
H24 0.00008 -0.00001 -0.00003
H25 -0.00002 0.00000 -0.00002
H26 0.00002 -0.00002 -0.00003
H27 0.00024 0.00028 0.00038
H28 -0.00012 -0.00002 -0.00001
H29 0.00016 0.00012 0.00008
H30 0.00021 -0.00005 -0.00011
H31 0.00011 -0.00002 -0.00004
H32 0.00018 0.00036 0.00047
H33 0.00008 0.00011 -0.00012
H34 -0.00012 0.00010 -0.00022
H35 -0.00013 -0.00013 -0.00018
H36 -0.00051 -0.00041 -0.00034
H37 0.00005 0.00000 -0.00005
H38 -0.00001 0.00004 -0.00001
H39 -0.00029 -0.00026 -0.00045
H40 0.00011 -0.00015 -0.00008
H41 -0.00003 0.00003 0.00003
H42 -0.00022 0.00002 0.00000
Sc1 0.00013 -0.00001 0.00010
Sc2 -0.00033 0.00009 0.00005
Sc3 -0.00017 0.00023 0.00005
Sc4 0.00023 0.00010 0.00011
Sc5 -0.00035 0.00023 0.00008
Sc6 -0.00015 0.00013 -0.00017
Sc7 0.00010 0.00008 0.00025
Sc8 0.00015 0.00011 0.00040
Sc9 -0.00002 -0.00009 0.00002
Sc10 -0.00020 0.00001 0.00035
Sb1 -0.00002 -0.00008 -0.00005
Sb2 -0.00014 0.00000 0.00006
Sb3 -0.00028 -0.00039 -0.00097
Sb4 -0.00013 -0.00015 -0.00013

H15 moved by 0.00353 0.01458 -0.00017; energy -48076.288454
H1 -0.00030 -0.00011 0.00003
H2 -0.00004 0.00000 0.00007
H3 -0.00016 0.00007 -0.00001
H4 -0.00002 -0.00013 0.00013
H5 -0.00015 0.00002 0.00014
H6 0.18539 0.26252 0.21510
H7 0.00007 0.00006 -0.00005
H8 0.00011 -0.00018 0.00030
H9 0.00014 -0.00009 0.00002
H10 0.00061 -0.00043 -0.00037
H11 0.00091 -0.00105 0.00171
H12 0.00029 -0.00009 0.00010
H13 0.00001 0.00022 -0.00034
H14 0.00025 0.00007 -0.00021
H15 -0.18567 -0.26390 -0.21608
H16 -0.00053 0.00043 -0.00067
H17 -0.00016 -0.00009 -0.00001
H18 -0.00059 0.00115 -0.00182
H19 0.00026 0.00009 -0.00008
H20 0.00010 -0.00013 0.00014
H21 -0.00017 0.00000 0.00038
H22 -0.00021 0.00006 -0.00005
H23 -0.00019 0.00002 0.00005
H24 0.00009 -0.00003 0.00002
H25 -0.00013 -0.00006 -0.00001
H26 0.00002 -0.00007 0.00003
H27 0.00023 0.00012 0.00023
H28 -0.00013 0.00000 0.00010
H29 0.00003 0.00032 0.00002
H30 0.00022 0.00001 0.00000
H31 0.00017 -0.00008 0.00003
H32 -0.00011 0.00073 0.00062
H33 0.00007 0.00010 -0.00001
H34 0.00008 -0.00017 -0.00002
H35 -0.00013 -0.00005 -0.00017
H36 0.00017 -0.00024 -0.00016
H37 0.00000 0.00005 -0.00009
H38 -0.00001 0.00002 0.00004
H39 0.00001 -0.00055 -0.00045
H40 0.00010 -0.00022 -0.00006
H41 -0.00007 -0.00002 0.00015
H42 -0.00011 0.00006 -0.00010
Sc1 0.00005 0.00024 0.00021
Sc2 -0.00032 0.00010 -0.00024
Sc3 -0.00023 0.00017 -0.00016
Sc4 0.00003 -0.00013 0.00011
Sc5 -0.00037 0.00020 -0.00007
Sc6 -0.00001 0.00046 0.00025
Sc7 0.00007 0.00008 0.00003
Sc8 0.00014 0.00006 -0.00035
Sc9 0.00036 -0.00025 0.00008
Sc10 -0.00021 0.00013 -0.00004
Sb1 -0.00017 -0.00003 0.00013
Sb2 -0.00010 0.00005 0.00009
Sb3 0.00049 0.00054 0.00125
Sb4 -0.00019 -0.00007 0.00000

H15 moved by -0.00353 -0.01458 0.00017; energy -48076.288332
H1 -0.00032 -0.00012 -0.00009
H2 -0.00019 0.00005 -0.00009
H3 -0.00013 0.00004 -0.00011
H4 0.00004 0.00009 0.00022
H5 -0.00014 0.00005 0.00008
H6 -0.20199 -0.27525 -0.23958
H7 0.00008 -0.00001 -0.00005
H8 0.00001 -0.00004 0.00020
H9 0.00013 -0.00014 -0.00010
H10 0.00087 -0.00062 0.00054
H11 0.00052 -0.00112 0.00124
H12 0.00024 -0.00008 0.00010
H13 0.00002 -0.00006 -0.00013
H14 0.00037 -0.00001 0.00001
H15 0.20285 0.27642 0.24054
H16 -0.00091 0.00045 0.00034
H17 -0.00019 -0.00006 -0.00009
H18 -0.00028 0.00109 -0.00136
H19 0.00018 0.00001 0.00009
H20 0.00004 -0.00019 -0.00008
H21 -0.00002 -0.00008 -0.00041
H22 -0.00022 0.00007 -0.00016
H23 -0.00011 0.00003 -0.00012
H24 0.00007 -0.00001 -0.00004
H25 0.00001 0.00001 0.00006
H26 0.00001 -0.00001 -0.00004
H27 0.00037 0.00007 0.00018
H28 -0.00012 -0.00002 -0.00002
H29 0.00025 -0.00030 0.00024
H30 0.00021 -0.00005 -0.00013
H31 -0.00002 0.00008 -0.00019
H32 0.00013 0.00010 0.00028
H33 0.00009 0.00012 -0.00013
H34 0.00001 0.00018 -0.00015
H35 -0.00013 -0.00016 -0.00017
H36 -0.00041 -0.00025 -0.00013
H37 0.00007 -0.00002 0.00002
H38 -0.00001 0.00004 -0.00002
H39 0.00013 -0.00043 -0.00045
H40 0.00012 -0.00012 -0.00008
H41 -0.00004 0.00004 0.00000
H42 -0.00023 0.00005 -0.00005
Sc1 0.00011 -0.00010 -0.00009
Sc2 -0.00033 0.00007 0.00008
Sc3 -0.00015 0.00026 0.00020
Sc4 0.00024 0.00022 0.00010
Sc5 -0.00036 0.00023 0.00014
Sc6 -0.00016 -0.00001 -0.00035
Sc7 0.00010 0.00005 0.00027
Sc8 0.00014 0.00013 0.00045
Sc9 -0.00002 0.00004 0.00008
Sc10 -0.00019 0.00000 0.00041
Sb1 0.00011 -0.00012 -0.00021
Sb2 -0.00016 0.00000 0.00006
Sb3 -0.00058 -0.00044 -0.00126
Sb4 -0.00011 -0.00018 -0.00015

H15 moved by -0.00010 0.00226 0.01483; energy -48076.288970
H1 -0.00032 -0.00012 0.00002
H2 -0.00005 -0.00001 0.00007
H3 -0.00016 0.00008 0.00001
H4 0.00006 -0.00015 0.00079
H5 -0.00015 0.00001 0.00015
H6 0.16060 0.22396 0.19548
H7 0.00008 0.00007 -0.00003
H8 -0.00007 -0.00026 0.00038
H9 0.00013 -0.00010 0.00002
H10 0.00087 -0.00065 0.00054
H11 0.00074 -0.00108 0.00139
H12 0.00027 -0.00009 0.00011
H13 0.00015 0.00020 -0.00021
H14 0.00030 0.00005 -0.00016
H15 -0.16105 -0.22491 -0.19959
H16 -0.00085 0.00045 -0.00009
H17 -0.00015 -0.00009 0.00000
H18 -0.00041 0.00123 -0.00146
H19 0.00021 0.00008 -0.00007
H20 0.00001 -0.00010 0.00006
H21 -0.00029 0.00020 0.00042
H22 -0.00020 0.00007 -0.00004
H23 -0.00017 -0.00001 0.00001
H24 0.00009 -0.00004 0.00003
H25 -0.00007 -0.00008 -0.00001
H26 0.00002 -0.00007 0.00003
H27 0.00017 0.00016 0.00036
H28 -0.00013 0.00002 0.00012
H29 0.00010 0.00002 0.00023
H30 0.00022 -0.00001 -0.00003
H31 0.00009 -0.00001 -0.00001
H32 -0.00010 0.00067 0.00061
H33 0.00007 0.00011 0.00002
H34 0.00022 -0.00017 0.00008
H35 -0.00014 -0.00005 -0.00016
H36 0.00008 -0.00033 -0.00026
H37 0.00003 -0.00001 -0.00008
H38 -0.00001 0.00002 0.00006
H39 0.00012 -0.00060 -0.00046
H40 0.00011 -0.00020 -0.00004
H41 -0.00004 0.00001 0.00016
H42 -0.00014 0.00007 -0.00012
Sc1 -0.00001 0.00026 0.00011
Sc2 -0.00033 0.00008 -0.00025
Sc3 -0.00018 0.00018 -0.00022
Sc4 0.00004 -0.00006 0.00019
Sc5 -0.00034 0.00020 -0.00006
Sc6 0.00002 0.00038 0.00016
Sc7 0.00009 0.00006 -0.00002
Sc8 0.00013 0.00006 0.00005
Sc9 0.00044 -0.00022 0.00004
Sc10 -0.00023 0.00012 -0.00004
Sb1 -0.00015 -0.00005 0.00012
Sb2 -0.00012 0.00004 0.00009
Sb3 0.00058 0.00069 0.00143
Sb4 -0.00016 -0.00010 -0.00002

H15 moved by 0.00010 -0.00226 -0.01483; energy -48076.288901
H1 -0.00030 -0.00011 -0.00008
H2 -0.00019 0.00006 -0.00009
H3 -0.00012 0.00002 -0.00012
H4 -0.00003 0.00010 -0.00040
H5 -0.00014 0.00006 0.00008
H6 -0.17552 -0.24258 -0.19926
H7 0.00007 -0.00003 -0.00007
H8 0.00019 0.00004 0.00012
H9 0.00014 -0.00013 -0.00010
H10 0.00061 -0.00040 -0.00038
H11 0.00068 -0.00110 0.00155
H12 0.00026 -0.00008 0.00009
H13 -0.00012 -0.00003 -0.00026
H14 0.00032 0.00001 -0.00003
H15 0.17655 0.24332 0.20329
H16 -0.00058 0.00044 -0.00022
H17 -0.00020 -0.00006 -0.00010
H18 -0.00045 0.00100 -0.00171
H19 0.00022 0.00003 0.00007
H20 0.00013 -0.00021 -0.00001
H21 0.00009 -0.00027 -0.00043
H22 -0.00022 0.00007 -0.00017
H23 -0.00013 0.00006 -0.00008
H24 0.00007 0.00000 -0.00005
H25 -0.00005 0.00002 0.00005
H26 0.00001 -0.00001 -0.00004
H27 0.00044 0.00003 0.00005
H28 -0.00012 -0.00004 -0.00004
H29 0.00017 0.00001 0.00004
H30 0.00021 -0.00004 -0.00010
H31 0.00007 0.00001 -0.00016
H32 0.00012 0.00016 0.00029
H33 0.00009 0.00011 -0.00017
H34 -0.00012 0.00018 -0.00025
H35 -0.00012 -0.00016 -0.00018
H36 -0.00033 -0.00017 -0.00003
H37 0.00004 0.00004 0.00001
H38 0.00000 0.00004 -0.00004
H39 0.00003 -0.00038 -0.00044
H40 0.00011 -0.00015 -0.00009
H41 -0.00007 0.00001 -0.00001
H42 -0.00020 0.00003 -0.00004
Sc1 0.00017 -0.00013 0.00001
Sc2 -0.00032 0.00009 0.00010
Sc3 -0.00020 0.00026 0.00026
Sc4 0.00023 0.00015 0.00003
Sc5 -0.00038 0.00023 0.00012
Sc6 -0.00018 0.00007 -0.00027
Sc7 0.00009 0.00008 0.00032
Sc8 0.00015 0.00013 0.00007
Sc9 -0.00010 0.00001 0.00011
Sc10 -0.00017 0.00000 0.00041
Sb1 0.00009 -0.00010 -0.00021
Sb2 -0.00014 0.00001 0.00006
Sb3 -0.00068 -0.00060 -0.00146
Sb4 -0.00014 -0.00015 -0.00013

H16 moved by 0.01500 0.00001 -0.00039; energy -48076.287853
H1 -0.00032 -0.00010 -0.00002
H2 -0.00010 0.00008 -0.00011
H3 -0.00017 0.00004 -0.00010
H4 0.00001 -0.00002 0.00019
H5 -0.00014 0.00004 0.00009
H6 -0.00133 -0.00173 -0.00194
H7 -0.00004 0.00016 -0.00035
H8 0.00007 -0.00011 0.00024
H9 0.00014 -0.00010 -0.00004
H10 0.37564 -0.19832 0.05897
H11 0.00062 -0.00107 0.00133
H12 -0.00043 -0.00008 -0.00004
H13 0.00000 0.00008 -0.00022
H14 0.00088 0.00022 -0.00018
H15 0.00171 0.00200 0.00149
H16 -0.38284 0.20209 -0.04908
H17 -0.00021 -0.00012 -0.00012
H18 -0.00037 0.00119 -0.00138
H19 0.00062 0.00007 -0.00148
H20 0.00007 -0.00015 0.00003
H21 -0.00010 -0.00004 -0.00003
H22 -0.00020 0.00007 -0.00011
H23 -0.00017 0.00071 0.00032
H24 0.00003 0.00006 -0.00004
H25 -0.00005 -0.00003 0.00003
H26 0.00001 -0.00003 -0.00003
H27 0.00033 0.00008 0.00025
H28 -0.00014 -0.00003 -0.00003
H29 0.00015 0.00001 0.00014
H30 0.00022 -0.00002 0.00004
H31 0.00010 0.00037 -0.00025
H32 0.00002 0.00037 0.00047
H33 0.00013 0.00014 -0.00013
H34 0.00003 0.00001 -0.00009
H35 0.00006 -0.00065 0.00003
H36 -0.00014 -0.00028 -0.00017
H37 0.00012 -0.00039 -0.00004
H38 -0.00006 0.00005 0.00015
H39 0.00003 -0.00044 -0.00044
H40 0.00048 -0.00039 -0.00023
H41 -0.00005 0.00002 0.00007
H42 -0.00017 0.00005 -0.00008
Sc1 0.00131 0.00044 0.00064
Sc2 -0.00035 0.00007 0.00013
Sc3 -0.00019 0.00022 0.00002
Sc4 -0.00021 -0.00077 0.00125
Sc5 -0.00017 0.00022 0.00005
Sc6 0.00317 -0.00364 -0.00823
Sc7 0.00007 0.00015 0.00013
Sc8 0.00015 0.00008 0.00004
Sc9 0.00093 -0.00070 0.00023
Sc10 -0.00049 0.00010 0.00015
Sb1 0.00050 -0.00066 -0.00178
Sb2 -0.00016 0.00002 0.00007
Sb3 0.00113 0.00075 0.00018
Sb4 -0.00013 -0.00014 -0.00007

H16 moved by -0.01500 -0.00001 0.00039; energy -48076.288004
H1 -0.00030 -0.00013 -0.00004
H2 -0.00014 -0.00002 0.00009
H3 -0.00011 0.00006 -0.00002
H4 0.00001 -0.00003 0.00017
H5 -0.00015 0.00003 0.00013
H6 -0.00130 -0.00208 -0.00137
H7 0.00019 -0.00011 0.00026
H8 0.00005 -0.00011 0.00026
H9 0.00013 -0.00013 -0.00004
H10 -0.34796 0.17530 -0.05203
H11 0.00080 -0.00110 0.00161
H12 0.00098 -0.00010 0.00024
H13 0.00002 0.00008 -0.00025
H14 -0.00024 -0.00017 0.00006
H15 0.00151 0.00163 0.00183
H16 0.35536 -0.17939 0.04159
H17 -0.00013 -0.00003 0.00003
H18 -0.00050 0.00103 -0.00178
H19 -0.00018 0.00006 0.00147
H20 0.00008 -0.00016 0.00002
H21 -0.00009 -0.00004 -0.00001
H22 -0.00022 0.00007 -0.00010
H23 -0.00013 -0.00066 -0.00039
H24 0.00013 -0.00010 0.00002
H25 -0.00007 -0.00003 0.00002
H26 0.00002 -0.00005 0.00002
H27 0.00027 0.00011 0.00016
H28 -0.00011 0.00000 0.00011
H29 0.00013 0.00002 0.00012
H30 0.00021 -0.00003 -0.00016
H31 0.00004 -0.00036 0.00009
H32 0.00001 0.00046 0.00043
H33 0.00003 0.00008 -0.00001
H34 0.00006 0.00000 -0.00007
H35 -0.00034 0.00044 -0.00037
H36 -0.00010 -0.00022 -0.00012
H37 -0.00007 0.00043 -0.00003
H38 0.00004 0.00002 -0.00013
H39 0.00011 -0.00054 -0.00047
H40 -0.00026 0.00006 0.00012
H41 -0.00005 0.00000 0.00008
H42 -0.00017 0.00005 -0.00008
Sc1 -0.00119 -0.00031 -0.00053
Sc2 -0.00030 0.00010 -0.00029
Sc3 -0.00019 0.00022 0.00002
Sc4 0.00049 0.00090 -0.00108
Sc5 -0.00055 0.00021 0.00000
Sc6 -0.00344 0.00420 0.00842
Sc7 0.00011 -0.00002 0.00017
Sc8 0.00014 0.00011 0.00008
Sc9 -0.00060 0.00049 -0.00008
Sc10 0.00009 0.00001 0.00022
Sb1 -0.00057 0.00051 0.00172
Sb2 -0.00010 0.00003 0.00009
Sb3 -0.00124 -0.00067 -0.00021
Sb4 -0.00016 -0.00012 -0.00008

H16 moved by 0.00353 0.01458 -0.00017; energy -48076.290431
H1 -0.00031 -0.00014 -0.00003
H2 -0.00011 -0.00004 0.00000
H3 -0.00015 0.00006 0.00000
H4 0.00001 -0.00002 0.00018
H5 -0.00014 0.00002 0.00013
H6 -0.00128 -0.00171 -0.00178
H7 0.00018 0.00017 -0.00017
H8 0.00005 -0.00011 0.00024
H9 0.00015 -0.00012 -0.00002
H10 -0.09910 0.05236 -0.00988
H11 0.00068 -0.00087 0.00148
H12 0.00035 -0.00024 -0.00031
H13 0.00002 0.00009 -0.00023
H14 0.00002 0.00067 -0.00060
H15 0.00166 0.00185 0.00163
H16 0.09998 -0.06021 0.00685
H17 -0.00013 -0.00010 -0.00006
H18 -0.00020 0.00117 -0.00124
H19 0.00180 0.00033 -0.00213
H20 0.00008 -0.00015 0.00006
H21 -0.00009 -0.00004 -0.00001
H22 -0.00021 0.00005 -0.00006
H23 -0.00021 -0.00012 -0.00010
H24 0.00009 0.00000 0.00004
H25 -0.00006 -0.00003 0.00002
H26 0.00001 -0.00006 0.00002
H27 0.00030 0.00014 0.00027
H28 -0.00008 0.00003 0.00012
H29 0.00013 0.00002 0.00014
H30 0.00021 -0.00002 -0.00007
H31 0.00028 0.00015 -0.00019
H32 0.00002 0.00044 0.00046
H33 0.00005 0.00004 0.00001
H34 0.00005 0.00001 -0.00009
H35 -0.00016 0.00005 -0.00009
H36 -0.00012 -0.00029 -0.00020
H37 -0.00022 -0.00010 -0.00004
H38 -0.00002 0.00003 0.00000
H39 0.00009 -0.00052 -0.00049
H40 0.00015 -0.00009 -0.00013
H41 -0.00006 0.00001 0.00011
H42 -0.00017 0.00005 -0.00008
Sc1 -0.00054 0.00027 0.00006
Sc2 -0.00033 0.00008 -0.00008
Sc3 -0.00021 0.00020 -0.00006
Sc4 0.00015 -0.00013 -0.00021
Sc5 -0.00040 0.00037 0.00011
Sc6 -0.00151 0.00383 0.00505
Sc7 0.00011 0.00005 0.00008
Sc8 0.00016 0.00008 -0.00003
Sc9 0.00031 -0.00076 -0.00040
Sc10 -0.00019 0.00010 0.00009
Sb1 -0.00132 0.00164 0.00101
Sb2 -0.00011 0.00005 0.00010
Sb3 0.00053 0.00158 0.00046
Sb4 -0.00016 -0.00012 -0.00005

H16 moved by -0.00353 -0.01458 0.00017; energy -48076.290452
H1 -0.00031 -0.00009 -0.00003
H2 -0.00013 0.00010 -0.00003
H3 -0.00013 0.00005 -0.00011
H4 0.00001 -0.00002 0.00018
H5 -0.00015 0.00005 0.00009
H6 -0.00135 -0.00210 -0.00153
H7 -0.00003 -0.00012 0.00006
H8 0.00007 -0.00011 0.00025
H9 0.00013 -0.00011 -0.00005
H10 0.09709 -0.04681 0.00930
H11 0.00075 -0.00130 0.00146
H12 0.00018 0.00006 0.00050
H13 0.00000 0.00007 -0.00025
H14 0.00056 -0.00060 0.00036
H15 0.00156 0.00178 0.00169
H16 -0.09793 0.05437 -0.00642
H17 -0.00022 -0.00005 -0.00004
H18 -0.00066 0.00106 -0.00192
H19 -0.00136 -0.00022 0.00211
H20 0.00007 -0.00017 -0.00001
H21 -0.00010 -0.00004 -0.00002
H22 -0.00021 0.00008 -0.00015
H23 -0.00009 0.00016 0.00002
H24 0.00007 -0.00005 -0.00006
H25 -0.00006 -0.00003 0.00002
H26 0.00002 -0.00002 -0.00003
H27 0.00030 0.00005 0.00013
H28 -0.00017 -0.00005 -0.00004
H29 0.00015 0.00001 0.00012
H30 0.00022 -0.00003 -0.00005
H31 -0.00013 -0.00014 0.00002
H32 0.00001 0.00039 0.00044
H33 0.00011 0.00018 -0.00016
H34 0.00004 0.00001 -0.00008
H35 -0.00010 -0.00025 -0.00025
H36 -0.00012 -0.00020 -0.00009
H37 0.00029 0.00013 -0.00002
H38 0.00001 0.00003 0.00001
H39 0.00006 -0.00045 -0.00041
H40 0.00005 -0.00026 -0.00001
H41 -0.00005 0.00001 0.00004
H42 -0.00017 0.00005 -0.00008
Sc1 0.00071 -0.00011 0.00005
Sc2 -0.00032 0.00009 -0.00007
Sc3 -0.00017 0.00024 0.00010
Sc4 0.00012 0.00019 0.00041
Sc5 -0.00033 0.00006 -0.00005
Sc6 0.00139 -0.00322 -0.00510
Sc7 0.00007 0.00008 0.00022
Sc8 0.00013 0.00011 0.00015
Sc9 0.00004 0.00055 0.00054
Sc10 -0.00021 0.00003 0.00028
Sb1 0.00126 -0.00179 -0.00108
Sb2 -0.00015 0.00000 0.00005
Sb3 -0.00063 -0.00152 -0.00046
Sb4 -0.00013 -0.00014 -0.00010

H16 moved by -0.00010 0.00226 0.01483; energy -48076.290471
H1 -0.00032 -0.00008 0.00000
H2 -0.00012 0.00015 -0.00008
H3 -0.00016 0.00007 -0.00007
H4 0.00001 -0.00002 0.00016
H5 -0.00015 0.00004 0.00011
H6 -0.00130 -0.00204 -0.00102
H7 -0.00024 0.00014 -0.00018
H8 0.00005 -0.00012 0.00025
H9 0.00013 -0.00010 -0.00001
H10 0.01996 -0.00507 0.01662
H11 0.00066 -0.00078 0.00150
H12 -0.00011 -0.00001 0.00017
H13 0.00003 0.00009 -0.00023
H14 -0.00130 0.00059 -0.00129
H15 0.00137 0.00135 0.00180
H16 -0.01114 -0.00098 -0.02842
H17 -0.00020 -0.00010 -0.00009
H18 -0.00013 0.00118 -0.00114
H19 -0.00123 -0.00029 0.00164
H20 0.00007 -0.00015 0.00006
H21 -0.00008 -0.00005 0.00000
H22 -0.00021 0.00006 -0.00011
H23 -0.00007 0.00069 0.00034
H24 0.00003 0.00001 -0.00007
H25 -0.00006 -0.00003 0.00001
H26 0.00002 -0.00003 -0.00002
H27 0.00028 0.00015 0.00022
H28 -0.00013 -0.00004 -0.00002
H29 0.00012 0.00002 0.00013
H30 0.00022 0.00000 0.00006
H31 0.00002 -0.00009 0.00002
H32 0.00005 0.00046 0.00041
H33 0.00013 0.00010 -0.00012
H34 0.00006 0.00000 -0.00008
H35 0.00005 -0.00062 -0.00018
H36 -0.00011 -0.00029 -0.00017
H37 0.00004 0.00010 -0.00002
H38 0.00001 0.00004 0.00016
H39 0.00005 -0.00055 -0.00043
H40 0.00039 -0.00056 -0.00022
H41 -0.00005 0.00001 0.00009
H42 -0.00017 0.00004 -0.00007
Sc1 0.00120 0.00054 0.00057
Sc2 -0.00034 0.00009 0.00003
Sc3 -0.00019 0.00021 -0.00003
Sc4 -0.00016 -0.00086 0.00092
Sc5 -0.00010 0.00009 -0.00015
Sc6 -0.00657 0.00587 0.00893
Sc7 0.00009 0.00017 0.00010
Sc8 0.00014 0.00007 -0.00003
Sc9 0.00027 -0.00017 0.00008
Sc10 -0.00040 0.00015 0.00023
Sb1 -0.00048 0.00052 -0.00030
Sb2 -0.00014 0.00002 0.00010
Sb3 0.00038 0.00010 -0.00015
Sb4 -0.00014 -0.00011 -0.00007

H16 moved by 0.00010 -0.00226 -0.01483; energy -48076.290460
H1 -0.00030 -0.00015 -0.00007
H2 -0.00012 -0.00010 0.00006
H3 -0.00012 0.00003 -0.00004
H4 0.00001 -0.00003 0.00019
H5 -0.00014 0.00003 0.00012
H6 -0.00133 -0.00177 -0.00230
H7 0.00040 -0.00010 0.00009
H8 0.00007 -0.00010 0.00025
H9 0.00014 -0.00013 -0.00007
H10 -0.02639 0.00789 -0.01871
H11 0.00076 -0.00139 0.00145
H12 0.00066 -0.00016 0.00003
H13 0.00000 0.00007 -0.00024
H14 0.00201 -0.00056 0.00114
H15 0.00185 0.00227 0.00153
H16 0.01732 -0.00148 0.03137
H17 -0.00015 -0.00005 -0.00001
H18 -0.00073 0.00106 -0.00203
H19 0.00167 0.00040 -0.00165
H20 0.00007 -0.00017 -0.00001
H21 -0.00011 -0.00003 -0.00004
H22 -0.00022 0.00008 -0.00010
H23 -0.00024 -0.00066 -0.00042
H24 0.00013 -0.00005 0.00005
H25 -0.00006 -0.00003 0.00003
H26 0.00001 -0.00004 0.00001
H27 0.00032 0.00004 0.00019
H28 -0.00012 0.00002 0.00010
H29 0.00016 0.00001 0.00013
H30 0.00021 -0.00005 -0.00019
H31 0.00013 0.00009 -0.00018
H32 -0.00002 0.00036 0.00049
H33 0.00003 0.00012 -0.00002
H34 0.00003 0.00001 -0.00009
H35 -0.00032 0.00043 -0.00016
H36 -0.00013 -0.00021 -0.00012
H37 0.00003 -0.00006 -0.00005
H38 -0.00003 0.00003 -0.00015
H39 0.00009 -0.00043 -0.00047
H40 -0.00019 0.00023 0.00009
H41 -0.00005 0.00001 0.00006
H42 -0.00016 0.00006 -0.00009
Sc1 -0.00105 -0.00042 -0.00045
Sc2 -0.00031 0.00008 -0.00017
Sc3 -0.00019 0.00023 0.00008
Sc4 0.00045 0.00097 -0.00072
Sc5 -0.00063 0.00034 0.00023
Sc6 0.00663 -0.00595 -0.01012
Sc7 0.00009 -0.00004 0.00021
Sc8 0.00015 0.00012 0.00016
Sc9 0.00005 -0.00004 0.00007
Sc10 0.00001 -0.00003 0.00016
Sb1 0.00040 -0.00066 0.00026
Sb2 -0.00012 0.00002 0.00005
Sb3 -0.00049 0.00000 0.00011
Sb4 -0.00016 -0.00014 -0.00009

H17 moved by 0.01500 0.00001 -0.00039; energy -48076.290265
H1 -0.00002 0.00027 0.00027
H2 -0.00021 0.00018 0.00001
H3 0.00047 -0.00189 -0.00036
H4 0.00013 -0.00013 0.00016
H5 -0.00023 0.00013 0.00001
H6 -0.00133 -0.00192 -0.00168
H7 -0.00095 0.00003 -0.00015
H8 0.00000 -0.00010 0.00024
H9 -0.00088 -0.00005 0.00001
H10 0.00076 -0.00056 0.00008
H11 0.00074 -0.00110 0.00147
H12 0.00544 0.00194 -0.00486
H13 0.00007 0.00007 -0.00024
H14 0.00042 0.00009 -0.00008
H15 0.00162 0.00183 0.00168
H16 -0.00075 0.00049 -0.00019
H17 -0.05584 0.00118 0.00115
H18 -0.00046 0.00113 -0.00159
H19 0.00040 -0.00006 -0.00010
H20 0.00000 -0.00004 0.00017
H21 -0.00024 0.00013 0.00008
H22 0.00014 -0.00053 -0.00053
H23 0.00094 0.00001 -0.00010
H24 -0.00079 0.00063 -0.00042
H25 -0.00011 -0.00013 -0.00001
H26 0.00018 -0.00008 0.00007
H27 0.00032 0.00011 0.00022
H28 0.00053 0.00257 0.00023
H29 0.00009 0.00001 0.00015
H30 0.00354 -0.00011 0.00001
H31 0.00006 0.00003 -0.00008
H32 0.00002 0.00040 0.00050
H33 0.00008 -0.00057 0.00059
H34 0.00010 0.00001 -0.00009
H35 -0.00018 -0.00018 -0.00006
H36 -0.00014 -0.00026 -0.00017
H37 0.00001 -0.00001 -0.00002
H38 0.00251 0.00005 -0.00003
H39 0.00007 -0.00049 -0.00052
H40 0.00539 -0.00226 0.00445
H41 0.00000 -0.00009 0.00001
H42 -0.00008 0.00017 -0.00003
Sc1 0.00768 -0.00012 -0.00001
Sc2 0.00819 -0.00073 -0.00008
Sc3 0.00077 -0.00012 0.00019
Sc4 0.00159 0.00052 0.00007
Sc5 0.01095 0.00802 -0.00214
Sc6 -0.00308 0.00021 0.00014
Sc7 -0.00096 0.00044 0.00025
Sc8 -0.00120 0.00032 -0.00042
Sc9 0.00026 -0.00050 -0.00016
Sc10 0.01206 -0.00865 0.00177
Sb1 -0.00009 0.00031 -0.00127
Sb2 0.00114 0.00078 0.00384
Sb3 0.00007 -0.00024 0.00122
Sb4 0.00083 -0.00116 -0.00370

H17 moved by -0.01500 -0.00001 0.00039; energy -48076.290270
H1 -0.00059 -0.00054 -0.00031
H2 -0.00003 0.00002 -0.00010
H3 -0.00075 0.00204 0.00025
H4 -0.00011 0.00008 0.00020
H5 -0.00006 -0.00007 0.00022
H6 -0.00130 -0.00188 -0.00164
H7 0.00110 -0.00006 0.00000
H8 0.00012 -0.00012 0.00025
H9 0.00115 -0.00009 -0.00007
H10 0.00072 -0.00049 0.00010
H11 0.00069 -0.00107 0.00147
H12 -0.00492 -0.00212 0.00508
H13 -0.00004 0.00009 -0.00023
H14 0.00019 -0.00003 -0.00012
H15 0.00160 0.00180 0.00164
H16 -0.00068 0.00039 -0.00012
H17 0.05553 0.00099 -0.00119
H18 -0.00041 0.00110 -0.00158
H19 0.00005 0.00016 0.00010
H20 0.00015 -0.00028 -0.00012
H21 0.00005 -0.00020 -0.00012
H22 -0.00057 0.00065 0.00031
H23 -0.00124 0.00004 0.00005
H24 0.00097 -0.00071 0.00042
H25 -0.00001 0.00007 0.00005
H26 -0.00014 -0.00001 -0.00007
H27 0.00028 0.00008 0.00018
H28 -0.00078 -0.00253 -0.00014
H29 0.00019 0.00002 0.00011
H30 -0.00312 0.00007 -0.00016
H31 0.00009 -0.00002 -0.00009
H32 0.00001 0.00042 0.00040
H33 0.00007 0.00077 -0.00070
H34 -0.00001 0.00000 -0.00008
H35 -0.00009 -0.00004 -0.00028
H36 -0.00010 -0.00023 -0.00012
H37 0.00006 0.00005 -0.00004
H38 -0.00252 0.00005 0.00005
H39 0.00007 -0.00049 -0.00038
H40 -0.00517 0.00190 -0.00456
H41 -0.00011 0.00011 0.00014
H42 -0.00026 -0.00007 -0.00013
Sc1 -0.00752 0.00022 0.00026
Sc2 -0.00883 0.00056 0.00005
Sc3 -0.00114 0.00058 -0.00013
Sc4 -0.00129 -0.00043 0.00014
Sc5 -0.01288 -0.00867 0.00210
Sc6 0.00292 0.00022 -0.00022
Sc7 0.00113 -0.00032 0.00006
Sc8 0.00148 -0.00012 0.00052
Sc9 0.00005 0.00032 0.00030
Sc10 -0.01130 0.00769 -0.00156
Sb1 0.00003 -0.00046 0.00118
Sb2 -0.00139 -0.00073 -0.00370
Sb3 -0.00018 0.00032 -0.00128
Sb4 -0.00115 0.00091 0.00353

H17 moved by 0.00353 0.01458 -0.00017; energy -48076.289972
H1 -0.00028 0.00387 -0.00164
H2 -0.00010 0.01030 -0.00468
H3 -0.00137 0.00037 0.00051
H4 0.00004 -0.00004 0.00012
H5 0.00120 0.00067 -0.00072
H6 -0.00131 -0.00189 -0.00165
H7 -0.00007 0.00582 0.00343
H8 0.00005 -0.00011 0.00023
H9 0.00017 0.00342 0.00213
H10 0.00076 -0.00055 0.00007
H11 0.00071 -0.00107 0.00146
H12 0.00093 -0.00035 -0.00020
H13 0.00002 0.00008 -0.00023
H14 0.00068 0.00043 -0.00022
H15 0.00160 0.00180 0.00165
H16 -0.00076 0.00044 -0.00019
H17 -0.01223 -0.09480 0.01418
H18 -0.00044 0.00110 -0.00158
H19 -0.00012 0.00006 0.00014
H20 0.00010 -0.00019 0.00017
H21 -0.00013 -0.00009 0.00003
H22 -0.00024 0.00087 0.00016
H23 -0.00003 0.00011 -0.00106
H24 0.00031 0.00234 0.00031
H25 -0.00008 -0.00006 -0.00005
H26 -0.00120 0.00083 -0.00080
H27 0.00031 0.00011 0.00022
H28 0.00144 0.00156 0.00052
H29 0.00013 0.00002 0.00013
H30 0.00098 -0.00020 0.00403
H31 0.00007 0.00005 -0.00005
H32 0.00001 0.00040 0.00047
H33 -0.00033 0.00067 -0.00020
H34 0.00005 0.00000 -0.00010
H35 -0.00036 0.00011 -0.00021
H36 -0.00012 -0.00027 -0.00017
H37 0.00003 -0.00005 -0.00001
H38 0.00050 -0.00120 0.00037
H39 0.00007 -0.00049 -0.00047
H40 0.00176 -0.00145 0.00152
H41 -0.00010 0.00007 0.00021
H42 -0.00015 0.00000 -0.00004
Sc1 0.00156 0.00572 -0.00037
Sc2 0.00121 0.03474 -0.01223
Sc3 -0.00069 0.00096 -0.00027
Sc4 -0.00059 -0.00243 0.00078
Sc5 0.00670 0.01581 -0.00304
Sc6 -0.00052 0.00064 0.00045
Sc7 -0.00027 0.00055 0.00022
Sc8 0.00051 -0.00044 -0.00119
Sc9 0.00155 -0.00082 -0.00001
Sc10 -0.00209 0.01335 -0.00114
Sb1 -0.00009 0.00032 -0.00084
Sb2 -0.00045 -0.00021 0.00083
Sb3 -0.00003 0.00026 -0.00027
Sb4 0.00069 -0.00119 -0.00077

H17 moved by -0.00353 -0.01458 0.00017; energy -48076.289982
H1 -0.00034 -0.00404 0.00156
H2 -0.00013 -0.01029 0.00471
H3 0.00107 -0.00029 -0.00061
H4 -0.00002 -0.00001 0.00024
H5 -0.00147 -0.00059 0.00093
H6 -0.00132 -0.00192 -0.00167
H7 0.00020 -0.00574 -0.00349
H8 0.00007 -0.00011 0.00027
H9 0.00011 -0.00368 -0.00221
H10 0.00072 -0.00050 0.00011
H11 0.00071 -0.00110 0.00148
H12 -0.00034 0.00021 0.00033
H13 0.00001 0.00008 -0.00024
H14 -0.00007 -0.00039 0.00002
H15 0.00161 0.00183 0.00166
H16 -0.00067 0.00044 -0.00012
H17 0.01298 0.09319 -0.01293
H18 -0.00043 0.00112 -0.00159
H19 0.00056 0.00004 -0.00013
H20 0.00004 -0.00012 -0.00011
H21 -0.00005 0.00001 -0.00006
H22 -0.00019 -0.00073 -0.00036
H23 -0.00028 -0.00005 0.00102
H24 -0.00015 -0.00237 -0.00030
H25 -0.00004 0.00000 0.00009
H26 0.00120 -0.00090 0.00078
H27 0.00030 0.00008 0.00019
H28 -0.00168 -0.00157 -0.00045
H29 0.00015 0.00001 0.00013
H30 -0.00059 0.00015 -0.00420
H31 0.00008 -0.00005 -0.00012
H32 0.00002 0.00042 0.00043
H33 0.00049 -0.00045 0.00006
H34 0.00004 0.00001 -0.00007
H35 0.00010 -0.00032 -0.00012
H36 -0.00012 -0.00022 -0.00012
H37 0.00004 0.00008 -0.00005
H38 -0.00053 0.00126 -0.00034
H39 0.00007 -0.00049 -0.00043
H40 -0.00160 0.00112 -0.00171
H41 -0.00001 -0.00005 -0.00006
H42 -0.00018 0.00010 -0.00011
Sc1 -0.00140 -0.00556 0.00063
Sc2 -0.00202 -0.03222 0.01079
Sc3 0.00030 -0.00056 0.00028
Sc4 0.00086 0.00252 -0.00057
Sc5 -0.00860 -0.01625 0.00299
Sc6 0.00036 -0.00019 -0.00057
Sc7 0.00045 -0.00042 0.00007
Sc8 -0.00022 0.00063 0.00132
Sc9 -0.00121 0.00062 0.00014
Sc10 0.00198 -0.01333 0.00140
Sb1 0.00003 -0.00045 0.00074
Sb2 0.00020 0.00026 -0.00061
Sb3 -0.00007 -0.00016 0.00023
Sb4 -0.00099 0.00092 0.00066

H17 moved by -0.00010 0.00226 0.01483; energy -48076.290408
H1 -0.00006 -0.00045 -0.00007
H2 -0.00015 -0.00647 0.00210
H3 0.00014 -0.00037 -0.00137
H4 -0.00004 0.00012 0.00016
H5 -0.00058 0.00020 -0.00015
H6 -0.00135 -0.00194 -0.00170
H7 -0.00004 0.00575 0.00221
H8 0.00006 -0.00006 0.00024
H9 0.00028 0.00340 0.00091
H10 0.00078 -0.00054 0.00004
H11 0.00072 -0.00112 0.00149
H12 -0.00381 -0.00175 0.00270
H13 0.00001 0.00005 -0.00023
H14 0.00109 0.00056 0.00017
H15 0.00164 0.00185 0.00170
H16 -0.00080 0.00044 -0.00020
H17 0.00040 -0.00143 -0.03732
H18 -0.00045 0.00114 -0.00161
H19 -0.00060 0.00079 0.00026
H20 0.00013 -0.00021 -0.00001
H21 -0.00004 -0.00011 -0.00011
H22 -0.00057 0.00051 -0.00085
H23 -0.00020 0.00005 -0.00160
H24 -0.00007 0.00089 -0.00145
H25 -0.00003 0.00019 -0.00007
H26 0.00050 0.00017 -0.00027
H27 0.00030 0.00006 0.00017
H28 -0.00043 -0.00044 -0.00143
H29 0.00014 -0.00001 0.00016
H30 0.00006 -0.00042 -0.00076
H31 0.00009 0.00010 0.00001
H32 0.00002 0.00041 0.00042
H33 0.00029 0.00084 -0.00147
H34 0.00005 0.00003 -0.00007
H35 -0.00006 0.00011 -0.00078
H36 -0.00013 -0.00022 -0.00006
H37 0.00006 -0.00005 0.00011
H38 -0.00013 0.00010 -0.00065
H39 0.00006 -0.00049 -0.00041
H40 0.00389 -0.00174 0.00211
H41 -0.00008 -0.00007 -0.00011
H42 -0.00022 -0.00007 -0.00013
Sc1 -0.00039 0.00101 -0.00913
Sc2 -0.00017 -0.00725 0.01045
Sc3 0.00003 0.00087 0.00163
Sc4 -0.00041 0.00133 0.00230
Sc5 0.00079 0.00240 0.01003
Sc6 0.00003 0.00039 0.00109
Sc7 0.00007 -0.00007 0.00216
Sc8 -0.00003 -0.00038 0.00042
Sc9 0.00089 -0.00039 0.00229
Sc10 -0.00149 0.00302 0.01037
Sb1 0.00013 -0.00107 0.00067
Sb2 0.00034 0.00053 0.00257
Sb3 -0.00023 -0.00092 0.00044
Sb4 -0.00043 0.00069 0.00259

H17 moved by 0.00010 -0.00226 -0.01483; energy -48076.290415
H1 -0.00055 0.00020 0.00001
H2 -0.00009 0.00657 -0.00217
H3 -0.00041 0.00046 0.00124
H4 0.00006 -0.00017 0.00019
H5 0.00029 -0.00013 0.00037
H6 -0.00128 -0.00187 -0.00162
H7 0.00019 -0.00568 -0.00232
H8 0.00006 -0.00016 0.00026
H9 -0.00001 -0.00365 -0.00097
H10 0.00070 -0.00051 0.00013
H11 0.00070 -0.00106 0.00145
H12 0.00433 0.00158 -0.00251
H13 0.00001 0.00011 -0.00025
H14 -0.00045 -0.00048 -0.00037
H15 0.00158 0.00179 0.00161
H16 -0.00064 0.00044 -0.00011
H17 -0.00080 0.00113 0.03616
H18 -0.00042 0.00108 -0.00156
H19 0.00101 -0.00066 -0.00026
H20 0.00001 -0.00011 0.00006
H21 -0.00015 0.00003 0.00007
H22 0.00015 -0.00037 0.00064
H23 -0.00010 0.00000 0.00151
H24 0.00023 -0.00095 0.00142
H25 -0.00009 -0.00025 0.00011
H26 -0.00046 -0.00025 0.00026
H27 0.00031 0.00013 0.00024
H28 0.00018 0.00040 0.00149
H29 0.00014 0.00004 0.00010
H30 0.00037 0.00037 0.00066
H31 0.00007 -0.00009 -0.00017
H32 0.00001 0.00041 0.00047
H33 -0.00013 -0.00062 0.00130
H34 0.00005 -0.00002 -0.00010
H35 -0.00020 -0.00032 0.00043
H36 -0.00011 -0.00027 -0.00023
H37 0.00000 0.00008 -0.00018
H38 0.00011 -0.00004 0.00066
H39 0.00008 -0.00048 -0.00049
H40 -0.00368 0.00141 -0.00226
H41 -0.00003 0.00009 0.00026
H42 -0.00012 0.00018 -0.00002
Sc1 0.00057 -0.00090 0.01012
Sc2 -0.00048 0.00755 -0.01045
Sc3 -0.00041 -0.00047 -0.00163
Sc4 0.00070 -0.00124 -0.00204
Sc5 -0.00150 -0.00191 -0.00985
Sc6 -0.00020 0.00007 -0.00116
Sc7 0.00011 0.00021 -0.00185
Sc8 0.00031 0.00057 -0.00031
Sc9 -0.00057 0.00018 -0.00209
Sc10 0.00113 -0.00288 -0.00988
Sb1 -0.00021 0.00089 -0.00077
Sb2 -0.00063 -0.00048 -0.00245
Sb3 0.00013 0.00097 -0.00049
Sb4 0.00016 -0.00095 -0.00278

H18 moved by 0.01500 0.00001 -0.00039; energy -48076.290377
H1 -0.00031 -0.00011 -0.00004
H2 -0.00017 0.00003 -0.00003
H3 -0.00014 0.00005 -0.00007
H4 0.00003 -0.00004 0.00018
H5 -0.00014 0.00004 0.00010
H6 -0.00132 -0.00177 -0.00168
H7 0.00008 0.00002 -0.00006
H8 0.00016 -0.00023 0.00024
H9 0.00014 -0.00012 -0.00005
H10 0.00074 -0.00049 0.00011
H11 0.04216 -0.07915 0.11794
H12 0.00026 -0.00011 0.00010
H13 0.00004 0.00002 -0.00047
H14 0.00032 0.00003 -0.00010
H15 0.00163 0.00166 0.00170
H16 -0.00065 0.00065 0.00010
H17 -0.00020 -0.00007 -0.00007
H18 -0.04263 0.07900 -0.11791
H19 0.00023 0.00007 0.00004
H20 0.00005 -0.00015 0.00002
H21 -0.00013 -0.00005 -0.00001
H22 -0.00021 0.00006 -0.00012
H23 -0.00012 0.00003 -0.00005
H24 0.00009 -0.00002 -0.00002
H25 -0.00004 -0.00003 0.00003
H26 0.00002 -0.00003 -0.00001
H27 0.00035 0.00008 0.00023
H28 -0.00012 -0.00001 0.00002
H29 0.00024 0.00001 0.00039
H30 0.00021 -0.00003 -0.00008
H31 0.00007 0.00008 -0.00017
H32 0.00012 0.00035 0.00041
H33 0.00008 0.00010 -0.00010
H34 0.00007 0.00014 -0.00015
H35 -0.00012 -0.00010 -0.00018
H36 -0.00017 -0.00019 -0.00019
H37 0.00030 -0.00023 -0.00017
H38 0.00000 0.00004 0.00000
H39 0.00010 -0.00043 -0.00042
H40 0.00011 -0.00013 -0.00010
H41 -0.00005 0.00001 0.00005
H42 -0.00019 0.00007 -0.00009
Sc1 0.00020 0.00003 0.00006
Sc2 -0.00032 0.00009 -0.00003
Sc3 -0.00019 0.00022 0.00002
Sc4 0.00022 0.00009 0.00013
Sc5 -0.00034 0.00023 0.00002
Sc6 -0.00023 0.00021 -0.00012
Sc7 0.00008 0.00007 0.00019
Sc8 0.00015 0.00010 0.00016
Sc9 0.00006 -0.00007 0.00009
Sc10 -0.00021 0.00004 0.00029
Sb1 0.00000 -0.00011 0.00001
Sb2 -0.00011 0.00001 0.00008
Sb3 -0.00001 0.00018 -0.00022
Sb4 -0.00015 -0.00014 -0.00009

H18 moved by -0.01500 -0.00001 0.00039; energy -48076.290353
H1 -0.00031 -0.00012 -0.00002
H2 -0.00006 0.00003 0.00001
H3 -0.00015 0.00006 -0.00004
H4 -0.00001 0.00000 0.00017
H5 -0.00015 0.00003 0.00012
H6 -0.00131 -0.00205 -0.00164
H7 0.00007 0.00003 -0.00004
H8 -0.00004 0.00001 0.00026
H9 0.00013 -0.00011 -0.00002
H10 0.00074 -0.00056 0.00006
H11 -0.04803 0.07921 -0.11818
H12 0.00027 -0.00006 0.00009
H13 -0.00001 0.00014 -0.00001
H14 0.00030 0.00003 -0.00009
H15 0.00158 0.00198 0.00162
H16 -0.00078 0.00022 -0.00042
H17 -0.00015 -0.00008 -0.00003
H18 0.04905 -0.07900 0.11791
H19 0.00020 0.00004 -0.00003
H20 0.00009 -0.00017 0.00003
H21 -0.00006 -0.00002 -0.00002
H22 -0.00021 0.00007 -0.00009
H23 -0.00018 0.00002 -0.00002
H24 0.00008 -0.00003 0.00000
H25 -0.00008 -0.00002 0.00001
H26 0.00002 -0.00005 0.00000
H27 0.00025 0.00011 0.00017
H28 -0.00012 -0.00001 0.00005
H29 0.00004 0.00002 -0.00012
H30 0.00022 -0.00002 -0.00005
H31 0.00009 -0.00008 0.00001
H32 -0.00009 0.00048 0.00049
H33 0.00009 0.00012 -0.00005
H34 0.00002 -0.00013 -0.00002
H35 -0.00014 -0.00011 -0.00016
H36 -0.00008 -0.00030 -0.00010
H37 -0.00022 0.00026 0.00010
H38 -0.00002 0.00003 0.00002
H39 0.00004 -0.00055 -0.00048
H40 0.00011 -0.00021 -0.00003
H41 -0.00006 0.00001 0.00010
H42 -0.00015 0.00004 -0.00007
Sc1 -0.00003 0.00011 0.00005
Sc2 -0.00033 0.00008 -0.00012
Sc3 -0.00019 0.00021 0.00002
Sc4 0.00005 0.00001 0.00008
Sc5 -0.00038 0.00020 0.00004
Sc6 0.00006 0.00024 0.00002
Sc7 0.00010 0.00006 0.00011
Sc8 0.00014 0.00009 -0.00005
Sc9 0.00027 -0.00014 0.00007
Sc10 -0.00019 0.00008 0.00008
Sb1 -0.00006 -0.00004 -0.00009
Sb2 -0.00015 0.00003 0.00008
Sb3 -0.00009 -0.00011 0.00019
Sb4 -0.00014 -0.00012 -0.00007

H18 moved by 0.00353 0.01458 -0.00017; energy -48076.289843
H1 -0.00031 -0.00012 0.00000
H2 -0.00009 0.00002 0.00005
H3 -0.00015 0.00006 -0.00003
H4 0.00002 -0.00007 0.00019
H5 -0.00015 0.00002 0.00013
H6 -0.00136 -0.00183 -0.00175
H7 0.00007 0.00004 -0.00005
H8 -0.00002 0.00006 0.00029
H9 0.00013 -0.00011 0.00000
H10 0.00083 -0.00027 0.00015
H11 -0.07000 0.13155 -0.18807
H12 0.00027 -0.00010 0.00009
H13 -0.00002 0.00006 -0.00005
H14 0.00028 0.00004 -0.00019
H15 0.00166 0.00180 0.00178
H16 -0.00063 0.00053 -0.00004
H17 -0.00016 -0.00009 -0.00002
H18 0.06987 -0.13239 0.18662
H19 0.00024 0.00006 -0.00010
H20 0.00007 -0.00012 0.00008
H21 -0.00011 -0.00001 -0.00003
H22 -0.00021 0.00007 -0.00007
H23 -0.00016 0.00001 0.00000
H24 0.00009 -0.00002 0.00001
H25 -0.00007 -0.00007 0.00003
H26 0.00002 -0.00005 0.00001
H27 0.00023 0.00004 0.00014
H28 -0.00012 -0.00001 0.00007
H29 0.00019 -0.00005 0.00045
H30 0.00022 -0.00001 -0.00004
H31 0.00014 -0.00002 -0.00016
H32 0.00001 0.00044 0.00049
H33 0.00008 0.00011 -0.00003
H34 0.00022 0.00033 -0.00002
H35 -0.00014 -0.00007 -0.00018
H36 -0.00007 -0.00017 -0.00007
H37 -0.00005 0.00000 0.00004
H38 -0.00001 0.00003 0.00003
H39 0.00011 -0.00048 -0.00049
H40 0.00010 -0.00020 -0.00006
H41 -0.00005 0.00001 0.00011
H42 -0.00017 0.00008 -0.00010
Sc1 0.00004 0.00024 0.00017
Sc2 -0.00032 0.00009 -0.00016
Sc3 -0.00021 0.00020 -0.00005
Sc4 0.00011 -0.00007 0.00016
Sc5 -0.00036 0.00022 -0.00005
Sc6 -0.00002 0.00044 0.00028
Sc7 0.00009 0.00006 0.00007
Sc8 0.00016 0.00008 0.00001
Sc9 0.00023 -0.00024 0.00011
Sc10 -0.00021 0.00009 0.00006
Sb1 -0.00008 -0.00016 0.00003
Sb2 -0.00012 0.00004 0.00004
Sb3 0.00005 0.00002 0.00008
Sb4 -0.00016 -0.00012 -0.00005

H18 moved by -0.00353 -0.01458 0.00017; energy -48076.289847
H1 -0.00031 -0.00011 -0.00006
H2 -0.00015 0.00004 -0.00007
H3 -0.00014 0.00004 -0.00009
H4 0.00000 0.00003 0.00017
H5 -0.00014 0.00005 0.00009
H6 -0.00128 -0.00197 -0.00158
H7 0.00008 0.00001 -0.00005
H8 0.00014 -0.00027 0.00021
H9 0.00014 -0.00012 -0.00007
H10 0.00065 -0.00079 0.00002
H11 0.07571 -0.12771 0.19610
H12 0.00025 -0.00007 0.00011
H13 0.00004 0.00010 -0.00042
H14 0.00034 0.00002 0.00000
H15 0.00156 0.00183 0.00154
H16 -0.00081 0.00035 -0.00027
H17 -0.00018 -0.00007 -0.00008
H18 -0.07502 0.12860 -0.19490
H19 0.00019 0.00005 0.00010
H20 0.00007 -0.00020 -0.00002
H21 -0.00008 -0.00006 0.00000
H22 -0.00022 0.00006 -0.00014
H23 -0.00014 0.00004 -0.00007
H24 0.00008 -0.00002 -0.00003
H25 -0.00005 0.00001 0.00001
H26 0.00002 -0.00003 -0.00002
H27 0.00037 0.00015 0.00026
H28 -0.00012 -0.00001 0.00001
H29 0.00010 0.00009 -0.00018
H30 0.00021 -0.00003 -0.00008
H31 0.00002 0.00002 -0.00001
H32 0.00002 0.00038 0.00041
H33 0.00009 0.00011 -0.00011
H34 -0.00013 -0.00031 -0.00014
H35 -0.00013 -0.00014 -0.00016
H36 -0.00018 -0.00032 -0.00021
H37 0.00011 0.00004 -0.00011
H38 -0.00001 0.00004 -0.00002
H39 0.00003 -0.00050 -0.00041
H40 0.00012 -0.00014 -0.00007
H41 -0.00005 0.00001 0.00004
H42 -0.00017 0.00002 -0.00006
Sc1 0.00012 -0.00010 -0.00006
Sc2 -0.00033 0.00008 0.00001
Sc3 -0.00017 0.00024 0.00009
Sc4 0.00016 0.00016 0.00006
Sc5 -0.00036 0.00021 0.00011
Sc6 -0.00015 0.00001 -0.00040
Sc7 0.00009 0.00008 0.00023
Sc8 0.00013 0.00012 0.00011
Sc9 0.00011 0.00002 0.00005
Sc10 -0.00019 0.00003 0.00032
Sb1 0.00001 0.00000 -0.00012
Sb2 -0.00014 0.00000 0.00012
Sb3 -0.00015 0.00006 -0.00012
Sb4 -0.00013 -0.00014 -0.00010

H18 moved by -0.00010 0.00226 0.01483; energy -48076.288681
H1 -0.00031 -0.00012 -0.00006
H2 -0.00015 0.00001 -0.00004
H3 -0.00014 0.00006 -0.00007
H4 0.00000 0.00000 0.00020
H5 -0.00014 0.00004 0.00009
H6 -0.00127 -0.00166 -0.00177
H7 0.00009 0.00004 -0.00007
H8 0.00007 -0.00010 0.00010
H9 0.00014 -0.00013 -0.00007
H10 0.00084 -0.00028 0.00020
H11 0.11782 -0.20900 0.30127
H12 0.00026 -0.00012 0.00008
H13 -0.00014 0.00024 0.00006
H14 0.00031 0.00005 -0.00002
H15 0.00154 0.00161 0.00183
H16 -0.00050 0.00074 0.00024
H17 -0.00017 -0.00008 -0.00007
H18 -0.11739 0.20754 -0.30226
H19 0.00025 0.00001 -0.00005
H20 0.00007 -0.00017 -0.00003
H21 -0.00008 -0.00005 -0.00001
H22 -0.00021 0.00006 -0.00014
H23 -0.00014 0.00003 -0.00006
H24 0.00008 -0.00002 -0.00003
H25 -0.00005 -0.00001 0.00003
H26 0.00001 -0.00003 -0.00002
H27 0.00030 0.00014 0.00014
H28 -0.00012 -0.00001 0.00002
H29 0.00028 0.00010 0.00044
H30 0.00021 -0.00004 -0.00009
H31 -0.00009 0.00001 0.00010
H32 0.00001 0.00037 0.00038
H33 0.00008 0.00011 -0.00009
H34 0.00004 0.00007 -0.00026
H35 -0.00014 -0.00009 -0.00018
H36 -0.00012 -0.00029 -0.00006
H37 -0.00021 0.00026 0.00005
H38 -0.00001 0.00004 -0.00001
H39 0.00009 -0.00045 -0.00038
H40 0.00012 -0.00014 -0.00010
H41 -0.00006 0.00002 0.00002
H42 -0.00019 0.00004 -0.00007
Sc1 0.00010 0.00000 -0.00013
Sc2 -0.00034 0.00007 0.00000
Sc3 -0.00019 0.00026 0.00015
Sc4 0.00019 0.00013 0.00019
Sc5 -0.00036 0.00025 0.00009
Sc6 -0.00016 0.00015 -0.00030
Sc7 0.00012 0.00004 0.00021
Sc8 0.00015 0.00012 0.00019
Sc9 0.00011 -0.00007 0.00014
Sc10 -0.00019 0.00007 0.00030
Sb1 0.00004 0.00002 -0.00012
Sb2 -0.00014 0.00002 0.00013
Sb3 -0.00014 0.00023 -0.00008
Sb4 -0.00015 -0.00015 -0.00013

H18 moved by 0.00010 -0.00226 -0.01483; energy -48076.288754
H1 -0.00031 -0.00011 0.00000
H2 -0.00009 0.00004 0.00002
H3 -0.00014 0.00005 -0.00004
H4 0.00002 -0.00004 0.00016
H5 -0.00015 0.00003 0.00013
H6 -0.00136 -0.00216 -0.00155
H7 0.00006 0.00001 -0.00003
H8 0.00005 -0.00013 0.00040
H9 0.00013 -0.00010 0.00000
H10 0.00063 -0.00079 -0.00004
H11 -0.10721 0.18849 -0.28935
H12 0.00027 -0.00005 0.00011
H13 0.00016 -0.00008 -0.00054
H14 0.00031 0.00001 -0.00017
H15 0.00168 0.00203 0.00149
H16 -0.00094 0.00013 -0.00057
H17 -0.00017 -0.00008 -0.00003
H18 0.10732 -0.18692 0.29012
H19 0.00018 0.00010 0.00005
H20 0.00007 -0.00014 0.00008
H21 -0.00011 -0.00003 -0.00003
H22 -0.00021 0.00007 -0.00007
H23 -0.00016 0.00002 -0.00001
H24 0.00008 -0.00002 0.00001
H25 -0.00007 -0.00005 0.00001
H26 0.00002 -0.00005 0.00001
H27 0.00030 0.00005 0.00027
H28 -0.00013 -0.00002 0.00006
H29 0.00000 -0.00007 -0.00018
H30 0.00022 -0.00001 -0.00003
H31 0.00025 0.00000 -0.00027
H32 0.00002 0.00045 0.00051
H33 0.00008 0.00011 -0.00005
H34 0.00005 -0.00006 0.00009
H35 -0.00012 -0.00012 -0.00016
H36 -0.00013 -0.00020 -0.00023
H37 0.00028 -0.00023 -0.00012
H38 0.00000 0.00003 0.00003
H39 0.00005 -0.00053 -0.00053
H40 0.00010 -0.00020 -0.00003
H41 -0.00005 0.00000 0.00013
H42 -0.00015 0.00006 -0.00009
Sc1 0.00006 0.00014 0.00024
Sc2 -0.00031 0.00010 -0.00015
Sc3 -0.00019 0.00018 -0.00011
Sc4 0.00008 -0.00003 0.00002
Sc5 -0.00037 0.00018 -0.00003
Sc6 -0.00001 0.00031 0.00020
Sc7 0.00006 0.00009 0.00009
Sc8 0.00013 0.00007 -0.00008
Sc9 0.00022 -0.00014 0.00001
Sc10 -0.00021 0.00005 0.00007
Sb1 -0.00010 -0.00017 0.00003
Sb2 -0.00012 0.00002 0.00002
Sb3 0.00005 -0.00017 0.00004
Sb4 -0.00015 -0.00011 -0.00002

H19 moved by 0.01500 0.00001 -0.00039; energy -48076.290280
H1 -0.00031 -0.00006 0.00002
H2 -0.00069 -0.00153 -0.00093
H3 -0.00036 0.00010 0.00003
H4 0.00001 -0.00003 0.00018
H5 -0.00011 0.00006 0.00005
H6 -0.00132 -0.00191 -0.00169
H7 0.00354 0.00096 -0.00574
H8 0.00006 -0.00011 0.00025
H9 0.00015 -0.00001 -0.00009
H10 0.00297 -0.00081 -0.00023
H11 0.00069 -0.00110 0.00145
H12 -0.00043 0.00104 0.00161
H13 0.00001 0.00008 -0.00023
H14 0.00363 -0.00036 0.00005
H15 0.00163 0.00185 0.00165
H16 -0.00033 0.00200 -0.00189
H17 -0.00002 -0.00047 -0.00081
H18 -0.00042 0.00114 -0.00155
H19 -0.05424 0.00825 0.00501
H20 0.00008 -0.00010 0.00003
H21 -0.00010 -0.00004 -0.00002
H22 -0.00017 0.00005 0.00008
H23 -0.00010 0.00011 0.00060
H24 -0.00004 0.00058 -0.00024
H25 -0.00006 -0.00003 0.00002
H26 -0.00004 0.00000 -0.00003
H27 0.00031 0.00010 0.00024
H28 0.00061 0.00005 0.00001
H29 0.00015 0.00001 0.00013
H30 0.00024 0.00005 0.00011
H31 0.00046 0.00058 0.00063
H32 0.00003 0.00041 0.00047
H33 -0.00007 -0.00053 0.00042
H34 0.00004 0.00001 -0.00009
H35 0.00652 -0.00328 0.00519
H36 -0.00013 -0.00028 -0.00015
H37 0.00043 -0.00060 0.00054
H38 0.00006 0.00035 0.00050
H39 0.00004 -0.00048 -0.00047
H40 0.00433 -0.00002 0.00069
H41 -0.00005 0.00001 0.00015
H42 -0.00016 0.00005 -0.00008
Sc1 0.01556 -0.00810 -0.00755
Sc2 0.00006 0.00002 0.00210
Sc3 -0.00029 0.00022 -0.00006
Sc4 -0.00162 0.00059 -0.00010
Sc5 0.00059 -0.00044 -0.00053
Sc6 0.00688 0.00156 0.00010
Sc7 0.00008 0.00018 -0.00059
Sc8 0.00026 0.00011 0.00000
Sc9 0.01187 -0.00048 0.00074
Sc10 -0.00101 0.00027 -0.00040
Sb1 -0.00121 0.00094 0.00002
Sb2 -0.00023 -0.00002 -0.00001
Sb3 0.00232 -0.00071 0.00045
Sb4 -0.00006 -0.00023 -0.00008

H19 moved by -0.01500 -0.00001 0.00039; energy -48076.290272
H1 -0.00031 -0.00017 -0.00007
H2 0.00043 0.00155 0.00088
H3 0.00007 0.00001 -0.00012
H4 0.00001 -0.00002 0.00018
H5 -0.00017 0.00001 0.00017
H6 -0.00131 -0.00190 -0.00163
H7 -0.00340 -0.00093 0.00559
H8 0.00005 -0.00011 0.00025
H9 0.00012 -0.00022 0.00001
H10 -0.00150 -0.00026 0.00042
H11 0.00073 -0.00107 0.00149
H12 0.00096 -0.00101 -0.00124
H13 0.00002 0.00008 -0.00024
H14 -0.00301 0.00044 -0.00025
H15 0.00158 0.00178 0.00167
H16 -0.00112 -0.00113 0.00160
H17 -0.00034 0.00032 0.00070
H18 -0.00045 0.00109 -0.00162
H19 0.05481 -0.00644 -0.00443
H20 0.00006 -0.00021 0.00003
H21 -0.00009 -0.00004 -0.00002
H22 -0.00026 0.00008 -0.00029
H23 -0.00019 -0.00010 -0.00067
H24 0.00020 -0.00062 0.00023
H25 -0.00006 -0.00003 0.00002
H26 0.00007 -0.00008 0.00002
H27 0.00030 0.00009 0.00016
H28 -0.00086 -0.00006 0.00006
H29 0.00013 0.00002 0.00013
H30 0.00019 -0.00010 -0.00023
H31 -0.00031 -0.00057 -0.00078
H32 -0.00001 0.00042 0.00043
H33 0.00025 0.00074 -0.00056
H34 0.00005 0.00001 -0.00008
H35 -0.00681 0.00308 -0.00560
H36 -0.00011 -0.00021 -0.00014
H37 -0.00036 0.00064 -0.00059
H38 -0.00006 -0.00029 -0.00048
H39 0.00010 -0.00049 -0.00043
H40 -0.00412 -0.00031 -0.00083
H41 -0.00006 0.00001 0.00000
H42 -0.00018 0.00005 -0.00008
Sc1 -0.01428 0.00728 0.00715
Sc2 -0.00070 0.00014 -0.00224
Sc3 -0.00009 0.00022 0.00010
Sc4 0.00187 -0.00050 0.00031
Sc5 -0.00130 0.00084 0.00054
Sc6 -0.00821 -0.00193 -0.00037
Sc7 0.00009 -0.00005 0.00089
Sc8 0.00002 0.00009 0.00012
Sc9 -0.01152 0.00025 -0.00055
Sc10 0.00060 -0.00015 0.00078
Sb1 0.00113 -0.00107 -0.00010
Sb2 -0.00003 0.00007 0.00017
Sb3 -0.00241 0.00076 -0.00049
Sb4 -0.00024 -0.00003 -0.00007

H19 moved by 0.00353 0.01458 -0.00017; energy -48076.290332
H1 -0.00030 0.00037 0.00014
H2 -0.00042 0.00061 0.00040
H3 -0.00015 -0.00086 -0.00212
H4 0.00000 -0.00001 0.00016
H5 -0.00016 0.00029 -0.00012
H6 -0.00134 -0.00192 -0.00172
H7 0.00308 0.00067 -0.00440
H8 0.00006 -0.00011 0.00025
H9 0.00007 -0.00001 0.00043
H10 0.00151 -0.00101 0.00039
H11 0.00070 -0.00109 0.00146
H12 0.00058 0.00519 0.00735
H13 0.00001 0.00008 -0.00024
H14 0.00124 -0.00118 -0.00004
H15 0.00164 0.00186 0.00168
H16 -0.00062 0.00110 -0.00096
H17 -0.00023 -0.00013 0.00048
H18 -0.00042 0.00112 -0.00162
H19 -0.00513 -0.04734 0.00108
H20 0.00007 -0.00009 0.00008
H21 -0.00008 -0.00007 -0.00002
H22 -0.00021 0.00064 -0.00009
H23 0.00033 0.00497 0.00059
H24 0.00073 0.00075 -0.00094
H25 -0.00005 -0.00001 0.00000
H26 0.00005 0.00027 -0.00042
H27 0.00031 0.00009 0.00018
H28 -0.00001 -0.00021 -0.00022
H29 0.00014 0.00002 0.00013
H30 0.00027 0.00006 0.00062
H31 0.00023 0.00003 -0.00001
H32 0.00002 0.00041 0.00045
H33 -0.00135 0.00039 -0.00092
H34 0.00004 0.00000 -0.00008
H35 -0.00182 0.00012 -0.00144
H36 -0.00012 -0.00022 -0.00012
H37 -0.00003 0.00004 -0.00009
H38 0.00009 0.00028 0.00048
H39 0.00006 -0.00049 -0.00045
H40 -0.00013 -0.00060 0.00338
H41 -0.00005 0.00010 0.00009
H42 -0.00018 0.00003 -0.00008
Sc1 -0.00035 0.01537 0.00406
Sc2 -0.00054 0.00066 0.00213
Sc3 -0.00021 0.00015 -0.00013
Sc4 0.00016 0.00044 -0.00156
Sc5 -0.00066 -0.00176 -0.00210
Sc6 0.00026 0.00969 -0.00064
Sc7 0.00048 0.00018 0.00113
Sc8 0.00015 -0.00003 -0.00007
Sc9 0.00164 0.00553 -0.00592
Sc10 0.00018 -0.00197 -0.00122
Sb1 0.00139 0.00546 0.00057
Sb2 -0.00021 -0.00015 0.00009
Sb3 -0.00059 0.00247 -0.00003
Sb4 -0.00011 -0.00018 -0.00012

H19 moved by -0.00353 -0.01458 0.00017; energy -48076.290330
H1 -0.00032 -0.00060 -0.00020
H2 0.00019 -0.00054 -0.00041
H3 -0.00013 0.00094 0.00197
H4 0.00002 -0.00004 0.00020
H5 -0.00014 -0.00022 0.00034
H6 -0.00129 -0.00189 -0.00160
H7 -0.00300 -0.00065 0.00435
H8 0.00006 -0.00011 0.00025
H9 0.00020 -0.00022 -0.00051
H10 0.00000 -0.00004 -0.00023
H11 0.00073 -0.00108 0.00148
H12 -0.00005 -0.00529 -0.00717
H13 0.00002 0.00008 -0.00024
H14 -0.00062 0.00122 -0.00015
H15 0.00157 0.00177 0.00164
H16 -0.00081 -0.00020 0.00064
H17 -0.00012 -0.00002 -0.00057
H18 -0.00045 0.00111 -0.00155
H19 0.00625 0.04709 0.00006
H20 0.00007 -0.00022 -0.00002
H21 -0.00011 -0.00001 -0.00002
H22 -0.00021 -0.00052 -0.00012
H23 -0.00063 -0.00491 -0.00067
H24 -0.00054 -0.00081 0.00092
H25 -0.00007 -0.00005 0.00004
H26 -0.00002 -0.00035 0.00040
H27 0.00029 0.00010 0.00022
H28 -0.00024 0.00018 0.00030
H29 0.00014 0.00001 0.00014
H30 0.00016 -0.00010 -0.00075
H31 -0.00008 -0.00004 -0.00017
H32 0.00001 0.00041 0.00045
H33 0.00147 -0.00019 0.00078
H34 0.00005 0.00001 -0.00009
H35 0.00172 -0.00042 0.00121
H36 -0.00012 -0.00027 -0.00016
H37 0.00009 0.00001 0.00002
H38 -0.00010 -0.00021 -0.00046
H39 0.00008 -0.00049 -0.00045
H40 0.00031 0.00025 -0.00357
H41 -0.00006 -0.00008 0.00006
H42 -0.00016 0.00008 -0.00008
Sc1 0.00083 -0.01539 -0.00405
Sc2 -0.00013 -0.00048 -0.00229
Sc3 -0.00017 0.00029 0.00018
Sc4 0.00010 -0.00032 0.00179
Sc5 -0.00007 0.00219 0.00215
Sc6 -0.00137 -0.00993 0.00041
Sc7 -0.00029 -0.00004 -0.00083
Sc8 0.00014 0.00022 0.00019
Sc9 -0.00137 -0.00452 0.00515
Sc10 -0.00058 0.00211 0.00162
Sb1 -0.00142 -0.00562 -0.00065
Sb2 -0.00005 0.00020 0.00006
Sb3 0.00045 -0.00236 -0.00002
Sb4 -0.00019 -0.00007 -0.00004

H19 moved by -0.00010 0.00226 0.01483; energy -48076.290350
H1 -0.00031 0.00017 0.00024
H2 -0.00033 -0.00006 -0.00033
H3 -0.00010 0.00032 -0.00018
H4 0.00000 0.00000 0.00018
H5 -0.00019 0.00003 0.00010
H6 -0.00130 -0.00187 -0.00156
H7 -0.00286 -0.00122 0.00244
H8 0.00005 -0.00010 0.00023
H9 0.00000 -0.00003 0.00003
H10 -0.00137 -0.00023 0.00038
H11 0.00070 -0.00102 0.00144
H12 0.00049 0.00802 0.00586
H13 0.00002 0.00007 -0.00021
H14 0.00010 -0.00017 -0.00096
H15 0.00158 0.00174 0.00160
H16 -0.00217 -0.00134 0.00172
H17 -0.00029 0.00010 0.00030
H18 -0.00040 0.00100 -0.00163
H19 0.00515 -0.00844 -0.04397
H20 0.00005 -0.00016 0.00021
H21 -0.00008 -0.00004 -0.00001
H22 -0.00022 0.00003 -0.00018
H23 -0.00006 -0.00153 -0.00017
H24 0.00001 -0.00010 0.00005
H25 -0.00004 -0.00001 0.00002
H26 0.00008 0.00000 -0.00002
H27 0.00030 0.00012 0.00030
H28 -0.00034 -0.00006 -0.00015
H29 0.00013 0.00001 0.00016
H30 0.00033 -0.00001 0.00008
H31 0.00085 0.00068 0.00069
H32 0.00002 0.00039 0.00048
H33 0.00012 0.00012 -0.00027
H34 0.00005 0.00002 -0.00010
H35 0.00284 -0.00181 0.00037
H36 -0.00014 -0.00031 -0.00020
H37 0.00056 -0.00078 0.00070
H38 0.00016 -0.00007 0.00021
H39 0.00006 -0.00048 -0.00049
H40 -0.00077 -0.00044 -0.00066
H41 -0.00004 0.00000 0.00013
H42 -0.00019 0.00004 -0.00007
Sc1 -0.00411 0.00795 0.01187
Sc2 -0.00050 -0.00007 -0.00066
Sc3 -0.00007 0.00028 -0.00012
Sc4 0.00023 0.00010 0.00194
Sc5 -0.00005 -0.00091 -0.00103
Sc6 0.00259 0.00451 0.01134
Sc7 0.00001 0.00028 0.00011
Sc8 0.00002 0.00015 -0.00016
Sc9 0.00067 -0.00498 0.01162
Sc10 -0.00052 0.00025 0.00081
Sb1 0.00066 -0.00105 -0.00133
Sb2 -0.00020 -0.00001 0.00027
Sb3 -0.00108 0.00101 -0.00148
Sb4 -0.00011 -0.00007 -0.00003

H19 moved by 0.00010 -0.00226 -0.01483; energy -48076.290351
H1 -0.00032 -0.00040 -0.00031
H2 0.00010 0.00013 0.00032
H3 -0.00019 -0.00022 0.00008
H4 0.00002 -0.00004 0.00018
H5 -0.00010 0.00004 0.00013
H6 -0.00133 -0.00194 -0.00176
H7 0.00304 0.00129 -0.00254
H8 0.00007 -0.00012 0.00026
H9 0.00027 -0.00020 -0.00010
H10 0.00282 -0.00083 -0.00020
H11 0.00073 -0.00116 0.00150
H12 0.00003 -0.00832 -0.00570
H13 0.00001 0.00009 -0.00027
H14 0.00052 0.00023 0.00076
H15 0.00164 0.00189 0.00172
H16 0.00066 0.00218 -0.00200
H17 -0.00007 -0.00024 -0.00040
H18 -0.00047 0.00122 -0.00155
H19 -0.00489 0.00853 0.04377
H20 0.00009 -0.00016 -0.00016
H21 -0.00011 -0.00003 -0.00003
H22 -0.00020 0.00011 -0.00003
H23 -0.00025 0.00160 0.00009
H24 0.00015 0.00005 -0.00007
H25 -0.00008 -0.00005 0.00003
H26 -0.00005 -0.00008 0.00001
H27 0.00030 0.00007 0.00011
H28 0.00009 0.00003 0.00024
H29 0.00015 0.00002 0.00011
H30 0.00009 -0.00003 -0.00020
H31 -0.00067 -0.00067 -0.00083
H32 0.00000 0.00043 0.00042
H33 0.00004 0.00010 0.00012
H34 0.00004 0.00000 -0.00007
H35 -0.00309 0.00161 -0.00068
H36 -0.00010 -0.00018 -0.00008
H37 -0.00047 0.00080 -0.00074
H38 -0.00017 0.00014 -0.00019
H39 0.00009 -0.00049 -0.00041
H40 0.00098 0.00009 0.00055
H41 -0.00006 0.00002 0.00002
H42 -0.00015 0.00007 -0.00009
Sc1 0.00450 -0.00795 -0.01170
Sc2 -0.00014 0.00024 0.00049
Sc3 -0.00031 0.00016 0.00017
Sc4 0.00003 0.00001 -0.00173
Sc5 -0.00068 0.00131 0.00107
Sc6 -0.00278 -0.00405 -0.01135
Sc7 0.00016 -0.00014 0.00019
Sc8 0.00026 0.00005 0.00027
Sc9 -0.00035 0.00506 -0.01149
Sc10 0.00012 -0.00014 -0.00044
Sb1 -0.00071 0.00090 0.00125
Sb2 -0.00007 0.00006 -0.00011
Sb3 0.00097 -0.00093 0.00145
Sb4 -0.00018 -0.00019 -0.00012

H20 moved by 0.01500 0.00001 -0.00039; energy -48076.290039
H1 -0.00106 0.00010 0.00026
H2 -0.00010 0.00011 0.00000
H3 -0.00016 0.00016 -0.00032
H4 -0.00075 0.00099 -0.00292
H5 -0.00034 -0.00170 0.00170
H6 -0.00135 -0.00192 -0.00160
H7 0.00004 0.00001 -0.00006
H8 -0.00007 -0.00011 0.00023
H9 0.00021 0.00047 0.00186
H10 0.00075 -0.00053 0.00008
H11 0.00075 -0.00110 0.00147
H12 0.00028 -0.00012 0.00003
H13 0.00007 0.00009 -0.00023
H14 0.00032 0.00002 -0.00009
H15 0.00166 0.00183 0.00160
H16 -0.00072 0.00045 -0.00016
H17 -0.00025 -0.00003 0.00001
H18 -0.00046 0.00112 -0.00158
H19 0.00023 0.00005 -0.00002
H20 -0.08622 0.00131 0.00255
H21 0.00376 -0.00307 0.00112
H22 0.00447 0.00013 -0.00018
H23 -0.00006 -0.00005 -0.00008
H24 -0.00009 -0.00001 -0.00003
H25 -0.00044 -0.00100 0.00325
H26 -0.00001 0.00209 -0.00184
H27 0.00032 0.00010 0.00013
H28 -0.00017 -0.00017 0.00019
H29 -0.00013 0.00005 0.00016
H30 0.00004 -0.00057 -0.00240
H31 0.00007 0.00000 -0.00007
H32 0.00006 0.00043 0.00046
H33 0.00011 0.00007 0.00000
H34 0.00031 -0.00002 -0.00008
H35 -0.00009 -0.00013 -0.00016
H36 -0.00014 -0.00025 -0.00003
H37 0.00004 0.00002 -0.00004
H38 0.00019 -0.00014 -0.00012
H39 0.00014 -0.00050 -0.00046
H40 0.00019 -0.00015 -0.00004
H41 0.00459 0.00021 0.00004
H42 0.00435 0.00334 -0.00188
Sc1 0.00015 0.00005 0.00011
Sc2 0.00216 0.00007 -0.00002
Sc3 0.03383 0.01756 0.00870
Sc4 0.00016 0.00005 0.00005
Sc5 0.00033 0.00027 0.00020
Sc6 -0.00013 0.00024 0.00003
Sc7 -0.00161 0.00018 0.00024
Sc8 0.03313 -0.02093 -0.00976
Sc9 0.00012 -0.00003 0.00016
Sc10 -0.00121 -0.00006 -0.00015
Sb1 -0.00006 -0.00007 -0.00004
Sb2 -0.00118 0.00153 -0.00052
Sb3 -0.00002 0.00003 0.00001
Sb4 0.00398 -0.00049 0.00017

H20 moved by -0.01500 -0.00001 0.00039; energy -48076.290037
H1 0.00044 -0.00044 -0.00057
H2 -0.00014 -0.00005 -0.00003
H3 -0.00012 -0.00005 0.00022
H4 0.00075 -0.00106 0.00330
H5 0.00004 0.00174 -0.00146
H6 -0.00128 -0.00189 -0.00172
H7 0.00010 0.00004 -0.00004
H8 0.00019 -0.00010 0.00026
H9 0.00002 -0.00071 -0.00192
H10 0.00073 -0.00052 0.00009
H11 0.00068 -0.00108 0.00147
H12 0.00024 -0.00006 0.00016
H13 -0.00005 0.00007 -0.00024
H14 0.00030 0.00004 -0.00011
H15 0.00155 0.00180 0.00172
H16 -0.00071 0.00043 -0.00015
H17 -0.00010 -0.00012 -0.00010
H18 -0.00041 0.00111 -0.00158
H19 0.00021 0.00005 0.00003
H20 0.08631 -0.00390 -0.00474
H21 -0.00400 0.00306 -0.00118
H22 -0.00489 -0.00001 -0.00004
H23 -0.00024 0.00010 0.00000
H24 0.00025 -0.00003 0.00000
H25 0.00033 0.00092 -0.00318
H26 0.00005 -0.00219 0.00184
H27 0.00028 0.00009 0.00028
H28 -0.00007 0.00015 -0.00010
H29 0.00041 -0.00001 0.00011
H30 0.00045 0.00051 0.00231
H31 0.00008 0.00001 -0.00009
H32 -0.00004 0.00039 0.00043
H33 0.00005 0.00016 -0.00014
H34 -0.00022 0.00003 -0.00009
H35 -0.00018 -0.00007 -0.00017
H36 -0.00010 -0.00024 -0.00026
H37 0.00003 0.00001 -0.00002
H38 -0.00020 0.00020 0.00014
H39 0.00000 -0.00048 -0.00045
H40 0.00003 -0.00020 -0.00009
H41 -0.00470 -0.00022 0.00011
H42 -0.00461 -0.00316 0.00169
Sc1 0.00001 0.00008 0.00001
Sc2 -0.00281 0.00007 -0.00013
Sc3 -0.03202 -0.01603 -0.00750
Sc4 0.00011 0.00004 0.00016
Sc5 -0.00106 0.00022 -0.00009
Sc6 -0.00003 0.00022 -0.00013
Sc7 0.00177 -0.00004 0.00002
Sc8 -0.03502 0.02240 0.01114
Sc9 0.00021 -0.00019 -0.00001
Sc10 0.00082 0.00018 0.00054
Sb1 -0.00001 -0.00008 -0.00005
Sb2 0.00091 -0.00151 0.00064
Sb3 -0.00008 0.00005 -0.00005
Sb4 -0.00428 0.00027 -0.00032

H20 moved by 0.00353 0.01458 -0.00017; energy -48076.290427
H1 -0.00031 -0.00109 0.00061
H2 -0.00018 0.00004 0.00014
H3 -0.00011 0.00013 -0.00034
H4 -0.00087 0.00172 -0.00040
H5 -0.00174 -0.00118 -0.00039
H6 -0.00133 -0.00194 -0.00169
H7 0.00008 0.00005 -0.00039
H8 0.00003 -0.00018 0.00023
H9 0.00016 0.00047 0.00072
H10 0.00075 -0.00053 0.00009
H11 0.00072 -0.00112 0.00151
H12 0.00030 -0.00008 0.00012
H13 0.00002 0.00011 -0.00027
H14 0.00027 0.00007 -0.00011
H15 0.00163 0.00185 0.00169
H16 -0.00071 0.00045 -0.00015
H17 -0.00008 -0.00013 -0.00008
H18 -0.00043 0.00115 -0.00160
H19 0.00027 0.00011 -0.00001
H20 -0.01859 -0.03103 -0.01665
H21 -0.00041 -0.00105 -0.00047
H22 0.00091 -0.00147 0.00273
H23 -0.00007 0.00004 0.00014
H24 0.00002 0.00002 -0.00016
H25 0.00083 0.00131 0.00068
H26 0.00150 -0.00046 -0.00131
H27 0.00029 0.00006 0.00013
H28 -0.00019 -0.00003 -0.00021
H29 0.00012 0.00078 0.00069
H30 -0.00009 0.00032 -0.00019
H31 0.00008 -0.00001 -0.00008
H32 0.00006 0.00035 0.00044
H33 0.00009 -0.00002 0.00050
H34 0.00009 -0.00022 0.00027
H35 -0.00013 -0.00021 -0.00020
H36 -0.00012 -0.00022 -0.00004
H37 0.00003 0.00004 -0.00003
H38 -0.00007 -0.00003 -0.00002
H39 0.00006 -0.00041 -0.00047
H40 0.00012 -0.00013 0.00013
H41 0.00085 -0.00009 0.00009
H42 0.00175 0.00011 -0.00137
Sc1 0.00011 0.00005 0.00004
Sc2 0.00013 -0.00142 0.00348
Sc3 0.01764 0.01759 0.00702
Sc4 0.00036 0.00033 0.00005
Sc5 -0.00021 0.00094 0.00018
Sc6 -0.00010 0.00011 -0.00020
Sc7 0.00037 0.00136 0.00060
Sc8 -0.00407 0.00967 0.00456
Sc9 -0.00011 0.00018 -0.00004
Sc10 -0.00039 -0.00092 -0.00089
Sb1 -0.00005 -0.00001 -0.00003
Sb2 0.00049 0.00372 0.00129
Sb3 -0.00005 0.00003 -0.00005
Sb4 0.00031 0.00079 -0.00037

H20 moved by -0.00353 -0.01458 0.00017; energy -48076.290430
H1 -0.00031 0.00080 -0.00076
H2 -0.00005 0.00002 -0.00017
H3 -0.00017 -0.00003 0.00024
H4 0.00088 -0.00178 0.00073
H5 0.00147 0.00124 0.00063
H6 -0.00130 -0.00186 -0.00163
H7 0.00007 0.00000 0.00030
H8 0.00009 -0.00004 0.00027
H9 0.00011 -0.00070 -0.00080
H10 0.00074 -0.00052 0.00009
H11 0.00070 -0.00105 0.00143
H12 0.00022 -0.00009 0.00007
H13 0.00000 0.00005 -0.00021
H14 0.00035 -0.00001 -0.00009
H15 0.00159 0.00178 0.00163
H16 -0.00072 0.00043 -0.00017
H17 -0.00027 -0.00002 -0.00002
H18 -0.00044 0.00107 -0.00156
H19 0.00016 0.00000 0.00002
H20 0.01781 0.03104 0.01649
H21 0.00025 0.00097 0.00044
H22 -0.00130 0.00160 -0.00292
H23 -0.00023 0.00002 -0.00022
H24 0.00014 -0.00006 0.00013
H25 -0.00093 -0.00136 -0.00066
H26 -0.00150 0.00039 0.00132
H27 0.00031 0.00013 0.00028
H28 -0.00005 0.00001 0.00030
H29 0.00016 -0.00076 -0.00045
H30 0.00052 -0.00037 0.00006
H31 0.00008 0.00001 -0.00008
H32 -0.00003 0.00047 0.00046
H33 0.00007 0.00024 -0.00064
H34 0.00000 0.00023 -0.00044
H35 -0.00013 0.00000 -0.00014
H36 -0.00012 -0.00027 -0.00025
H37 0.00003 0.00000 -0.00003
H38 0.00005 0.00009 0.00003
H39 0.00009 -0.00057 -0.00043
H40 0.00010 -0.00021 -0.00026
H41 -0.00095 0.00012 0.00005
H42 -0.00207 -0.00003 0.00120
Sc1 0.00006 0.00009 0.00008
Sc2 -0.00079 0.00161 -0.00370
Sc3 -0.01730 -0.01712 -0.00659
Sc4 -0.00009 -0.00024 0.00017
Sc5 -0.00051 -0.00050 -0.00010
Sc6 -0.00006 0.00034 0.00010
Sc7 -0.00019 -0.00120 -0.00026
Sc8 0.00447 -0.00978 -0.00451
Sc9 0.00045 -0.00039 0.00020
Sc10 -0.00001 0.00101 0.00126
Sb1 -0.00001 -0.00014 -0.00006
Sb2 -0.00076 -0.00363 -0.00110
Sb3 -0.00006 0.00005 0.00001
Sb4 -0.00061 -0.00108 0.00022

H20 moved by -0.00010 0.00226 0.01483; energy -48076.290269
H1 -0.00029 0.00474 0.01019
H2 -0.00009 0.00002 0.00029
H3 -0.00011 0.00000 -0.00019
H4 -0.00144 0.00055 -0.00162
H5 -0.00023 -0.00001 0.00042
H6 -0.00137 -0.00200 -0.00171
H7 0.00009 -0.00029 0.00011
H8 0.00005 -0.00019 0.00046
H9 0.00102 0.00073 0.00030
H10 0.00073 -0.00052 0.00008
H11 0.00072 -0.00112 0.00156
H12 0.00028 0.00018 0.00061
H13 0.00001 0.00016 -0.00050
H14 0.00032 0.00007 0.00006
H15 0.00166 0.00192 0.00169
H16 -0.00071 0.00047 -0.00012
H17 -0.00002 0.00002 -0.00011
H18 -0.00044 0.00117 -0.00165
H19 0.00023 0.00011 0.00018
H20 0.00341 -0.02338 -0.05257
H21 0.00464 -0.00279 0.00108
H22 -0.00011 -0.00093 0.00084
H23 -0.00017 0.00002 0.00030
H24 0.00006 -0.00020 0.00077
H25 0.00128 0.00059 -0.00193
H26 0.00017 -0.00029 0.00036
H27 0.00026 0.00001 0.00012
H28 -0.00018 0.00002 -0.00001
H29 0.00018 0.00123 0.00062
H30 -0.00071 0.00070 0.00033
H31 0.00009 -0.00002 -0.00009
H32 0.00006 0.00041 0.00077
H33 0.00009 -0.00006 0.00013
H34 0.00006 -0.00025 0.00095
H35 -0.00013 -0.00025 -0.00023
H36 -0.00010 -0.00019 -0.00011
H37 0.00004 0.00008 0.00001
H38 -0.00023 0.00040 -0.00008
H39 0.00003 -0.00061 -0.00065
H40 0.00010 -0.00010 0.00011
H41 -0.00024 0.00027 -0.00076
H42 -0.00554 -0.00273 0.00170
Sc1 -0.00002 0.00018 -0.00020
Sc2 -0.00028 0.00221 -0.00108
Sc3 0.01293 0.00964 0.02074
Sc4 -0.00008 0.00035 0.00007
Sc5 -0.00047 -0.00249 -0.00182
Sc6 0.00000 0.00012 -0.00050
Sc7 0.00003 0.00021 -0.00002
Sc8 -0.01525 0.01263 0.02389
Sc9 0.00039 0.00009 0.00006
Sc10 -0.00016 -0.00039 -0.00107
Sb1 -0.00013 -0.00004 0.00018
Sb2 -0.00027 -0.00045 -0.00093
Sb3 0.00008 0.00003 0.00012
Sb4 -0.00023 -0.00006 -0.00122

H20 moved by 0.00010 -0.00226 -0.01483; energy -48076.290271
H1 -0.00033 -0.00487 -0.01006
H2 -0.00014 0.00004 -0.00032
H3 -0.00017 0.00010 0.00006
H4 0.00156 -0.00066 0.00199
H5 -0.00008 0.00010 -0.00021
H6 -0.00126 -0.00180 -0.00160
H7 0.00006 0.00033 -0.00021
H8 0.00007 -0.00003 0.00004
H9 -0.00074 -0.00095 -0.00038
H10 0.00075 -0.00053 0.00009
H11 0.00070 -0.00105 0.00138
H12 0.00024 -0.00035 -0.00042
H13 0.00002 0.00001 0.00003
H14 0.00030 -0.00001 -0.00025
H15 0.00155 0.00171 0.00163
H16 -0.00072 0.00041 -0.00019
H17 -0.00033 -0.00017 0.00001
H18 -0.00043 0.00105 -0.00152
H19 0.00020 -0.00001 -0.00017
H20 -0.00309 0.02250 0.05243
H21 -0.00496 0.00280 -0.00110
H22 -0.00031 0.00105 -0.00106
H23 -0.00013 0.00003 -0.00038
H24 0.00010 0.00015 -0.00079
H25 -0.00152 -0.00072 0.00201
H26 -0.00012 0.00023 -0.00039
H27 0.00034 0.00018 0.00028
H28 -0.00007 -0.00004 0.00008
H29 0.00010 -0.00123 -0.00039
H30 0.00112 -0.00074 -0.00046
H31 0.00006 0.00002 -0.00008
H32 -0.00003 0.00041 0.00013
H33 0.00007 0.00028 -0.00028
H34 0.00003 0.00025 -0.00115
H35 -0.00013 0.00004 -0.00011
H36 -0.00014 -0.00030 -0.00018
H37 0.00003 -0.00004 -0.00008
H38 0.00021 -0.00033 0.00010
H39 0.00011 -0.00036 -0.00024
H40 0.00012 -0.00024 -0.00024
H41 0.00013 -0.00025 0.00091
H42 0.00537 0.00293 -0.00185
Sc1 0.00018 -0.00004 0.00033
Sc2 -0.00037 -0.00205 0.00097
Sc3 -0.01278 -0.00903 -0.02072
Sc4 0.00035 -0.00026 0.00016
Sc5 -0.00026 0.00290 0.00189
Sc6 -0.00016 0.00033 0.00040
Sc7 0.00014 -0.00009 0.00033
Sc8 0.01484 -0.01214 -0.02371
Sc9 -0.00005 -0.00030 0.00011
Sc10 -0.00024 0.00052 0.00145
Sb1 0.00007 -0.00011 -0.00027
Sb2 0.00000 0.00046 0.00105
Sb3 -0.00019 0.00005 -0.00017
Sb4 -0.00007 -0.00019 0.00105

H21 moved by 0.01500 0.00001 -0.00039; energy -48076.288631
H1 -0.00054 0.00011 0.00084
H2 -0.00007 0.00006 0.00002
H3 -0.00014 0.00004 -0.00012
H4 0.26439 -0.24254 -0.02312
H5 -0.00001 0.00002 0.00029
H6 -0.00130 -0.00181 -0.00148
H7 0.00007 0.00000 -0.00003
H8 0.00013 -0.00005 0.00036
H9 0.00033 0.00003 0.00015
H10 0.00074 -0.00052 0.00008
H11 0.00076 -0.00107 0.00144
H12 0.00027 -0.00005 0.00018
H13 0.00011 0.00023 -0.00028
H14 0.00032 0.00005 -0.00009
H15 0.00160 0.00173 0.00147
H16 -0.00072 0.00044 -0.00015
H17 -0.00032 -0.00008 0.00000
H18 -0.00047 0.00111 -0.00157
H19 0.00021 0.00007 0.00001
H20 0.00404 -0.00139 0.00507
H21 -0.27541 0.24505 0.01331
H22 0.00029 0.00007 -0.00046
H23 -0.00017 0.00003 -0.00003
H24 0.00006 -0.00005 0.00011
H25 -0.00011 -0.00008 0.00040
H26 0.00004 0.00034 -0.00040
H27 0.00030 0.00011 0.00020
H28 -0.00013 -0.00006 0.00006
H29 0.00008 0.00007 0.00019
H30 0.00011 -0.00057 -0.00074
H31 0.00007 0.00001 -0.00008
H32 0.00019 0.00005 0.00047
H33 0.00006 0.00015 -0.00013
H34 0.00009 0.00006 0.00002
H35 -0.00013 -0.00008 -0.00019
H36 -0.00014 -0.00027 -0.00017
H37 0.00004 0.00001 -0.00004
H38 0.00016 0.00011 0.00007
H39 0.00021 -0.00039 -0.00026
H40 0.00012 -0.00017 -0.00008
H41 0.00121 0.00098 -0.00176
H42 0.00105 0.00031 -0.00020
Sc1 0.00006 0.00007 0.00002
Sc2 0.00005 0.00037 -0.00045
Sc3 -0.00197 -0.00013 -0.00085
Sc4 0.00006 0.00007 0.00010
Sc5 -0.00033 -0.00014 -0.00039
Sc6 -0.00007 0.00020 -0.00013
Sc7 -0.00047 -0.00045 0.00056
Sc8 0.00555 -0.00110 0.00709
Sc9 0.00024 -0.00010 0.00007
Sc10 -0.00047 0.00007 0.00032
Sb1 -0.00004 -0.00009 -0.00006
Sb2 -0.00044 0.00001 0.00032
Sb3 -0.00004 0.00005 0.00001
Sb4 0.00045 -0.00091 -0.00007

H21 moved by -0.01500 -0.00001 0.00039; energy -48076.288684
H1 -0.00007 -0.00034 -0.00091
H2 -0.00016 -0.00001 -0.00005
H3 -0.00014 0.00006 0.00000
H4 -0.25411 0.22099 0.02192
H5 -0.00028 0.00005 -0.00007
H6 -0.00133 -0.00199 -0.00184
H7 0.00008 0.00005 -0.00007
H8 -0.00001 -0.00017 0.00013
H9 -0.00006 -0.00026 -0.00023
H10 0.00074 -0.00053 0.00009
H11 0.00066 -0.00110 0.00150
H12 0.00025 -0.00012 0.00001
H13 -0.00009 -0.00007 -0.00019
H14 0.00030 0.00001 -0.00011
H15 0.00161 0.00190 0.00185
H16 -0.00071 0.00044 -0.00017
H17 -0.00002 -0.00007 -0.00011
H18 -0.00040 0.00112 -0.00160
H19 0.00022 0.00004 -0.00001
H20 -0.00391 0.00106 -0.00501
H21 0.26518 -0.22359 -0.01153
H22 -0.00072 0.00006 0.00024
H23 -0.00013 0.00002 -0.00005
H24 0.00010 0.00000 -0.00014
H25 -0.00005 0.00000 -0.00036
H26 -0.00001 -0.00042 0.00039
H27 0.00030 0.00009 0.00021
H28 -0.00012 0.00004 0.00002
H29 0.00020 -0.00005 0.00008
H30 0.00032 0.00052 0.00061
H31 0.00008 -0.00001 -0.00008
H32 -0.00016 0.00077 0.00042
H33 0.00011 0.00007 -0.00002
H34 0.00000 -0.00005 -0.00019
H35 -0.00014 -0.00013 -0.00015
H36 -0.00010 -0.00022 -0.00012
H37 0.00003 0.00003 -0.00003
H38 -0.00019 -0.00005 -0.00006
H39 -0.00007 -0.00058 -0.00065
H40 0.00010 -0.00017 -0.00005
H41 -0.00134 -0.00098 0.00194
H42 -0.00142 -0.00021 0.00005
Sc1 0.00011 0.00007 0.00010
Sc2 -0.00071 -0.00019 0.00032
Sc3 0.00163 0.00056 0.00088
Sc4 0.00021 0.00002 0.00012
Sc5 -0.00039 0.00057 0.00047
Sc6 -0.00010 0.00025 0.00003
Sc7 0.00066 0.00059 -0.00026
Sc8 -0.00541 0.00131 -0.00721
Sc9 0.00009 -0.00011 0.00009
Sc10 0.00007 0.00004 0.00006
Sb1 -0.00002 -0.00006 -0.00004
Sb2 0.00018 0.00003 -0.00017
Sb3 -0.00007 0.00003 -0.00006
Sb4 -0.00076 0.00067 -0.00012

H21 moved by 0.00353 0.01458 -0.00017; energy -48076.289867
H1 0.00002 -0.00022 0.00013
H2 -0.00012 0.00001 0.00001
H3 -0.00015 0.00006 -0.00001
H4 -0.15899 0.14851 0.01231
H5 -0.00018 0.00007 0.00013
H6 -0.00135 -0.00195 -0.00177
H7 0.00007 -0.00001 -0.00002
H8 0.00016 -0.00007 0.00042
H9 0.00014 -0.00006 -0.00003
H10 0.00074 -0.00053 0.00009
H11 0.00072 -0.00114 0.00152
H12 0.00023 -0.00009 0.00007
H13 0.00007 0.00012 -0.00037
H14 0.00031 0.00000 -0.00010
H15 0.00162 0.00183 0.00184
H16 -0.00072 0.00044 -0.00016
H17 -0.00005 -0.00017 -0.00009
H18 -0.00046 0.00114 -0.00160
H19 0.00021 0.00003 0.00000
H20 -0.00206 -0.00074 -0.00153
H21 0.15992 -0.15190 -0.00730
H22 -0.00035 0.00002 -0.00001
H23 -0.00018 0.00002 -0.00006
H24 0.00007 -0.00008 0.00006
H25 0.00000 0.00038 0.00004
H26 0.00006 -0.00047 0.00010
H27 0.00029 0.00011 0.00018
H28 -0.00010 -0.00001 0.00007
H29 0.00012 0.00003 0.00002
H30 0.00031 -0.00007 -0.00002
H31 0.00008 -0.00001 -0.00007
H32 -0.00031 0.00085 0.00029
H33 0.00008 0.00012 -0.00004
H34 0.00002 -0.00002 -0.00004
H35 -0.00014 -0.00012 -0.00016
H36 -0.00012 -0.00027 -0.00010
H37 0.00003 0.00003 -0.00004
H38 -0.00008 -0.00010 -0.00019
H39 0.00013 -0.00056 -0.00052
H40 0.00014 -0.00018 -0.00011
H41 0.00027 -0.00025 -0.00020
H42 0.00019 -0.00043 -0.00011
Sc1 0.00008 0.00009 0.00009
Sc2 -0.00066 0.00029 -0.00023
Sc3 0.00058 0.00004 0.00037
Sc4 0.00011 0.00006 0.00005
Sc5 -0.00003 0.00028 0.00001
Sc6 -0.00008 0.00024 0.00005
Sc7 0.00050 0.00039 -0.00025
Sc8 -0.00110 0.00342 -0.00420
Sc9 0.00019 -0.00012 0.00000
Sc10 -0.00040 0.00005 0.00016
Sb1 -0.00002 -0.00007 -0.00004
Sb2 0.00039 0.00030 0.00087
Sb3 -0.00007 0.00006 -0.00001
Sb4 -0.00014 0.00061 0.00042

H21 moved by -0.00353 -0.01458 0.00017; energy -48076.289896
H1 -0.00063 -0.00002 -0.00019
H2 -0.00012 0.00004 -0.00003
H3 -0.00013 0.00004 -0.00011
H4 0.16643 -0.14483 -0.01249
H5 -0.00011 0.00000 0.00009
H6 -0.00128 -0.00186 -0.00155
H7 0.00008 0.00006 -0.00008
H8 -0.00004 -0.00016 0.00008
H9 0.00014 -0.00017 -0.00004
H10 0.00074 -0.00052 0.00008
H11 0.00071 -0.00103 0.00142
H12 0.00030 -0.00008 0.00012
H13 -0.00005 0.00004 -0.00011
H14 0.00031 0.00005 -0.00010
H15 0.00159 0.00180 0.00149
H16 -0.00071 0.00044 -0.00015
H17 -0.00030 0.00002 -0.00001
H18 -0.00041 0.00109 -0.00157
H19 0.00022 0.00008 0.00000
H20 0.00219 0.00044 0.00156
H21 -0.16751 0.14797 0.00802
H22 -0.00008 0.00011 -0.00020
H23 -0.00012 0.00003 -0.00002
H24 0.00009 0.00004 -0.00008
H25 -0.00012 -0.00044 0.00001
H26 -0.00002 0.00038 -0.00010
H27 0.00031 0.00008 0.00023
H28 -0.00015 -0.00001 0.00001
H29 0.00016 -0.00001 0.00024
H30 0.00012 0.00003 -0.00008
H31 0.00008 0.00002 -0.00010
H32 0.00033 -0.00002 0.00060
H33 0.00008 0.00010 -0.00011
H34 0.00007 0.00004 -0.00014
H35 -0.00013 -0.00009 -0.00018
H36 -0.00013 -0.00022 -0.00019
H37 0.00003 0.00000 -0.00003
H38 0.00006 0.00017 0.00020
H39 0.00001 -0.00041 -0.00039
H40 0.00008 -0.00016 -0.00003
H41 -0.00038 0.00027 0.00034
H42 -0.00052 0.00054 -0.00005
Sc1 0.00008 0.00005 0.00004
Sc2 0.00000 -0.00010 0.00008
Sc3 -0.00096 0.00040 -0.00031
Sc4 0.00016 0.00004 0.00017
Sc5 -0.00069 0.00014 0.00005
Sc6 -0.00008 0.00021 -0.00014
Sc7 -0.00032 -0.00026 0.00055
Sc8 0.00135 -0.00313 0.00412
Sc9 0.00015 -0.00009 0.00016
Sc10 0.00000 0.00006 0.00021
Sb1 -0.00004 -0.00008 -0.00005
Sb2 -0.00065 -0.00026 -0.00071
Sb3 -0.00004 0.00003 -0.00004
Sb4 -0.00014 -0.00086 -0.00058

H21 moved by -0.00010 0.00226 0.01483; energy -48076.290422
H1 -0.00019 -0.00026 -0.00008
H2 -0.00013 -0.00001 0.00006
H3 -0.00012 0.00007 -0.00001
H4 -0.05848 0.05215 0.02069
H5 -0.00020 -0.00011 0.00006
H6 -0.00136 -0.00214 -0.00146
H7 0.00007 -0.00001 -0.00006
H8 0.00015 -0.00004 0.00036
H9 0.00006 -0.00006 -0.00005
H10 0.00075 -0.00052 0.00008
H11 0.00073 -0.00105 0.00145
H12 0.00028 -0.00008 0.00011
H13 0.00003 0.00017 -0.00029
H14 0.00031 0.00002 -0.00009
H15 0.00167 0.00221 0.00205
H16 -0.00072 0.00045 -0.00014
H17 -0.00005 -0.00007 -0.00015
H18 -0.00043 0.00110 -0.00158
H19 0.00022 0.00005 0.00001
H20 0.00070 -0.00093 0.00075
H21 0.05108 -0.04674 -0.02894
H22 -0.00051 -0.00011 0.00026
H23 -0.00015 0.00005 0.00006
H24 0.00006 -0.00011 0.00000
H25 0.00018 0.00008 0.00021
H26 -0.00002 -0.00067 0.00027
H27 0.00026 0.00007 0.00019
H28 -0.00014 0.00002 0.00006
H29 0.00014 0.00004 -0.00003
H30 0.00008 0.00121 0.00126
H31 0.00007 0.00002 -0.00009
H32 0.00011 0.00013 0.00024
H33 0.00010 0.00008 0.00000
H34 -0.00001 0.00006 0.00005
H35 -0.00014 -0.00013 -0.00017
H36 -0.00008 -0.00022 -0.00014
H37 0.00003 0.00000 -0.00004
H38 -0.00010 0.00014 -0.00011
H39 0.00008 -0.00031 -0.00013
H40 0.00010 -0.00016 -0.00004
H41 -0.00050 -0.00027 0.00074
H42 -0.00015 -0.00001 -0.00040
Sc1 0.00008 0.00009 0.00009
Sc2 -0.00081 0.00038 0.00002
Sc3 0.00040 -0.00023 0.00026
Sc4 0.00016 0.00009 0.00009
Sc5 -0.00065 0.00021 -0.00011
Sc6 -0.00008 0.00021 -0.00008
Sc7 0.00066 0.00040 -0.00010
Sc8 0.00580 -0.00517 0.00485
Sc9 0.00016 -0.00006 0.00004
Sc10 0.00020 -0.00013 0.00000
Sb1 -0.00003 -0.00006 -0.00004
Sb2 0.00014 0.00007 0.00021
Sb3 -0.00005 0.00004 0.00001
Sb4 0.00026 0.00003 -0.00031

H21 moved by 0.00010 -0.00226 -0.01483; energy -48076.290447
H1 -0.00042 0.00002 0.00001
H2 -0.00010 0.00007 -0.00008
H3 -0.00016 0.00004 -0.00011
H4 0.05319 -0.04699 -0.01690
H5 -0.00010 0.00018 0.00016
H6 -0.00128 -0.00167 -0.00187
H7 0.00008 0.00006 -0.00004
H8 -0.00002 -0.00018 0.00014
H9 0.00021 -0.00017 -0.00003
H10 0.00073 -0.00053 0.00010
H11 0.00069 -0.00113 0.00150
H12 0.00025 -0.00009 0.00009
H13 -0.00001 -0.00001 -0.00018
H14 0.00031 0.00004 -0.00010
H15 0.00155 0.00142 0.00125
H16 -0.00071 0.00043 -0.00017
H17 -0.00030 -0.00008 0.00005
H18 -0.00044 0.00112 -0.00159
H19 0.00022 0.00006 -0.00001
H20 -0.00063 0.00061 -0.00076
H21 -0.04623 0.04176 0.02469
H22 0.00007 0.00024 -0.00046
H23 -0.00015 0.00001 -0.00013
H24 0.00010 0.00007 -0.00002
H25 -0.00029 -0.00013 -0.00017
H26 0.00005 0.00057 -0.00027
H27 0.00034 0.00012 0.00021
H28 -0.00011 -0.00004 0.00002
H29 0.00014 -0.00002 0.00029
H30 0.00035 -0.00124 -0.00135
H31 0.00008 -0.00001 -0.00007
H32 -0.00007 0.00069 0.00067
H33 0.00006 0.00014 -0.00015
H34 0.00010 -0.00005 -0.00022
H35 -0.00012 -0.00008 -0.00017
H36 -0.00016 -0.00027 -0.00015
H37 0.00003 0.00003 -0.00003
H38 0.00008 -0.00007 0.00013
H39 0.00005 -0.00066 -0.00079
H40 0.00012 -0.00018 -0.00009
H41 0.00039 0.00028 -0.00058
H42 -0.00018 0.00011 0.00024
Sc1 0.00008 0.00005 0.00002
Sc2 0.00014 -0.00020 -0.00017
Sc3 -0.00072 0.00067 -0.00022
Sc4 0.00011 0.00000 0.00012
Sc5 -0.00008 0.00023 0.00017
Sc6 -0.00009 0.00024 -0.00003
Sc7 -0.00047 -0.00025 0.00039
Sc8 -0.00527 0.00510 -0.00387
Sc9 0.00018 -0.00015 0.00011
Sc10 -0.00059 0.00025 0.00037
Sb1 -0.00003 -0.00009 -0.00004
Sb2 -0.00040 -0.00003 -0.00006
Sb3 -0.00005 0.00004 -0.00005
Sb4 -0.00052 -0.00030 0.00013

H22 moved by 0.01500 0.00001 -0.00039; energy -48076.290265
H1 0.00342 -0.00044 0.00018
H2 0.00019 0.00002 0.00021
H3 0.00004 0.00027 -0.00030
H4 -0.00036 0.00030 -0.00004
H5 0.00327 0.00357 0.00131
H6 -0.00131 -0.00191 -0.00166
H7 -0.00002 -0.00007 -0.00012
H8 0.00006 -0.00011 0.00023
H9 0.00888 -0.00690 -0.00271
H10 0.00074 -0.00053 0.00010
H11 0.00071 -0.00109 0.00148
H12 0.00055 -0.00010 -0.00004
H13 0.00002 0.00008 -0.00023
H14 0.00030 0.00002 -0.00012
H15 0.00161 0.00182 0.00167
H16 -0.00070 0.00044 -0.00015
H17 0.00019 -0.00021 -0.00037
H18 -0.00044 0.00112 -0.00159
H19 0.00026 0.00004 -0.00001
H20 0.00476 -0.00025 0.00015
H21 0.00041 -0.00031 -0.00027
H22 -0.05582 0.00003 0.00282
H23 -0.00001 0.00003 -0.00046
H24 -0.00030 -0.00001 0.00008
H25 -0.00031 -0.00033 0.00027
H26 0.00379 -0.00460 -0.00188
H27 0.00030 0.00009 0.00020
H28 0.00013 -0.00024 0.00011
H29 0.00013 0.00002 0.00013
H30 0.00808 0.00676 0.00080
H31 0.00008 0.00000 -0.00009
H32 0.00001 0.00041 0.00045
H33 -0.00082 0.00013 -0.00001
H34 0.00005 0.00000 -0.00008
H35 -0.00018 -0.00008 -0.00017
H36 -0.00012 -0.00024 -0.00014
H37 0.00003 0.00002 -0.00004
H38 0.00029 0.00051 0.00049
H39 0.00007 -0.00049 -0.00045
H40 -0.00004 -0.00026 -0.00013
H41 -0.00071 0.00018 0.00060
H42 0.00029 0.00022 0.00005
Sc1 0.00008 -0.00017 0.00040
Sc2 -0.00100 0.00018 -0.00022
Sc3 0.00459 -0.00241 0.00094
Sc4 0.00045 0.00031 -0.00018
Sc5 -0.00341 0.00095 -0.00021
Sc6 -0.00023 0.00026 -0.00023
Sc7 0.00758 -0.00006 0.00051
Sc8 0.00674 0.00400 -0.00248
Sc9 0.00041 -0.00019 0.00066
Sc10 0.00677 0.00023 0.00002
Sb1 -0.00025 -0.00009 -0.00003
Sb2 0.00114 -0.00191 0.00059
Sb3 0.00017 0.00002 0.00009
Sb4 -0.00053 0.00096 -0.00022

H22 moved by -0.01500 -0.00001 0.00039; energy -48076.290271
H1 -0.00404 0.00020 -0.00016
H2 -0.00041 0.00003 -0.00024
H3 -0.00033 -0.00016 0.00019
H4 0.00037 -0.00035 0.00040
H5 -0.00360 -0.00356 -0.00109
H6 -0.00131 -0.00190 -0.00165
H7 0.00017 0.00012 0.00003
H8 0.00006 -0.00011 0.00026
H9 -0.00861 0.00671 0.00264
H10 0.00074 -0.00052 0.00007
H11 0.00071 -0.00108 0.00146
H12 -0.00003 -0.00007 0.00025
H13 0.00001 0.00008 -0.00025
H14 0.00033 0.00004 -0.00007
H15 0.00161 0.00181 0.00165
H16 -0.00073 0.00044 -0.00016
H17 -0.00053 0.00004 0.00028
H18 -0.00043 0.00111 -0.00158
H19 0.00018 0.00006 0.00001
H20 -0.00462 -0.00011 -0.00008
H21 -0.00060 0.00023 0.00024
H22 0.05553 -0.00054 -0.00115
H23 -0.00031 0.00002 0.00038
H24 0.00047 -0.00004 -0.00008
H25 0.00019 0.00027 -0.00022
H26 -0.00372 0.00447 0.00187
H27 0.00030 0.00010 0.00021
H28 -0.00036 0.00023 -0.00003
H29 0.00015 0.00001 0.00014
H30 -0.00765 -0.00676 -0.00092
H31 0.00007 0.00001 -0.00008
H32 0.00002 0.00041 0.00045
H33 0.00097 0.00010 -0.00023
H34 0.00004 0.00001 -0.00009
H35 -0.00008 -0.00012 -0.00018
H36 -0.00012 -0.00025 -0.00015
H37 0.00003 0.00001 -0.00003
H38 -0.00031 -0.00044 -0.00048
H39 0.00007 -0.00048 -0.00045
H40 0.00025 -0.00010 -0.00006
H41 0.00060 -0.00003 -0.00025
H42 -0.00063 -0.00012 -0.00021
Sc1 0.00007 0.00031 -0.00028
Sc2 0.00034 -0.00002 0.00001
Sc3 -0.00599 0.00302 -0.00187
Sc4 -0.00021 -0.00022 0.00041
Sc5 0.00268 -0.00048 0.00026
Sc6 0.00008 0.00019 0.00013
Sc7 -0.00740 0.00042 -0.00024
Sc8 -0.00554 -0.00357 0.00156
Sc9 -0.00004 -0.00003 -0.00049
Sc10 -0.00718 -0.00013 0.00029
Sb1 0.00019 -0.00007 -0.00006
Sb2 -0.00142 0.00199 -0.00040
Sb3 -0.00027 0.00006 -0.00015
Sb4 0.00026 -0.00125 0.00012

H22 moved by 0.00353 0.01458 -0.00017; energy -48076.290101
H1 0.00089 -0.00023 -0.00003
H2 -0.00038 -0.00015 0.00045
H3 -0.00116 -0.00028 -0.00094
H4 -0.00006 0.00010 0.00008
H5 0.00356 0.00309 0.00168
H6 -0.00132 -0.00191 -0.00166
H7 0.00006 0.00031 -0.00015
H8 0.00005 -0.00016 0.00023
H9 -0.00129 -0.00052 0.00137
H10 0.00076 -0.00054 0.00011
H11 0.00071 -0.00109 0.00148
H12 0.00030 -0.00004 0.00033
H13 0.00003 0.00014 -0.00020
H14 0.00034 0.00065 0.00012
H15 0.00161 0.00181 0.00166
H16 -0.00071 0.00043 -0.00016
H17 -0.00066 0.00084 0.00016
H18 -0.00044 0.00112 -0.00159
H19 0.00021 0.00063 -0.00013
H20 0.00124 -0.00173 -0.00068
H21 0.00003 -0.00015 -0.00024
H22 -0.01360 -0.07682 -0.01685
H23 0.00036 0.00007 0.00043
H24 -0.00010 -0.00052 -0.00030
H25 -0.00017 -0.00015 0.00010
H26 -0.00201 0.00098 0.00096
H27 0.00030 0.00008 0.00020
H28 0.00118 -0.00056 -0.00097
H29 0.00011 -0.00001 0.00009
H30 0.00668 0.00346 0.00180
H31 0.00007 0.00001 -0.00006
H32 0.00001 0.00042 0.00046
H33 -0.00029 -0.00024 -0.00463
H34 0.00008 0.00004 -0.00005
H35 -0.00015 0.00065 -0.00048
H36 -0.00012 -0.00024 -0.00014
H37 0.00003 0.00001 -0.00003
H38 0.00086 0.00442 -0.00215
H39 0.00008 -0.00049 -0.00046
H40 0.00039 0.00153 0.00443
H41 -0.00002 0.00216 0.00810
H42 0.00000 0.00007 -0.00020
Sc1 0.00106 -0.00052 -0.00036
Sc2 -0.00056 0.00052 0.00095
Sc3 -0.00122 0.00736 -0.00096
Sc4 -0.00061 -0.00030 0.00098
Sc5 -0.00071 0.00091 -0.00095
Sc6 -0.00133 -0.00053 -0.00054
Sc7 0.00158 0.02419 0.00711
Sc8 0.00316 0.00963 -0.00134
Sc9 0.00111 -0.00035 0.00114
Sc10 0.00090 0.01494 0.00403
Sb1 -0.00009 -0.00041 0.00001
Sb2 -0.00034 0.00086 0.00039
Sb3 0.00001 -0.00037 -0.00001
Sb4 -0.00039 0.00684 -0.00266

H22 moved by -0.00353 -0.01458 0.00017; energy -48076.290093
H1 -0.00151 0.00001 -0.00005
H2 0.00015 0.00020 -0.00048
H3 0.00092 0.00039 0.00085
H4 0.00008 -0.00015 0.00027
H5 -0.00389 -0.00304 -0.00147
H6 -0.00132 -0.00190 -0.00166
H7 0.00009 -0.00025 0.00005
H8 0.00007 -0.00006 0.00026
H9 0.00167 0.00019 -0.00147
H10 0.00072 -0.00052 0.00006
H11 0.00071 -0.00108 0.00146
H12 0.00023 -0.00013 -0.00013
H13 0.00000 0.00002 -0.00027
H14 0.00028 -0.00059 -0.00031
H15 0.00161 0.00182 0.00166
H16 -0.00072 0.00045 -0.00015
H17 0.00030 -0.00099 -0.00026
H18 -0.00043 0.00111 -0.00158
H19 0.00023 -0.00052 0.00013
H20 -0.00106 0.00144 0.00074
H21 -0.00022 0.00008 0.00021
H22 0.01279 0.07868 0.01536
H23 -0.00065 -0.00003 -0.00050
H24 0.00026 0.00048 0.00028
H25 0.00004 0.00009 -0.00006
H26 0.00200 -0.00099 -0.00094
H27 0.00030 0.00011 0.00020
H28 -0.00146 0.00055 0.00106
H29 0.00017 0.00004 0.00017
H30 -0.00623 -0.00354 -0.00190
H31 0.00008 0.00000 -0.00010
H32 0.00002 0.00040 0.00044
H33 0.00046 0.00047 0.00437
H34 0.00001 -0.00002 -0.00012
H35 -0.00011 -0.00085 0.00013
H36 -0.00012 -0.00025 -0.00014
H37 0.00003 0.00002 -0.00004
H38 -0.00086 -0.00442 0.00224
H39 0.00007 -0.00048 -0.00044
H40 -0.00017 -0.00185 -0.00450
H41 -0.00006 -0.00201 -0.00788
H42 -0.00034 0.00003 0.00005
Sc1 -0.00089 0.00065 0.00048
Sc2 -0.00011 -0.00036 -0.00107
Sc3 0.00085 -0.00699 0.00107
Sc4 0.00086 0.00038 -0.00077
Sc5 -0.00003 -0.00045 0.00108
Sc6 0.00115 0.00098 0.00040
Sc7 -0.00137 -0.02681 -0.00658
Sc8 -0.00264 -0.00942 0.00132
Sc9 -0.00076 0.00013 -0.00100
Sc10 -0.00131 -0.01387 -0.00260
Sb1 0.00003 0.00025 -0.00009
Sb2 0.00011 -0.00084 -0.00025
Sb3 -0.00011 0.00045 -0.00004
Sb4 0.00006 -0.00703 0.00242

H22 moved by -0.00010 0.00226 0.01483; energy -48076.290155
H1 -0.00066 -0.00013 -0.00163
H2 -0.00114 -0.00001 0.00018
H3 -0.00010 -0.00014 -0.00120
H4 0.00001 -0.00050 0.00010
H5 -0.00040 0.00036 -0.00075
H6 -0.00136 -0.00196 -0.00171
H7 0.00011 -0.00029 -0.00108
H8 0.00006 -0.00028 0.00017
H9 -0.00399 0.00300 -0.00046
H10 0.00078 -0.00056 0.00008
H11 0.00072 -0.00111 0.00152
H12 0.00035 -0.00022 -0.00047
H13 0.00002 0.00025 -0.00016
H14 0.00014 0.00016 0.00009
H15 0.00165 0.00187 0.00172
H16 -0.00072 0.00048 -0.00017
H17 -0.00071 0.00043 -0.00081
H18 -0.00045 0.00115 -0.00162
H19 0.00039 0.00012 -0.00009
H20 -0.00001 0.00248 0.00041
H21 -0.00044 0.00014 0.00028
H22 0.00039 -0.02998 -0.06699
H23 0.00079 -0.00004 0.00012
H24 0.00018 -0.00012 -0.00102
H25 0.00003 -0.00044 -0.00003
H26 -0.00009 0.00071 -0.00086
H27 0.00028 0.00004 0.00015
H28 -0.00027 -0.00019 -0.00101
H29 0.00014 0.00011 0.00011
H30 0.00304 0.00244 -0.00114
H31 0.00008 -0.00002 -0.00008
H32 0.00001 0.00040 0.00054
H33 0.00045 -0.00034 0.00793
H34 0.00005 -0.00008 -0.00011
H35 -0.00016 -0.00064 -0.00005
H36 -0.00011 -0.00020 -0.00009
H37 0.00003 0.00006 -0.00002
H38 0.00042 0.00116 -0.00093
H39 0.00007 -0.00051 -0.00051
H40 0.00028 0.00093 0.00290
H41 -0.00028 0.00937 0.01372
H42 0.00010 0.00016 0.00013
Sc1 0.00065 0.00011 0.00075
Sc2 -0.00015 -0.00100 0.00391
Sc3 0.00193 0.00042 0.01125
Sc4 0.00174 0.00063 0.00145
Sc5 0.00012 0.00174 0.00350
Sc6 -0.00083 0.00019 0.00016
Sc7 0.00017 0.00100 0.00813
Sc8 -0.00129 -0.00084 0.01286
Sc9 -0.00146 0.00072 0.00140
Sc10 -0.00025 0.01054 0.01124
Sb1 -0.00012 0.00008 -0.00023
Sb2 -0.00048 0.00000 -0.00144
Sb3 -0.00011 0.00002 0.00025
Sb4 0.00039 -0.00170 -0.00046

H22 moved by 0.00010 -0.00226 -0.01483; energy -48076.290159
H1 0.00005 -0.00010 0.00155
H2 0.00089 0.00005 -0.00021
H3 -0.00020 0.00022 0.00106
H4 0.00002 0.00046 0.00026
H5 0.00018 -0.00025 0.00097
H6 -0.00127 -0.00185 -0.00161
H7 0.00004 0.00033 0.00097
H8 0.00006 0.00006 0.00033
H9 0.00437 -0.00331 0.00032
H10 0.00070 -0.00049 0.00009
H11 0.00070 -0.00106 0.00142
H12 0.00018 0.00005 0.00065
H13 0.00001 -0.00009 -0.00032
H14 0.00047 -0.00010 -0.00028
H15 0.00157 0.00176 0.00160
H16 -0.00071 0.00040 -0.00014
H17 0.00034 -0.00058 0.00070
H18 -0.00042 0.00107 -0.00155
H19 0.00004 -0.00001 0.00009
H20 0.00016 -0.00283 -0.00037
H21 0.00025 -0.00021 -0.00032
H22 -0.00097 0.02859 0.06670
H23 -0.00107 0.00008 -0.00020
H24 -0.00001 0.00007 0.00099
H25 -0.00016 0.00038 0.00008
H26 0.00006 -0.00073 0.00086
H27 0.00032 0.00015 0.00026
H28 0.00004 0.00015 0.00106
H29 0.00014 -0.00008 0.00015
H30 -0.00274 -0.00258 0.00097
H31 0.00007 0.00003 -0.00008
H32 0.00002 0.00043 0.00036
H33 -0.00029 0.00056 -0.00796
H34 0.00004 0.00009 -0.00006
H35 -0.00010 0.00043 -0.00028
H36 -0.00013 -0.00029 -0.00020
H37 0.00003 -0.00003 -0.00005
H38 -0.00042 -0.00106 0.00090
H39 0.00007 -0.00047 -0.00039
H40 -0.00006 -0.00127 -0.00300
H41 0.00017 -0.00951 -0.01370
H42 -0.00044 -0.00005 -0.00029
Sc1 -0.00048 0.00003 -0.00061
Sc2 -0.00051 0.00116 -0.00402
Sc3 -0.00296 0.00020 -0.01155
Sc4 -0.00146 -0.00053 -0.00119
Sc5 -0.00084 -0.00130 -0.00338
Sc6 0.00066 0.00026 -0.00024
Sc7 0.00001 -0.00076 -0.00764
Sc8 0.00234 0.00127 -0.01329
Sc9 0.00179 -0.00093 -0.00120
Sc10 -0.00013 -0.00916 -0.01003
Sb1 0.00005 -0.00022 0.00014
Sb2 0.00022 0.00005 0.00160
Sb3 0.00000 0.00006 -0.00029
Sb4 -0.00068 0.00143 0.00031

H23 moved by 0.01500 0.00001 -0.00039; energy -48076.290256
H1 -0.00016 -0.00043 -0.00071
H2 0.00124 -0.00004 0.00008
H3 -0.00024 0.00032 -0.00006
H4 -0.00001 -0.00003 0.00019
H5 -0.00011 -0.00003 0.00013
H6 -0.00127 -0.00186 -0.00162
H7 0.00033 -0.00038 0.00011
H8 0.00008 -0.00011 0.00025
H9 0.00283 -0.00006 -0.00009
H10 0.00065 -0.00048 0.00001
H11 0.00069 -0.00107 0.00146
H12 0.00349 0.00378 0.00106
H13 -0.00001 0.00009 -0.00023
H14 0.00051 -0.00024 -0.00028
H15 0.00158 0.00178 0.00164
H16 -0.00074 0.00039 -0.00007
H17 0.00091 -0.00018 -0.00003
H18 -0.00041 0.00110 -0.00157
H19 0.00024 0.00054 0.00002
H20 0.00017 -0.00011 -0.00001
H21 -0.00011 -0.00006 -0.00002
H22 -0.00003 0.00053 0.00076
H23 -0.05712 -0.00103 0.00294
H24 0.00320 -0.00321 -0.00171
H25 -0.00007 -0.00004 0.00004
H26 -0.00024 0.00001 -0.00002
H27 0.00026 0.00006 0.00015
H28 0.00019 -0.00015 0.00026
H29 0.00016 0.00002 0.00012
H30 -0.00018 -0.00019 0.00023
H31 0.00006 -0.00003 -0.00010
H32 0.00002 0.00041 0.00043
H33 0.00381 0.00389 0.00059
H34 0.00002 0.00000 -0.00008
H35 -0.00012 0.00041 -0.00028
H36 -0.00008 -0.00021 -0.00010
H37 0.00003 0.00010 -0.00005
H38 -0.00018 0.00014 0.00006
H39 0.00007 -0.00048 -0.00044
H40 0.00370 -0.00420 -0.00125
H41 -0.00009 0.00006 0.00016
H42 -0.00013 0.00006 -0.00007
Sc1 0.00071 0.00039 -0.00009
Sc2 -0.00002 0.00096 0.00073
Sc3 -0.00029 0.00028 -0.00019
Sc4 0.00041 0.00070 -0.00011
Sc5 0.00944 0.00388 -0.00548
Sc6 0.00801 -0.00018 -0.00032
Sc7 0.00066 -0.00059 -0.00040
Sc8 0.00082 -0.00007 -0.00010
Sc9 0.00728 -0.00073 0.00016
Sc10 0.00784 -0.00348 0.00322
Sb1 0.00179 -0.00047 0.00204
Sb2 -0.00060 0.00057 -0.00090
Sb3 0.00149 0.00030 -0.00134
Sb4 -0.00046 -0.00062 0.00077

H23 moved by -0.01500 -0.00001 0.00039; energy -48076.290260
H1 -0.00046 0.00019 0.00064
H2 -0.00147 0.00009 -0.00008
H3 -0.00004 -0.00020 -0.00004
H4 0.00003 -0.00002 0.00017
H5 -0.00018 0.00009 0.00009
H6 -0.00136 -0.00194 -0.00170
H7 -0.00019 0.00044 -0.00020
H8 0.00004 -0.00010 0.00025
H9 -0.00257 -0.00019 0.00002
H10 0.00083 -0.00057 0.00016
H11 0.00074 -0.00110 0.00148
H12 -0.00296 -0.00390 -0.00086
H13 0.00004 0.00008 -0.00025
H14 0.00012 0.00030 0.00009
H15 0.00164 0.00185 0.00168
H16 -0.00069 0.00049 -0.00024
H17 -0.00126 0.00004 -0.00006
H18 -0.00046 0.00113 -0.00160
H19 0.00018 -0.00041 -0.00003
H20 -0.00002 -0.00021 0.00006
H21 -0.00008 -0.00002 -0.00002
H22 -0.00040 -0.00041 -0.00097
H23 0.05686 0.00049 -0.00140
H24 -0.00303 0.00315 0.00166
H25 -0.00004 -0.00002 0.00000
H26 0.00027 -0.00009 0.00001
H27 0.00034 0.00014 0.00026
H28 -0.00043 0.00013 -0.00017
H29 0.00012 0.00001 0.00015
H30 0.00061 0.00010 -0.00026
H31 0.00010 0.00004 -0.00006
H32 0.00001 0.00041 0.00046
H33 -0.00366 -0.00370 -0.00075
H34 0.00007 0.00001 -0.00009
H35 -0.00015 -0.00062 -0.00006
H36 -0.00016 -0.00028 -0.00019
H37 0.00003 -0.00007 -0.00002
H38 0.00016 -0.00013 0.00006
H39 0.00007 -0.00049 -0.00046
H40 -0.00349 0.00391 0.00112
H41 -0.00002 -0.00004 -0.00001
H42 -0.00021 0.00005 -0.00009
Sc1 -0.00055 -0.00022 0.00020
Sc2 -0.00062 -0.00078 -0.00090
Sc3 -0.00008 0.00015 0.00024
Sc4 -0.00015 -0.00063 0.00030
Sc5 -0.00931 -0.00318 0.00469
Sc6 -0.00819 0.00062 0.00014
Sc7 -0.00049 0.00075 0.00067
Sc8 -0.00053 0.00026 0.00022
Sc9 -0.00692 0.00061 -0.00009
Sc10 -0.00913 0.00387 -0.00364
Sb1 -0.00188 0.00031 -0.00209
Sb2 0.00033 -0.00052 0.00104
Sb3 -0.00156 -0.00022 0.00132
Sb4 0.00017 0.00037 -0.00094

H23 moved by 0.00353 0.01458 -0.00017; energy -48076.290232
H1 -0.00026 -0.00032 -0.00022
H2 0.00025 -0.00008 0.00010
H3 0.00008 0.00140 0.00155
H4 0.00001 -0.00003 0.00016
H5 -0.00033 -0.00001 0.00021
H6 -0.00130 -0.00190 -0.00164
H7 -0.00060 0.00148 0.00030
H8 0.00006 -0.00012 0.00025
H9 0.00079 -0.00146 -0.00086
H10 0.00007 -0.00015 0.00078
H11 0.00071 -0.00107 0.00147
H12 0.00550 0.00369 0.00153
H13 0.00001 0.00008 -0.00024
H14 -0.00006 0.00124 -0.00029
H15 0.00159 0.00181 0.00162
H16 -0.00004 0.00013 0.00059
H17 0.00007 -0.00002 -0.00003
H18 -0.00042 0.00110 -0.00157
H19 0.00027 0.00502 -0.00226
H20 0.00002 -0.00012 0.00001
H21 -0.00009 -0.00005 0.00000
H22 -0.00016 0.00023 0.00004
H23 -0.01419 -0.05851 0.00797
H24 -0.00385 0.00263 0.00090
H25 -0.00002 -0.00001 -0.00001
H26 0.00021 -0.00005 0.00015
H27 0.00029 0.00009 0.00021
H28 -0.00011 0.00087 0.00031
H29 0.00014 0.00002 0.00013
H30 0.00024 -0.00118 0.00238
H31 0.00006 -0.00002 -0.00007
H32 0.00001 0.00041 0.00046
H33 0.00549 0.00447 0.00020
H34 0.00004 0.00000 -0.00008
H35 0.00100 0.00259 -0.00042
H36 -0.00011 -0.00025 -0.00016
H37 0.00001 0.00000 -0.00005
H38 -0.00004 0.00537 -0.00622
H39 0.00007 -0.00049 -0.00045
H40 -0.00355 0.00168 0.00131
H41 -0.00001 0.00010 -0.00004
H42 -0.00019 0.00004 -0.00011
Sc1 0.00120 0.00010 -0.00078
Sc2 -0.00052 -0.00038 -0.00199
Sc3 -0.00009 0.00032 0.00082
Sc4 0.00064 0.00078 0.00142
Sc5 0.00285 0.01147 -0.00261
Sc6 0.00053 0.00343 -0.00517
Sc7 -0.00012 -0.00256 -0.00003
Sc8 0.00012 -0.00022 -0.00009
Sc9 0.00249 0.01184 0.00129
Sc10 0.00090 0.00864 0.00010
Sb1 -0.00027 -0.00140 -0.00006
Sb2 0.00009 0.00042 -0.00009
Sb3 0.00100 -0.00097 -0.00072
Sb4 -0.00048 -0.00012 -0.00006

H23 moved by -0.00353 -0.01458 0.00017; energy -48076.290226
H1 -0.00036 0.00010 0.00017
H2 -0.00048 0.00014 -0.00015
H3 -0.00037 -0.00132 -0.00172
H4 0.00001 -0.00002 0.00020
H5 0.00004 0.00008 0.00001
H6 -0.00133 -0.00191 -0.00168
H7 0.00077 -0.00143 -0.00042
H8 0.00006 -0.00010 0.00024
H9 -0.00049 0.00125 0.00079
H10 0.00140 -0.00089 -0.00059
H11 0.00072 -0.00111 0.00147
H12 -0.00492 -0.00383 -0.00134
H13 0.00002 0.00008 -0.00024
H14 0.00067 -0.00118 0.00008
H15 0.00163 0.00182 0.00169
H16 -0.00139 0.00074 -0.00088
H17 -0.00042 -0.00016 -0.00008
H18 -0.00045 0.00113 -0.00160
H19 0.00018 -0.00500 0.00230
H20 0.00012 -0.00020 0.00005
H21 -0.00010 -0.00002 -0.00004
H22 -0.00026 -0.00008 -0.00024
H23 0.01361 0.05985 -0.00914
H24 0.00398 -0.00265 -0.00091
H25 -0.00009 -0.00005 0.00005
H26 -0.00018 -0.00002 -0.00018
H27 0.00031 0.00010 0.00020
H28 -0.00014 -0.00090 -0.00025
H29 0.00014 0.00001 0.00014
H30 0.00019 0.00113 -0.00242
H31 0.00009 0.00002 -0.00009
H32 0.00002 0.00041 0.00044
H33 -0.00536 -0.00427 -0.00036
H34 0.00005 0.00001 -0.00009
H35 -0.00129 -0.00279 0.00007
H36 -0.00013 -0.00024 -0.00013
H37 0.00005 0.00003 -0.00001
H38 0.00003 -0.00528 0.00616
H39 0.00007 -0.00049 -0.00045
H40 0.00378 -0.00205 -0.00146
H41 -0.00010 -0.00008 0.00019
H42 -0.00015 0.00006 -0.00004
Sc1 -0.00103 0.00006 0.00095
Sc2 -0.00015 0.00054 0.00188
Sc3 -0.00029 0.00011 -0.00078
Sc4 -0.00037 -0.00072 -0.00117
Sc5 -0.00333 -0.01102 0.00255
Sc6 -0.00063 -0.00235 0.00562
Sc7 0.00030 0.00270 0.00036
Sc8 0.00017 0.00040 0.00019
Sc9 -0.00215 -0.01388 -0.00049
Sc10 -0.00134 -0.00860 0.00036
Sb1 0.00018 0.00127 -0.00008
Sb2 -0.00036 -0.00037 0.00024
Sb3 -0.00109 0.00106 0.00063
Sb4 0.00019 -0.00014 -0.00010

H23 moved by -0.00010 0.00226 0.01483; energy -48076.290356
H1 -0.00001 0.00032 0.00029
H2 -0.00034 0.00002 -0.00203
H3 0.00001 -0.00068 -0.00138
H4 0.00003 -0.00006 0.00018
H5 -0.00001 0.00022 -0.00043
H6 -0.00137 -0.00200 -0.00175
H7 0.00015 0.00029 -0.00151
H8 0.00006 -0.00010 0.00022
H9 0.00025 0.00184 0.00034
H10 0.00030 -0.00034 0.00046
H11 0.00072 -0.00112 0.00151
H12 0.00153 0.00058 -0.00109
H13 0.00002 0.00007 -0.00022
H14 -0.00043 0.00109 -0.00057
H15 0.00166 0.00189 0.00169
H16 -0.00025 0.00025 0.00036
H17 -0.00030 -0.00110 -0.00143
H18 -0.00045 0.00115 -0.00161
H19 0.00085 0.00131 -0.00057
H20 0.00003 0.00004 0.00033
H21 -0.00008 -0.00006 0.00009
H22 -0.00062 0.00064 -0.00004
H23 0.00107 -0.00173 -0.04410
H24 -0.00359 0.00250 -0.00045
H25 -0.00009 -0.00004 0.00004
H26 0.00012 0.00034 -0.00050
H27 0.00030 0.00003 0.00013
H28 -0.00011 0.00009 -0.00117
H29 0.00014 0.00002 0.00015
H30 0.00047 -0.00214 0.00729
H31 0.00007 -0.00005 -0.00012
H32 0.00002 0.00040 0.00044
H33 0.00314 0.00287 -0.00185
H34 0.00005 0.00001 -0.00010
H35 -0.00040 0.00121 -0.00110
H36 -0.00013 -0.00018 -0.00006
H37 0.00003 0.00011 -0.00004
H38 -0.00002 -0.00177 0.00125
H39 0.00007 -0.00049 -0.00045
H40 -0.00152 0.00103 -0.00106
H41 -0.00006 0.00026 0.00007
H42 -0.00018 0.00006 0.00002
Sc1 0.00034 0.00143 0.00393
Sc2 -0.00096 0.00006 0.00200
Sc3 -0.00012 -0.00019 -0.00088
Sc4 0.00093 -0.00153 0.00497
Sc5 0.00064 0.00001 0.01253
Sc6 -0.00050 -0.00162 0.00403
Sc7 0.00006 0.00067 0.00181
Sc8 -0.00002 -0.00078 -0.00133
Sc9 -0.00004 -0.00228 0.00964
Sc10 -0.00160 -0.00050 0.01233
Sb1 0.00400 -0.00089 0.00016
Sb2 -0.00099 -0.00008 -0.00009
Sb3 -0.00361 -0.00061 0.00002
Sb4 0.00075 -0.00053 -0.00045

H23 moved by 0.00010 -0.00226 -0.01483; energy -48076.290356
H1 -0.00062 -0.00056 -0.00034
H2 0.00010 0.00003 0.00200
H3 -0.00029 0.00078 0.00128
H4 -0.00001 0.00001 0.00018
H5 -0.00028 -0.00016 0.00066
H6 -0.00126 -0.00181 -0.00157
H7 0.00000 -0.00023 0.00141
H8 0.00006 -0.00012 0.00027
H9 0.00003 -0.00208 -0.00043
H10 0.00117 -0.00071 -0.00028
H11 0.00070 -0.00106 0.00143
H12 -0.00110 -0.00083 0.00126
H13 0.00001 0.00009 -0.00025
H14 0.00103 -0.00104 0.00037
H15 0.00156 0.00174 0.00163
H16 -0.00118 0.00062 -0.00067
H17 -0.00005 0.00097 0.00135
H18 -0.00042 0.00108 -0.00155
H19 -0.00041 -0.00118 0.00054
H20 0.00012 -0.00036 -0.00028
H21 -0.00011 -0.00001 -0.00012
H22 0.00021 -0.00052 -0.00015
H23 -0.00149 0.00069 0.04438
H24 0.00371 -0.00249 0.00047
H25 -0.00002 -0.00001 0.00001
H26 -0.00009 -0.00043 0.00050
H27 0.00030 0.00016 0.00028
H28 -0.00014 -0.00011 0.00126
H29 0.00014 0.00001 0.00012
H30 -0.00005 0.00213 -0.00752
H31 0.00008 0.00005 -0.00005
H32 0.00001 0.00043 0.00046
H33 -0.00291 -0.00258 0.00172
H34 0.00004 0.00000 -0.00007
H35 0.00015 -0.00138 0.00074
H36 -0.00011 -0.00031 -0.00023
H37 0.00003 -0.00007 -0.00003
H38 0.00001 0.00181 -0.00119
H39 0.00007 -0.00049 -0.00045
H40 0.00183 -0.00144 0.00089
H41 -0.00005 -0.00023 0.00008
H42 -0.00016 0.00005 -0.00018
Sc1 -0.00017 -0.00129 -0.00381
Sc2 0.00030 0.00008 -0.00219
Sc3 -0.00026 0.00063 0.00092
Sc4 -0.00065 0.00161 -0.00472
Sc5 -0.00080 0.00064 -0.01299
Sc6 0.00034 0.00276 -0.00347
Sc7 0.00012 -0.00054 -0.00154
Sc8 0.00030 0.00098 0.00140
Sc9 0.00038 0.00208 -0.00943
Sc10 0.00071 0.00079 -0.01236
Sb1 -0.00403 0.00073 -0.00027
Sb2 0.00072 0.00013 0.00026
Sb3 0.00347 0.00068 -0.00008
Sb4 -0.00104 0.00027 0.00031

H24 moved by 0.01500 0.00001 -0.00039; energy -48076.290348
H1 -0.00137 0.00001 -0.00008
H2 0.00283 0.00439 0.00187
H3 0.00195 0.00414 0.00065
H4 0.00000 -0.00001 0.00021
H5 -0.00032 -0.00013 0.00014
H6 -0.00131 -0.00190 -0.00166
H7 -0.00064 -0.00025 0.00029
H8 0.00007 -0.00011 0.00025
H9 0.00024 0.00143 -0.00098
H10 0.00079 -0.00054 0.00007
H11 0.00071 -0.00109 0.00147
H12 -0.00006 0.00023 -0.00003
H13 0.00001 0.00009 -0.00024
H14 0.00056 -0.00070 0.00012
H15 0.00161 0.00182 0.00167
H16 -0.00076 0.00046 -0.00021
H17 -0.00105 0.00036 -0.00024
H18 -0.00043 0.00112 -0.00159
H19 0.00010 0.00075 -0.00018
H20 -0.00010 -0.00018 -0.00001
H21 -0.00012 -0.00005 -0.00004
H22 -0.00060 -0.00002 0.00002
H23 0.00294 -0.00480 -0.00295
H24 -0.04504 -0.00038 0.00115
H25 -0.00003 -0.00001 0.00001
H26 -0.00022 0.00001 0.00005
H27 0.00029 0.00009 0.00020
H28 0.00174 -0.00335 -0.00054
H29 0.00015 0.00002 0.00013
H30 -0.00003 -0.00089 0.00055
H31 0.00007 0.00000 -0.00008
H32 0.00001 0.00042 0.00044
H33 0.00197 0.00006 0.00004
H34 0.00004 0.00001 -0.00008
H35 0.00200 -0.00033 -0.00024
H36 -0.00011 -0.00025 -0.00015
H37 0.00003 0.00001 -0.00003
H38 -0.00013 -0.00035 0.00031
H39 0.00007 -0.00049 -0.00044
H40 0.00067 -0.00054 0.00007
H41 -0.00001 0.00004 0.00011
H42 -0.00024 0.00002 -0.00010
Sc1 0.00165 -0.00054 -0.00072
Sc2 0.00986 -0.00003 -0.00011
Sc3 0.00022 0.00048 -0.00038
Sc4 0.00688 -0.00204 0.00222
Sc5 0.01004 -0.00029 -0.00076
Sc6 -0.00004 0.00150 0.00089
Sc7 -0.00087 0.00036 -0.00013
Sc8 0.00102 -0.00010 0.00064
Sc9 0.00624 0.00105 -0.00244
Sc10 -0.00125 0.00026 -0.00006
Sb1 -0.00085 0.00013 0.00029
Sb2 -0.00065 -0.00015 -0.00034
Sb3 0.00195 -0.00001 0.00054
Sb4 -0.00048 0.00025 0.00033

H24 moved by -0.01500 -0.00001 0.00039; energy -48076.290346
H1 0.00075 -0.00026 0.00010
H2 -0.00307 -0.00431 -0.00187
H3 -0.00226 -0.00410 -0.00080
H4 0.00002 -0.00003 0.00015
H5 0.00003 0.00020 0.00007
H6 -0.00132 -0.00191 -0.00166
H7 0.00079 0.00052 -0.00049
H8 0.00005 -0.00011 0.00025
H9 0.00003 -0.00162 0.00088
H10 0.00069 -0.00051 0.00010
H11 0.00072 -0.00108 0.00147
H12 0.00059 -0.00042 0.00019
H13 0.00002 0.00008 -0.00024
H14 0.00005 0.00074 -0.00032
H15 0.00161 0.00181 0.00165
H16 -0.00067 0.00042 -0.00010
H17 0.00069 -0.00051 0.00013
H18 -0.00044 0.00111 -0.00158
H19 0.00034 -0.00066 0.00018
H20 0.00024 -0.00014 0.00007
H21 -0.00007 -0.00003 0.00000
H22 0.00017 0.00016 -0.00024
H23 -0.00323 0.00487 0.00290
H24 0.04510 0.00087 -0.00287
H25 -0.00008 -0.00005 0.00003
H26 0.00026 -0.00009 -0.00007
H27 0.00031 0.00010 0.00021
H28 -0.00197 0.00327 0.00058
H29 0.00013 0.00001 0.00014
H30 0.00046 0.00087 -0.00069
H31 0.00009 0.00000 -0.00008
H32 0.00002 0.00041 0.00045
H33 -0.00181 0.00019 -0.00022
H34 0.00005 0.00001 -0.00008
H35 -0.00226 0.00010 -0.00011
H36 -0.00013 -0.00025 -0.00014
H37 0.00004 0.00002 -0.00003
H38 0.00012 0.00041 -0.00030
H39 0.00007 -0.00049 -0.00046
H40 -0.00046 0.00020 -0.00021
H41 -0.00010 -0.00001 0.00003
H42 -0.00010 0.00009 -0.00006
Sc1 -0.00147 0.00066 0.00088
Sc2 -0.01050 0.00032 0.00008
Sc3 -0.00058 -0.00005 0.00044
Sc4 -0.00572 0.00177 -0.00124
Sc5 -0.01077 0.00055 0.00093
Sc6 -0.00014 -0.00103 -0.00098
Sc7 0.00104 -0.00025 0.00047
Sc8 -0.00076 0.00029 -0.00051
Sc9 -0.00671 -0.00157 0.00342
Sc10 0.00087 -0.00014 0.00047
Sb1 0.00079 -0.00027 -0.00042
Sb2 0.00039 0.00020 0.00051
Sb3 -0.00206 0.00013 -0.00059
Sb4 0.00017 -0.00050 -0.00048

H24 moved by 0.00353 0.01458 -0.00017; energy -48076.290049
H1 -0.00057 -0.00004 -0.00126
H2 0.00374 0.00463 0.00157
H3 0.00150 0.00264 0.00010
H4 -0.00006 0.00006 0.00019
H5 -0.00104 -0.00056 0.00056
H6 -0.00130 -0.00190 -0.00164
H7 -0.00023 0.01315 -0.00774
H8 0.00008 -0.00011 0.00026
H9 0.00090 -0.00039 -0.00052
H10 0.00071 -0.00056 0.00014
H11 0.00071 -0.00109 0.00147
H12 0.00040 0.00113 0.00175
H13 0.00000 0.00009 -0.00024
H14 -0.00018 0.00044 -0.00032
H15 0.00159 0.00181 0.00164
H16 -0.00065 0.00045 -0.00014
H17 0.00030 0.00223 0.00050
H18 -0.00043 0.00111 -0.00158
H19 0.00077 0.00087 -0.00021
H20 0.00004 -0.00013 -0.00016
H21 -0.00013 -0.00009 -0.00010
H22 -0.00029 -0.00046 -0.00008
H23 -0.00244 0.00226 0.00118
H24 -0.01065 -0.08480 0.01232
H25 0.00000 0.00005 0.00002
H26 0.00072 -0.00042 0.00039
H27 0.00029 0.00009 0.00019
H28 -0.00074 0.00024 -0.00007
H29 0.00016 0.00002 0.00012
H30 -0.00074 -0.00067 -0.00048
H31 0.00006 -0.00002 -0.00008
H32 0.00001 0.00042 0.00043
H33 0.00048 -0.00018 0.00017
H34 0.00003 0.00000 -0.00008
H35 0.00031 0.00007 -0.00016
H36 -0.00011 -0.00024 -0.00013
H37 0.00005 0.00003 -0.00005
H38 -0.00102 0.00088 0.00027
H39 0.00007 -0.00049 -0.00043
H40 -0.00003 0.00007 0.00041
H41 -0.00004 -0.00024 0.00003
H42 -0.00015 0.00001 -0.00014
Sc1 0.00029 -0.00245 0.00010
Sc2 0.00193 0.01514 0.00219
Sc3 -0.00062 0.00065 0.00030
Sc4 0.00079 0.00844 -0.00124
Sc5 0.00218 0.02786 -0.00699
Sc6 0.00018 -0.00057 -0.00130
Sc7 0.00013 0.00004 -0.00078
Sc8 0.00087 0.00023 0.00068
Sc9 0.00229 0.00908 -0.00269
Sc10 0.00022 -0.00006 0.00062
Sb1 0.00002 0.00037 0.00121
Sb2 0.00041 0.00068 -0.00088
Sb3 0.00011 -0.00065 -0.00009
Sb4 -0.00086 0.00086 0.00068

H24 moved by -0.00353 -0.01458 0.00017; energy -48076.290054
H1 -0.00005 -0.00022 0.00130
H2 -0.00396 -0.00456 -0.00158
H3 -0.00180 -0.00255 -0.00019
H4 0.00007 -0.00011 0.00016
H5 0.00077 0.00063 -0.00034
H6 -0.00133 -0.00191 -0.00168
H7 0.00040 -0.01316 0.00774
H8 0.00004 -0.00011 0.00024
H9 -0.00061 0.00015 0.00044
H10 0.00077 -0.00049 0.00003
H11 0.00071 -0.00109 0.00147
H12 0.00012 -0.00129 -0.00151
H13 0.00003 0.00008 -0.00023
H14 0.00079 -0.00036 0.00012
H15 0.00162 0.00182 0.00168
H16 -0.00078 0.00043 -0.00017
H17 -0.00062 -0.00238 -0.00057
H18 -0.00044 0.00112 -0.00158
H19 -0.00033 -0.00075 0.00021
H20 0.00011 -0.00019 0.00022
H21 -0.00006 0.00002 0.00007
H22 -0.00013 0.00059 -0.00013
H23 0.00218 -0.00225 -0.00127
H24 0.01109 0.08360 -0.01084
H25 -0.00012 -0.00010 0.00002
H26 -0.00070 0.00034 -0.00040
H27 0.00031 0.00010 0.00022
H28 0.00048 -0.00022 0.00018
H29 0.00012 0.00001 0.00014
H30 0.00113 0.00060 0.00035
H31 0.00010 0.00003 -0.00008
H32 0.00002 0.00040 0.00046
H33 -0.00032 0.00040 -0.00029
H34 0.00006 0.00001 -0.00009
H35 -0.00057 -0.00025 -0.00017
H36 -0.00014 -0.00026 -0.00016
H37 0.00002 0.00000 -0.00001
H38 0.00096 -0.00081 -0.00024
H39 0.00007 -0.00049 -0.00047
H40 0.00026 -0.00041 -0.00053
H41 -0.00006 0.00026 0.00012
H42 -0.00019 0.00010 -0.00002
Sc1 -0.00013 0.00256 0.00002
Sc2 -0.00260 -0.01596 -0.00328
Sc3 0.00025 -0.00021 -0.00024
Sc4 -0.00050 -0.00827 0.00139
Sc5 -0.00294 -0.02517 0.00613
Sc6 -0.00033 0.00103 0.00116
Sc7 0.00004 0.00008 0.00104
Sc8 -0.00058 -0.00003 -0.00053
Sc9 -0.00221 -0.00933 0.00300
Sc10 -0.00061 0.00019 -0.00029
Sb1 -0.00009 -0.00055 -0.00131
Sb2 -0.00067 -0.00064 0.00101
Sb3 -0.00021 0.00071 0.00005
Sb4 0.00058 -0.00113 -0.00084

H24 moved by -0.00010 0.00226 0.01483; energy -48076.290294
H1 -0.00021 -0.00288 0.00772
H2 0.00191 0.00163 -0.00055
H3 0.00144 0.00146 -0.00155
H4 -0.00006 0.00000 0.00014
H5 -0.00079 -0.00032 -0.00022
H6 -0.00134 -0.00193 -0.00168
H7 0.00009 -0.00709 0.00067
H8 0.00005 -0.00011 0.00024
H9 0.00012 -0.00107 -0.00027
H10 0.00079 -0.00056 0.00007
H11 0.00072 -0.00110 0.00149
H12 0.00031 -0.00079 -0.00106
H13 0.00002 0.00008 -0.00023
H14 0.00041 -0.00069 0.00005
H15 0.00162 0.00184 0.00169
H16 -0.00073 0.00050 -0.00023
H17 -0.00052 0.00065 -0.00145
H18 -0.00045 0.00114 -0.00161
H19 0.00009 -0.00075 0.00017
H20 0.00008 -0.00029 0.00080
H21 0.00002 0.00000 -0.00003
H22 -0.00015 -0.00033 -0.00106
H23 -0.00232 0.00188 -0.00041
H24 0.00102 -0.00139 -0.05243
H25 0.00005 -0.00002 -0.00005
H26 0.00062 -0.00050 -0.00047
H27 0.00028 0.00006 0.00013
H28 -0.00176 0.00148 -0.00105
H29 0.00014 0.00004 0.00014
H30 0.00021 -0.00035 -0.00070
H31 0.00006 0.00001 -0.00009
H32 0.00002 0.00041 0.00046
H33 -0.00019 0.00062 -0.00136
H34 0.00005 0.00000 -0.00009
H35 -0.00022 -0.00271 -0.00142
H36 -0.00010 -0.00020 -0.00005
H37 0.00004 0.00004 -0.00001
H38 0.00045 0.00019 -0.00095
H39 0.00007 -0.00050 -0.00046
H40 -0.00005 -0.00018 -0.00107
H41 -0.00003 0.00031 -0.00031
H42 -0.00033 0.00005 -0.00008
Sc1 0.00049 0.00165 0.00184
Sc2 -0.00033 0.00770 0.01058
Sc3 0.00101 0.00006 0.00110
Sc4 0.00226 0.00015 0.01065
Sc5 -0.00117 -0.00173 0.01036
Sc6 -0.00052 0.00175 0.00158
Sc7 0.00017 0.00013 0.00198
Sc8 -0.00127 0.00028 0.00122
Sc9 -0.00169 -0.00047 0.01213
Sc10 0.00013 0.00002 0.00375
Sb1 0.00055 0.00117 0.00178
Sb2 0.00003 -0.00022 0.00036
Sb3 -0.00079 0.00069 -0.00017
Sb4 -0.00027 0.00016 -0.00009

H24 moved by 0.00010 -0.00226 -0.01483; energy -48076.290293
H1 -0.00041 0.00266 -0.00784
H2 -0.00217 -0.00163 0.00050
H3 -0.00170 -0.00130 0.00144
H4 0.00008 -0.00004 0.00022
H5 0.00050 0.00040 0.00043
H6 -0.00129 -0.00188 -0.00164
H7 0.00006 0.00723 -0.00089
H8 0.00007 -0.00011 0.00025
H9 0.00014 0.00086 0.00019
H10 0.00069 -0.00050 0.00010
H11 0.00070 -0.00107 0.00145
H12 0.00022 0.00061 0.00124
H13 0.00001 0.00008 -0.00024
H14 0.00021 0.00073 -0.00024
H15 0.00159 0.00179 0.00163
H16 -0.00070 0.00038 -0.00009
H17 0.00017 -0.00082 0.00137
H18 -0.00042 0.00109 -0.00156
H19 0.00036 0.00084 -0.00016
H20 0.00006 -0.00002 -0.00075
H21 -0.00022 -0.00007 -0.00001
H22 -0.00027 0.00047 0.00086
H23 0.00204 -0.00188 0.00030
H24 -0.00068 0.00265 0.05269
H25 -0.00017 -0.00004 0.00009
H26 -0.00059 0.00043 0.00045
H27 0.00033 0.00013 0.00027
H28 0.00150 -0.00146 0.00114
H29 0.00014 -0.00001 0.00012
H30 0.00024 0.00032 0.00058
H31 0.00009 0.00000 -0.00007
H32 0.00001 0.00041 0.00043
H33 0.00035 -0.00040 0.00122
H34 0.00004 0.00002 -0.00008
H35 -0.00005 0.00245 0.00108
H36 -0.00014 -0.00029 -0.00024
H37 0.00003 0.00000 -0.00006
H38 -0.00046 -0.00013 0.00097
H39 0.00008 -0.00047 -0.00045
H40 0.00027 -0.00017 0.00093
H41 -0.00008 -0.00029 0.00047
H42 -0.00001 0.00006 -0.00007
Sc1 -0.00032 -0.00150 -0.00170
Sc2 -0.00034 -0.00857 -0.01141
Sc3 -0.00137 0.00038 -0.00111
Sc4 -0.00159 -0.00018 -0.01024
Sc5 0.00043 0.00209 -0.01024
Sc6 0.00035 -0.00125 -0.00166
Sc7 0.00001 0.00002 -0.00168
Sc8 0.00154 -0.00009 -0.00116
Sc9 0.00149 0.00008 -0.01159
Sc10 -0.00053 0.00009 -0.00339
Sb1 -0.00059 -0.00129 -0.00183
Sb2 -0.00031 0.00026 -0.00020
Sb3 0.00067 -0.00061 0.00012
Sb4 -0.00001 -0.00043 -0.00007

H25 moved by 0.01500 0.00001 -0.00039; energy -48076.288178
H1 -0.00030 0.00008 0.00059
H2 -0.00013 0.00001 -0.00010
H3 -0.00016 -0.00002 -0.00007
H4 0.00046 -0.00001 0.00038
H5 -0.00003 0.00081 0.00000
H6 -0.00131 -0.00186 -0.00169
H7 0.00007 0.00003 -0.00001
H8 0.00009 -0.00018 0.00029
H9 0.00006 -0.00091 -0.00116
H10 0.00073 -0.00053 0.00008
H11 0.00065 -0.00105 0.00142
H12 0.00026 -0.00006 0.00017
H13 -0.00002 0.00010 -0.00024
H14 0.00031 0.00004 -0.00010
H15 0.00157 0.00175 0.00166
H16 -0.00071 0.00044 -0.00016
H17 -0.00023 -0.00008 -0.00002
H18 -0.00041 0.00110 -0.00157
H19 0.00022 0.00006 0.00002
H20 -0.00031 0.00086 0.00124
H21 -0.00013 0.00003 0.00020
H22 -0.00046 0.00002 -0.00001
H23 -0.00017 0.00007 -0.00008
H24 0.00011 0.00004 0.00009
H25 -0.33789 -0.22996 -0.01246
H26 0.00001 -0.00025 0.00014
H27 0.00036 0.00019 0.00056
H28 -0.00011 -0.00003 0.00000
H29 0.00017 -0.00014 0.00028
H30 0.00008 0.00010 0.00012
H31 0.00009 0.00001 -0.00010
H32 -0.00001 0.00039 0.00039
H33 0.00007 0.00011 -0.00005
H34 0.00015 0.00027 -0.00019
H35 -0.00013 -0.00009 -0.00018
H36 -0.00020 -0.00023 -0.00042
H37 0.00003 0.00002 -0.00002
H38 0.00003 0.00004 0.00004
H39 0.00004 -0.00045 -0.00034
H40 0.00010 -0.00017 -0.00008
H41 -0.00047 -0.00007 0.00024
H42 0.33364 0.22917 0.00145
Sc1 0.00003 0.00005 0.00005
Sc2 -0.00016 0.00019 -0.00079
Sc3 0.00039 0.00049 0.01033
Sc4 0.00012 -0.00001 0.00009
Sc5 -0.00072 -0.00011 -0.00025
Sc6 -0.00004 0.00019 -0.00007
Sc7 -0.00017 0.00025 0.00013
Sc8 0.00350 -0.00027 -0.00099
Sc9 0.00020 -0.00012 0.00010
Sc10 0.00018 0.00010 0.00010
Sb1 -0.00008 -0.00008 0.00001
Sb2 0.00017 -0.00097 -0.00054
Sb3 0.00000 0.00006 -0.00004
Sb4 0.00048 0.00054 0.00145

H25 moved by -0.01500 -0.00001 0.00039; energy -48076.288279
H1 -0.00032 -0.00031 -0.00070
H2 -0.00010 0.00004 0.00007
H3 -0.00012 0.00013 -0.00005
H4 -0.00048 -0.00001 -0.00003
H5 -0.00027 -0.00075 0.00022
H6 -0.00132 -0.00195 -0.00163
H7 0.00008 0.00001 -0.00010
H8 0.00003 -0.00004 0.00020
H9 0.00022 0.00068 0.00108
H10 0.00075 -0.00053 0.00009
H11 0.00077 -0.00113 0.00152
H12 0.00026 -0.00011 0.00002
H13 0.00004 0.00006 -0.00023
H14 0.00031 0.00002 -0.00009
H15 0.00165 0.00188 0.00166
H16 -0.00072 0.00044 -0.00016
H17 -0.00012 -0.00007 -0.00009
H18 -0.00046 0.00113 -0.00160
H19 0.00021 0.00004 -0.00002
H20 0.00056 -0.00116 -0.00139
H21 -0.00006 -0.00012 -0.00024
H22 0.00004 0.00012 -0.00021
H23 -0.00013 -0.00001 0.00000
H24 0.00005 -0.00008 -0.00012
H25 0.31793 0.20603 0.01245
H26 0.00002 0.00018 -0.00016
H27 0.00024 0.00000 -0.00016
H28 -0.00014 0.00001 0.00008
H29 0.00011 0.00017 -0.00001
H30 0.00035 -0.00016 -0.00025
H31 0.00007 0.00000 -0.00007
H32 0.00004 0.00043 0.00050
H33 0.00009 0.00011 -0.00010
H34 -0.00006 -0.00027 0.00001
H35 -0.00013 -0.00012 -0.00016
H36 -0.00004 -0.00026 0.00015
H37 0.00004 0.00002 -0.00005
H38 -0.00005 0.00002 -0.00002
H39 0.00011 -0.00052 -0.00056
H40 0.00012 -0.00017 -0.00005
H41 0.00037 0.00007 -0.00008
H42 -0.31405 -0.20525 -0.00094
Sc1 0.00014 0.00009 0.00007
Sc2 -0.00050 -0.00004 0.00068
Sc3 -0.00079 -0.00003 -0.01066
Sc4 0.00016 0.00010 0.00013
Sc5 0.00000 0.00056 0.00034
Sc6 -0.00013 0.00026 -0.00003
Sc7 0.00035 -0.00012 0.00019
Sc8 -0.00334 0.00050 0.00113
Sc9 0.00013 -0.00009 0.00006
Sc10 -0.00059 0.00002 0.00029
Sb1 0.00002 -0.00007 -0.00011
Sb2 -0.00042 0.00103 0.00069
Sb3 -0.00010 0.00002 -0.00001
Sb4 -0.00079 -0.00079 -0.00163

H25 moved by 0.00353 0.01458 -0.00017; energy -48076.288703
H1 -0.00028 0.00011 0.00032
H2 -0.00012 0.00000 -0.00010
H3 -0.00015 0.00004 -0.00009
H4 0.00013 -0.00031 0.00026
H5 -0.00001 0.00068 -0.00010
H6 -0.00130 -0.00186 -0.00165
H7 0.00007 0.00006 -0.00002
H8 -0.00007 0.00004 0.00037
H9 0.00002 -0.00106 -0.00131
H10 0.00073 -0.00052 0.00008
H11 0.00069 -0.00103 0.00141
H12 0.00026 -0.00007 0.00019
H13 -0.00008 0.00028 -0.00021
H14 0.00031 0.00005 -0.00009
H15 0.00157 0.00177 0.00161
H16 -0.00071 0.00044 -0.00015
H17 -0.00028 -0.00008 0.00017
H18 -0.00043 0.00107 -0.00156
H19 0.00021 0.00007 0.00002
H20 -0.00092 0.00161 0.00070
H21 -0.00014 0.00039 0.00007
H22 -0.00057 0.00000 -0.00048
H23 -0.00017 0.00006 -0.00007
H24 0.00010 0.00006 0.00002
H25 -0.30036 -0.20087 -0.00805
H26 -0.00003 -0.00019 -0.00005
H27 0.00036 0.00029 0.00053
H28 -0.00011 0.00003 0.00001
H29 0.00004 -0.00020 0.00044
H30 0.00012 0.00002 0.00003
H31 0.00008 0.00001 -0.00009
H32 0.00005 0.00040 0.00030
H33 0.00009 0.00014 -0.00012
H34 0.00025 0.00039 -0.00034
H35 -0.00013 -0.00007 -0.00019
H36 -0.00015 -0.00035 -0.00030
H37 0.00003 0.00001 -0.00002
H38 0.00011 0.00009 0.00013
H39 0.00014 -0.00036 -0.00034
H40 0.00008 -0.00018 -0.00006
H41 -0.00130 0.00104 -0.00185
H42 0.29959 0.19555 0.00035
Sc1 0.00003 0.00007 -0.00007
Sc2 -0.00001 -0.00008 -0.00023
Sc3 -0.00045 0.00124 0.00748
Sc4 0.00011 -0.00001 0.00012
Sc5 -0.00066 0.00017 -0.00005
Sc6 -0.00005 0.00021 -0.00013
Sc7 -0.00036 -0.00089 0.00067
Sc8 0.00268 0.00039 -0.00063
Sc9 0.00021 -0.00012 0.00012
Sc10 0.00020 0.00042 0.00031
Sb1 -0.00003 -0.00009 -0.00004
Sb2 0.00010 0.00018 0.00038
Sb3 -0.00004 0.00004 -0.00003
Sb4 0.00058 0.00088 0.00225

H25 moved by -0.00353 -0.01458 0.00017; energy -48076.288751
H1 -0.00034 -0.00035 -0.00040
H2 -0.00012 0.00006 0.00007
H3 -0.00013 0.00006 -0.00003
H4 -0.00011 0.00027 0.00009
H5 -0.00029 -0.00063 0.00032
H6 -0.00133 -0.00195 -0.00166
H7 0.00008 -0.00001 -0.00009
H8 0.00020 -0.00027 0.00012
H9 0.00025 0.00084 0.00124
H10 0.00075 -0.00053 0.00009
H11 0.00073 -0.00115 0.00153
H12 0.00027 -0.00010 0.00000
H13 0.00011 -0.00013 -0.00026
H14 0.00031 0.00000 -0.00010
H15 0.00165 0.00186 0.00171
H16 -0.00072 0.00044 -0.00016
H17 -0.00007 -0.00007 -0.00028
H18 -0.00044 0.00116 -0.00161
H19 0.00022 0.00003 -0.00002
H20 0.00116 -0.00199 -0.00074
H21 -0.00005 -0.00048 -0.00011
H22 0.00016 0.00013 0.00027
H23 -0.00013 0.00000 -0.00001
H24 0.00006 -0.00011 -0.00004
H25 0.27727 0.19687 0.00811
H26 0.00007 0.00011 0.00004
H27 0.00024 -0.00011 -0.00013
H28 -0.00014 -0.00005 0.00006
H29 0.00024 0.00023 -0.00018
H30 0.00031 -0.00007 -0.00015
H31 0.00007 -0.00001 -0.00007
H32 -0.00002 0.00042 0.00058
H33 0.00007 0.00008 -0.00002
H34 -0.00017 -0.00039 0.00018
H35 -0.00013 -0.00014 -0.00015
H36 -0.00010 -0.00014 0.00003
H37 0.00003 0.00002 -0.00004
H38 -0.00012 -0.00002 -0.00012
H39 0.00001 -0.00061 -0.00056
H40 0.00014 -0.00016 -0.00008
H41 0.00121 -0.00103 0.00202
H42 -0.27700 -0.19137 -0.00017
Sc1 0.00013 0.00007 0.00019
Sc2 -0.00064 0.00025 0.00009
Sc3 0.00007 -0.00084 -0.00770
Sc4 0.00017 0.00010 0.00010
Sc5 -0.00007 0.00026 0.00013
Sc6 -0.00012 0.00024 0.00004
Sc7 0.00054 0.00104 -0.00037
Sc8 -0.00248 -0.00019 0.00075
Sc9 0.00013 -0.00009 0.00004
Sc10 -0.00060 -0.00031 0.00007
Sb1 -0.00002 -0.00006 -0.00005
Sb2 -0.00037 -0.00014 -0.00024
Sb3 -0.00007 0.00004 -0.00002
Sb4 -0.00087 -0.00113 -0.00242

H25 moved by -0.00010 0.00226 0.01483; energy -48076.290458
H1 -0.00031 -0.00029 -0.00064
H2 -0.00013 0.00001 0.00005
H3 -0.00015 0.00008 -0.00003
H4 -0.00021 -0.00007 -0.00025
H5 -0.00020 -0.00019 0.00022
H6 -0.00137 -0.00186 -0.00165
H7 0.00007 0.00004 -0.00006
H8 0.00003 -0.00004 0.00034
H9 0.00010 0.00052 0.00068
H10 0.00074 -0.00053 0.00009
H11 0.00067 -0.00108 0.00143
H12 0.00028 -0.00012 0.00005
H13 -0.00005 0.00020 -0.00024
H14 0.00031 0.00001 -0.00009
H15 0.00165 0.00177 0.00163
H16 -0.00071 0.00044 -0.00017
H17 -0.00022 -0.00014 -0.00010
H18 -0.00042 0.00111 -0.00157
H19 0.00022 0.00004 0.00000
H20 0.00312 0.00000 -0.00187
H21 0.00029 -0.00005 0.00019
H22 -0.00001 0.00008 -0.00023
H23 -0.00013 -0.00001 -0.00002
H24 0.00007 -0.00001 -0.00008
H25 -0.04006 -0.02428 -0.02709
H26 0.00006 0.00011 -0.00014
H27 0.00049 0.00028 0.00039
H28 -0.00014 0.00004 0.00009
H29 0.00012 0.00002 0.00051
H30 0.00029 -0.00016 -0.00027
H31 0.00007 -0.00001 -0.00007
H32 -0.00011 0.00051 0.00089
H33 0.00007 0.00006 -0.00005
H34 0.00002 -0.00008 -0.00040
H35 -0.00013 -0.00012 -0.00015
H36 -0.00037 -0.00024 0.00057
H37 0.00004 0.00004 -0.00003
H38 0.00005 -0.00005 0.00004
H39 -0.00005 -0.00088 -0.00057
H40 0.00011 -0.00017 -0.00006
H41 0.00028 -0.00031 0.00063
H42 0.03117 0.01938 0.01288
Sc1 0.00009 0.00004 0.00003
Sc2 0.00009 -0.00016 0.00023
Sc3 0.00657 0.00274 0.01159
Sc4 0.00018 0.00007 0.00006
Sc5 -0.00021 0.00054 0.00030
Sc6 -0.00009 0.00024 -0.00008
Sc7 -0.00038 -0.00002 0.00009
Sc8 -0.00172 0.00060 0.00155
Sc9 0.00012 -0.00010 0.00004
Sc10 -0.00046 0.00035 0.00002
Sb1 -0.00003 -0.00007 -0.00002
Sb2 -0.00027 0.00060 0.00017
Sb3 -0.00006 0.00004 -0.00003
Sb4 0.00065 0.00105 0.00108

H25 moved by 0.00010 -0.00226 -0.01483; energy -48076.290452
H1 -0.00031 0.00005 0.00057
H2 -0.00010 0.00004 -0.00007
H3 -0.00014 0.00003 -0.00008
H4 0.00024 0.00002 0.00061
H5 -0.00009 0.00024 0.00001
H6 -0.00126 -0.00195 -0.00167
H7 0.00008 0.00001 -0.00003
H8 0.00008 -0.00018 0.00016
H9 0.00017 -0.00074 -0.00074
H10 0.00074 -0.00052 0.00008
H11 0.00075 -0.00110 0.00151
H12 0.00025 -0.00005 0.00014
H13 0.00008 -0.00004 -0.00023
H14 0.00031 0.00004 -0.00011
H15 0.00157 0.00187 0.00169
H16 -0.00072 0.00044 -0.00015
H17 -0.00013 -0.00001 -0.00001
H18 -0.00045 0.00111 -0.00160
H19 0.00022 0.00007 0.00000
H20 -0.00285 -0.00028 0.00189
H21 -0.00047 -0.00003 -0.00023
H22 -0.00041 0.00005 0.00001
H23 -0.00017 0.00006 -0.00005
H24 0.00009 -0.00004 0.00006
H25 0.04691 0.02931 0.02759
H26 -0.00002 -0.00019 0.00013
H27 0.00011 -0.00011 0.00000
H28 -0.00011 -0.00006 0.00000
H29 0.00015 0.00001 -0.00025
H30 0.00014 0.00011 0.00015
H31 0.00008 0.00002 -0.00009
H32 0.00014 0.00031 0.00001
H33 0.00009 0.00016 -0.00009
H34 0.00008 0.00010 0.00023
H35 -0.00014 -0.00009 -0.00019
H36 0.00014 -0.00024 -0.00088
H37 0.00003 0.00000 -0.00003
H38 -0.00006 0.00011 -0.00002
H39 0.00020 -0.00009 -0.00034
H40 0.00011 -0.00017 -0.00007
H41 -0.00039 0.00032 -0.00048
H42 -0.03881 -0.02444 -0.01454
Sc1 0.00008 0.00010 0.00008
Sc2 -0.00074 0.00033 -0.00038
Sc3 -0.00670 -0.00228 -0.01043
Sc4 0.00009 0.00002 0.00015
Sc5 -0.00052 -0.00010 -0.00024
Sc6 -0.00007 0.00021 -0.00004
Sc7 0.00055 0.00015 0.00021
Sc8 0.00197 -0.00040 -0.00142
Sc9 0.00022 -0.00011 0.00011
Sc10 0.00005 -0.00023 0.00035
Sb1 -0.00004 -0.00008 -0.00006
Sb2 0.00000 -0.00054 -0.00001
Sb3 -0.00004 0.00004 -0.00002
Sb4 -0.00095 -0.00130 -0.00126

H26 moved by 0.01500 0.00001 -0.00039; energy -48076.289947
H1 0.00570 0.00815 -0.00095
H2 -0.00005 -0.00022 -0.00005
H3 -0.00044 0.00013 -0.00118
H4 0.00008 -0.00009 0.00024
H5 0.00382 0.00033 -0.00131
H6 -0.00132 -0.00191 -0.00166
H7 -0.00015 -0.00002 0.00041
H8 0.00009 -0.00015 0.00025
H9 0.00131 0.00015 -0.00001
H10 0.00073 -0.00053 0.00008
H11 0.00071 -0.00109 0.00148
H12 0.00009 0.00005 0.00041
H13 0.00000 0.00012 -0.00022
H14 0.00034 0.00003 -0.00009
H15 0.00161 0.00182 0.00166
H16 -0.00072 0.00044 -0.00015
H17 0.00000 -0.00134 0.00064
H18 -0.00044 0.00112 -0.00159
H19 0.00016 0.00011 0.00006
H20 0.00007 0.00143 -0.00009
H21 -0.00007 0.00000 -0.00006
H22 0.00360 -0.00293 0.00032
H23 -0.00041 0.00028 0.00004
H24 -0.00015 0.00077 0.00050
H25 -0.00006 -0.00008 0.00007
H26 -0.09835 -0.00685 -0.00586
H27 0.00030 0.00009 0.00020
H28 0.00510 -0.00003 -0.00188
H29 0.00017 0.00001 0.00010
H30 0.00056 -0.00058 -0.00007
H31 0.00008 0.00001 -0.00008
H32 0.00001 0.00041 0.00044
H33 -0.00003 0.00010 -0.00025
H34 0.00003 0.00001 -0.00007
H35 -0.00006 -0.00015 -0.00027
H36 -0.00012 -0.00024 -0.00014
H37 0.00003 0.00002 -0.00003
H38 -0.00004 0.00169 -0.00096
H39 0.00007 -0.00049 -0.00044
H40 0.00017 -0.00015 -0.00036
H41 0.00239 -0.00248 0.00179
H42 -0.00011 0.00008 -0.00013
Sc1 -0.00021 0.00021 -0.00035
Sc2 0.02223 -0.01399 0.01808
Sc3 -0.00033 0.00101 0.00065
Sc4 0.00026 0.00045 0.00039
Sc5 0.00140 -0.00055 -0.00110
Sc6 0.00011 0.00014 0.00014
Sc7 0.04052 0.01531 -0.01118
Sc8 0.01281 -0.00060 0.00159
Sc9 0.00079 0.00006 -0.00012
Sc10 -0.00101 0.00072 0.00140
Sb1 -0.00013 -0.00009 0.00008
Sb2 -0.00229 -0.00102 -0.00089
Sb3 -0.00009 0.00000 -0.00012
Sb4 0.00124 0.00025 0.00052

H26 moved by -0.01500 -0.00001 0.00039; energy -48076.289940
H1 -0.00632 -0.00833 0.00092
H2 -0.00019 0.00027 0.00002
H3 0.00016 0.00006 0.00083
H4 -0.00005 0.00003 0.00012
H5 -0.00414 -0.00023 0.00151
H6 -0.00131 -0.00190 -0.00166
H7 0.00028 0.00007 -0.00050
H8 0.00003 -0.00007 0.00024
H9 -0.00104 -0.00039 -0.00007
H10 0.00075 -0.00053 0.00009
H11 0.00071 -0.00109 0.00146
H12 0.00044 -0.00021 -0.00022
H13 0.00003 0.00004 -0.00026
H14 0.00028 0.00003 -0.00010
H15 0.00161 0.00181 0.00166
H16 -0.00071 0.00044 -0.00016
H17 -0.00036 0.00115 -0.00073
H18 -0.00043 0.00111 -0.00158
H19 0.00027 0.00000 -0.00006
H20 0.00003 -0.00170 0.00012
H21 -0.00013 -0.00006 0.00004
H22 -0.00402 0.00307 -0.00054
H23 0.00011 -0.00023 -0.00012
H24 0.00031 -0.00079 -0.00051
H25 -0.00005 0.00002 -0.00003
H26 0.09978 0.00952 0.00323
H27 0.00030 0.00010 0.00021
H28 -0.00536 0.00005 0.00199
H29 0.00011 0.00003 0.00016
H30 -0.00012 0.00049 -0.00010
H31 0.00008 0.00000 -0.00009
H32 0.00001 0.00041 0.00046
H33 0.00019 0.00013 0.00011
H34 0.00007 0.00000 -0.00010
H35 -0.00019 -0.00006 -0.00008
H36 -0.00012 -0.00025 -0.00015
H37 0.00003 0.00002 -0.00004
H38 0.00004 -0.00166 0.00099
H39 0.00007 -0.00049 -0.00046
H40 0.00005 -0.00019 0.00023
H41 -0.00250 0.00251 -0.00168
H42 -0.00024 0.00002 -0.00003
Sc1 0.00037 -0.00007 0.00046
Sc2 -0.02128 0.01318 -0.01689
Sc3 -0.00004 -0.00053 -0.00064
Sc4 0.00001 -0.00036 -0.00018
Sc5 -0.00210 0.00099 0.00119
Sc6 -0.00028 0.00031 -0.00025
Sc7 -0.04330 -0.01675 0.01263
Sc8 -0.01247 0.00020 -0.00114
Sc9 -0.00045 -0.00025 0.00027
Sc10 0.00059 -0.00058 -0.00099
Sb1 0.00006 -0.00006 -0.00016
Sb2 0.00201 0.00120 0.00109
Sb3 -0.00001 0.00008 0.00007
Sb4 -0.00151 -0.00057 -0.00070

H26 moved by 0.00353 0.01458 -0.00017; energy -48076.289942
H1 0.00551 0.00636 -0.00078
H2 -0.00012 -0.00011 0.00014
H3 -0.00013 -0.00094 -0.00375
H4 -0.00050 0.00053 -0.00019
H5 0.00064 -0.00143 0.00089
H6 -0.00129 -0.00188 -0.00164
H7 0.00007 -0.00003 -0.00028
H8 0.00007 -0.00010 0.00024
H9 0.00050 0.00057 0.00061
H10 0.00073 -0.00052 0.00010
H11 0.00070 -0.00107 0.00146
H12 0.00029 0.00022 0.00073
H13 0.00000 0.00009 -0.00023
H14 0.00028 0.00030 -0.00012
H15 0.00159 0.00179 0.00163
H16 -0.00070 0.00042 -0.00015
H17 -0.00017 0.00052 0.00018
H18 -0.00043 0.00110 -0.00157
H19 0.00025 0.00037 0.00000
H20 0.00218 -0.00074 -0.00010
H21 0.00027 -0.00056 -0.00056
H22 -0.00368 0.00140 0.00037
H23 -0.00015 0.00006 0.00037
H24 0.00007 -0.00024 -0.00029
H25 -0.00026 -0.00014 0.00019
H26 -0.02901 -0.09469 0.04949
H27 0.00030 0.00011 0.00023
H28 -0.00072 -0.00205 -0.00246
H29 0.00015 -0.00002 0.00013
H30 0.00029 0.00084 0.00230
H31 0.00007 0.00001 -0.00008
H32 0.00001 0.00042 0.00040
H33 -0.00004 -0.00041 -0.00019
H34 0.00003 0.00004 -0.00006
H35 -0.00012 -0.00022 -0.00035
H36 -0.00012 -0.00026 -0.00017
H37 0.00003 0.00000 -0.00004
H38 0.00038 0.00175 -0.00036
H39 0.00007 -0.00047 -0.00041
H40 0.00008 0.00002 0.00032
H41 -0.00025 -0.00142 0.00191
H42 0.00001 0.00017 -0.00009
Sc1 -0.00005 -0.00019 -0.00018
Sc2 -0.00387 0.00727 -0.00714
Sc3 -0.00076 0.00219 0.00080
Sc4 -0.00005 0.00087 0.00092
Sc5 0.00024 -0.00062 -0.00233
Sc6 0.00002 -0.00021 -0.00024
Sc7 0.02674 0.01945 -0.01254
Sc8 -0.00075 0.05029 -0.03122
Sc9 0.00031 0.00050 0.00089
Sc10 -0.00049 -0.00058 -0.00182
Sb1 0.00000 -0.00020 0.00009
Sb2 0.00182 0.01036 0.00327
Sb3 -0.00010 -0.00017 -0.00011
Sb4 0.00008 0.00126 0.00167

H26 moved by -0.00353 -0.01458 0.00017; energy -48076.289953
H1 -0.00611 -0.00657 0.00070
H2 -0.00011 0.00017 -0.00017
H3 -0.00015 0.00111 0.00359
H4 0.00050 -0.00056 0.00053
H5 -0.00095 0.00152 -0.00068
H6 -0.00133 -0.00193 -0.00168
H7 0.00008 0.00008 0.00017
H8 0.00005 -0.00012 0.00026
H9 -0.00024 -0.00080 -0.00070
H10 0.00075 -0.00053 0.00007
H11 0.00072 -0.00110 0.00148
H12 0.00024 -0.00039 -0.00054
H13 0.00003 0.00007 -0.00025
H14 0.00034 -0.00024 -0.00007
H15 0.00163 0.00184 0.00169
H16 -0.00073 0.00046 -0.00017
H17 -0.00018 -0.00065 -0.00029
H18 -0.00044 0.00113 -0.00159
H19 0.00019 -0.00026 0.00000
H20 -0.00201 0.00037 0.00016
H21 -0.00045 0.00046 0.00051
H22 0.00331 -0.00129 -0.00058
H23 -0.00015 -0.00001 -0.00044
H24 0.00010 0.00019 0.00026
H25 0.00014 0.00008 -0.00015
H26 0.03073 0.09213 -0.04775
H27 0.00030 0.00008 0.00018
H28 0.00044 0.00204 0.00258
H29 0.00013 0.00005 0.00013
H30 0.00015 -0.00087 -0.00241
H31 0.00008 -0.00001 -0.00009
H32 0.00002 0.00040 0.00050
H33 0.00020 0.00063 0.00006
H34 0.00006 -0.00002 -0.00011
H35 -0.00015 0.00001 0.00001
H36 -0.00012 -0.00023 -0.00012
H37 0.00003 0.00003 -0.00003
H38 -0.00039 -0.00170 0.00038
H39 0.00007 -0.00051 -0.00049
H40 0.00013 -0.00036 -0.00045
H41 0.00018 0.00138 -0.00172
H42 -0.00035 -0.00007 -0.00006
Sc1 0.00022 0.00033 0.00030
Sc2 0.00315 -0.00690 0.00688
Sc3 0.00043 -0.00178 -0.00076
Sc4 0.00032 -0.00078 -0.00071
Sc5 -0.00098 0.00105 0.00244
Sc6 -0.00019 0.00066 0.00014
Sc7 -0.02792 -0.01960 0.01334
Sc8 0.00065 -0.04748 0.02925
Sc9 0.00002 -0.00070 -0.00074
Sc10 0.00011 0.00069 0.00220
Sb1 -0.00006 0.00005 -0.00018
Sb2 -0.00208 -0.01038 -0.00319
Sb3 0.00000 0.00025 0.00006
Sb4 -0.00039 -0.00147 -0.00182

H26 moved by -0.00010 0.00226 0.01483; energy -48076.290330
H1 0.00137 0.00128 -0.00190
H2 -0.00012 0.00003 -0.00047
H3 -0.00054 -0.00430 0.00962
H4 0.00023 -0.00036 0.00025
H5 0.00088 0.00107 -0.00134
H6 -0.00134 -0.00193 -0.00169
H7 0.00060 0.00023 0.00054
H8 0.00005 -0.00014 0.00023
H9 0.00005 -0.00034 -0.00077
H10 0.00076 -0.00053 0.00007
H11 0.00072 -0.00110 0.00149
H12 0.00013 -0.00068 -0.00017
H13 0.00004 0.00012 -0.00022
H14 0.00037 -0.00014 -0.00008
H15 0.00163 0.00184 0.00169
H16 -0.00074 0.00046 -0.00017
H17 -0.00012 -0.00076 -0.00018
H18 -0.00044 0.00113 -0.00160
H19 0.00020 -0.00031 0.00005
H20 -0.00141 -0.00119 0.00051
H21 -0.00042 0.00008 0.00014
H22 -0.00277 0.00179 -0.00114
H23 -0.00017 0.00019 -0.00050
H24 0.00014 0.00029 -0.00060
H25 0.00005 -0.00013 -0.00008
H26 -0.00665 0.03596 -0.05342
H27 0.00029 0.00007 0.00017
H28 0.00206 0.00102 0.00048
H29 0.00013 0.00006 0.00016
H30 0.00026 -0.00025 -0.00265
H31 0.00008 -0.00001 -0.00009
H32 0.00002 0.00040 0.00049
H33 0.00039 0.00038 -0.00071
H34 0.00006 -0.00003 -0.00010
H35 -0.00039 0.00022 0.00025
H36 -0.00012 -0.00022 -0.00011
H37 0.00003 0.00004 -0.00002
H38 -0.00021 -0.00062 -0.00035
H39 0.00007 -0.00050 -0.00048
H40 0.00010 -0.00026 -0.00041
H41 0.00357 -0.00142 0.00069
H42 -0.00024 0.00011 -0.00001
Sc1 -0.00004 0.00049 0.00035
Sc2 0.00743 -0.00911 0.01301
Sc3 0.00119 0.00085 0.00169
Sc4 0.00044 -0.00083 0.00001
Sc5 0.00040 0.00182 0.00314
Sc6 0.00006 0.00052 0.00021
Sc7 -0.01024 -0.00562 0.01159
Sc8 0.00200 -0.02463 0.02027
Sc9 0.00016 -0.00165 0.00041
Sc10 -0.00100 0.00094 0.00197
Sb1 0.00011 -0.00006 -0.00018
Sb2 -0.00042 0.00751 0.00097
Sb3 -0.00017 0.00021 -0.00005
Sb4 0.00151 -0.00202 -0.00103

H26 moved by 0.00010 -0.00226 -0.01483; energy -48076.290331
H1 -0.00204 -0.00161 0.00185
H2 -0.00011 0.00002 0.00044
H3 0.00024 0.00429 -0.00962
H4 -0.00021 0.00031 0.00011
H5 -0.00115 -0.00100 0.00156
H6 -0.00129 -0.00188 -0.00163
H7 -0.00044 -0.00018 -0.00062
H8 0.00007 -0.00008 0.00026
H9 0.00023 0.00010 0.00069
H10 0.00072 -0.00052 0.00011
H11 0.00071 -0.00108 0.00145
H12 0.00039 0.00050 0.00036
H13 -0.00001 0.00004 -0.00026
H14 0.00025 0.00020 -0.00011
H15 0.00159 0.00179 0.00163
H16 -0.00070 0.00042 -0.00014
H17 -0.00023 0.00060 0.00008
H18 -0.00043 0.00110 -0.00157
H19 0.00024 0.00042 -0.00005
H20 0.00156 0.00091 -0.00046
H21 0.00024 -0.00015 -0.00018
H22 0.00241 -0.00171 0.00093
H23 -0.00014 -0.00014 0.00042
H24 0.00003 -0.00034 0.00057
H25 -0.00018 0.00007 0.00012
H26 0.00626 -0.03624 0.05343
H27 0.00031 0.00012 0.00023
H28 -0.00229 -0.00104 -0.00042
H29 0.00015 -0.00003 0.00011
H30 0.00017 0.00026 0.00253
H31 0.00007 0.00002 -0.00008
H32 0.00001 0.00042 0.00041
H33 -0.00023 -0.00017 0.00054
H34 0.00004 0.00004 -0.00007
H35 0.00012 -0.00042 -0.00058
H36 -0.00013 -0.00027 -0.00018
H37 0.00003 0.00000 -0.00004
H38 0.00019 0.00070 0.00037
H39 0.00007 -0.00048 -0.00042
H40 0.00012 -0.00009 0.00027
H41 -0.00372 0.00147 -0.00055
H42 -0.00009 -0.00001 -0.00015
Sc1 0.00020 -0.00035 -0.00023
Sc2 -0.00766 0.00901 -0.01319
Sc3 -0.00158 -0.00043 -0.00167
Sc4 -0.00017 0.00091 0.00021
Sc5 -0.00112 -0.00136 -0.00307
Sc6 -0.00022 -0.00006 -0.00031
Sc7 0.01045 0.00572 -0.01147
Sc8 -0.00175 0.02549 -0.02016
Sc9 0.00019 0.00143 -0.00019
Sc10 0.00060 -0.00080 -0.00157
Sb1 -0.00017 -0.00009 0.00010
Sb2 0.00016 -0.00749 -0.00078
Sb3 0.00007 -0.00013 0.00000
Sb4 -0.00180 0.00177 0.00087

H27 moved by 0.01500 0.00001 -0.00039; energy -48076.290351
H1 -0.00030 -0.00012 -0.00006
H2 -0.00004 0.00004 -0.00003
H3 -0.00015 0.00005 -0.00007
H4 -0.00007 -0.00001 0.00024
H5 -0.00014 0.00004 0.00010
H6 -0.00088 -0.00176 -0.00154
H7 0.00007 0.00004 -0.00007
H8 0.00009 -0.00022 0.00015
H9 0.00013 -0.00012 -0.00006
H10 0.00069 -0.00055 0.00006
H11 0.00066 -0.00099 0.00148
H12 0.00026 -0.00006 0.00008
H13 0.00017 0.00006 0.00009
H14 0.00031 0.00002 -0.00009
H15 0.00167 0.00173 0.00154
H16 -0.00069 0.00043 -0.00018
H17 -0.00016 -0.00008 -0.00005
H18 -0.00039 0.00103 -0.00157
H19 0.00022 0.00006 0.00000
H20 0.00009 -0.00017 -0.00001
H21 -0.00009 -0.00005 -0.00006
H22 -0.00021 0.00006 -0.00012
H23 -0.00019 0.00002 -0.00004
H24 0.00007 -0.00003 -0.00003
H25 0.00000 0.00001 0.00020
H26 0.00002 -0.00004 -0.00001
H27 -0.04639 -0.09845 -0.10867
H28 -0.00013 -0.00002 0.00002
H29 0.00029 0.00020 -0.00041
H30 0.00022 -0.00003 -0.00007
H31 0.00013 0.00042 -0.00028
H32 0.00005 0.00045 0.00037
H33 0.00010 0.00013 -0.00006
H34 0.00025 0.00022 -0.00009
H35 -0.00012 -0.00012 -0.00014
H36 0.04556 0.09776 0.10952
H37 -0.00005 -0.00008 -0.00003
H38 -0.00001 0.00003 0.00000
H39 0.00009 -0.00050 -0.00033
H40 0.00012 -0.00019 -0.00006
H41 -0.00006 0.00002 0.00006
H42 -0.00021 0.00001 -0.00036
Sc1 0.00000 0.00004 -0.00001
Sc2 -0.00033 0.00009 -0.00004
Sc3 -0.00018 0.00023 0.00019
Sc4 -0.00002 0.00005 0.00007
Sc5 -0.00038 0.00017 0.00015
Sc6 0.00003 0.00023 -0.00002
Sc7 0.00009 0.00005 0.00017
Sc8 0.00012 0.00010 0.00008
Sc9 0.00038 -0.00010 0.00008
Sc10 -0.00020 0.00009 0.00018
Sb1 -0.00010 -0.00015 -0.00036
Sb2 -0.00015 0.00002 0.00007
Sb3 -0.00006 0.00005 0.00002
Sb4 -0.00014 -0.00015 -0.00008

H27 moved by -0.01500 -0.00001 0.00039; energy -48076.290305
H1 -0.00032 -0.00011 -0.00001
H2 -0.00020 0.00002 0.00000
H3 -0.00013 0.00005 -0.00005
H4 0.00009 -0.00003 0.00011
H5 -0.00015 0.00003 0.00012
H6 -0.00175 -0.00205 -0.00178
H7 0.00008 0.00001 -0.00003
H8 0.00003 -0.00001 0.00035
H9 0.00014 -0.00011 -0.00001
H10 0.00080 -0.00050 0.00011
H11 0.00077 -0.00119 0.00146
H12 0.00026 -0.00011 0.00011
H13 -0.00014 0.00010 -0.00056
H14 0.00031 0.00004 -0.00011
H15 0.00153 0.00191 0.00179
H16 -0.00075 0.00045 -0.00013
H17 -0.00019 -0.00008 -0.00005
H18 -0.00048 0.00120 -0.00160
H19 0.00021 0.00005 0.00000
H20 0.00005 -0.00014 0.00006
H21 -0.00010 -0.00003 0.00002
H22 -0.00021 0.00007 -0.00009
H23 -0.00011 0.00003 -0.00004
H24 0.00009 -0.00001 0.00001
H25 -0.00011 -0.00007 -0.00016
H26 0.00002 -0.00004 0.00000
H27 0.05442 0.10086 0.11134
H28 -0.00012 0.00000 0.00006
H29 -0.00001 -0.00018 0.00068
H30 0.00021 -0.00002 -0.00005
H31 0.00001 -0.00041 0.00011
H32 -0.00002 0.00038 0.00053
H33 0.00007 0.00009 -0.00009
H34 -0.00016 -0.00021 -0.00007
H35 -0.00014 -0.00009 -0.00020
H36 -0.05322 -0.10047 -0.11212
H37 0.00012 0.00012 -0.00004
H38 0.00000 0.00003 0.00002
H39 0.00005 -0.00048 -0.00057
H40 0.00010 -0.00015 -0.00007
H41 -0.00004 0.00000 0.00009
H42 -0.00013 0.00010 0.00021
Sc1 0.00016 0.00009 0.00013
Sc2 -0.00032 0.00008 -0.00011
Sc3 -0.00020 0.00021 -0.00015
Sc4 0.00028 0.00004 0.00015
Sc5 -0.00035 0.00026 -0.00009
Sc6 -0.00019 0.00023 -0.00009
Sc7 0.00009 0.00008 0.00013
Sc8 0.00016 0.00009 0.00004
Sc9 -0.00004 -0.00011 0.00007
Sc10 -0.00020 0.00003 0.00019
Sb1 0.00004 0.00001 0.00029
Sb2 -0.00011 0.00003 0.00008
Sb3 -0.00005 0.00003 -0.00006
Sb4 -0.00016 -0.00011 -0.00007

H27 moved by 0.00353 0.01458 -0.00017; energy -48076.288810
H1 -0.00030 -0.00012 -0.00009
H2 -0.00004 0.00004 -0.00010
H3 -0.00014 0.00005 -0.00009
H4 -0.00003 0.00001 0.00024
H5 -0.00014 0.00006 0.00008
H6 -0.00100 -0.00189 -0.00168
H7 0.00007 0.00004 -0.00008
H8 -0.00016 0.00011 0.00012
H9 0.00013 -0.00014 -0.00011
H10 0.00066 -0.00048 -0.00001
H11 0.00072 -0.00104 0.00140
H12 0.00025 -0.00005 0.00004
H13 0.00006 0.00000 -0.00044
H14 0.00032 0.00002 -0.00007
H15 0.00144 0.00186 0.00168
H16 -0.00072 0.00048 -0.00011
H17 -0.00016 -0.00006 -0.00009
H18 -0.00044 0.00105 -0.00153
H19 0.00022 0.00005 0.00002
H20 0.00008 -0.00020 -0.00006
H21 -0.00009 -0.00002 -0.00005
H22 -0.00022 0.00006 -0.00017
H23 -0.00020 0.00003 -0.00010
H24 0.00008 -0.00003 -0.00005
H25 0.00005 0.00015 0.00022
H26 0.00001 -0.00002 -0.00003
H27 -0.11636 -0.23314 -0.26444
H28 -0.00013 -0.00001 0.00000
H29 0.00038 0.00011 -0.00055
H30 0.00022 -0.00004 -0.00012
H31 0.00039 0.00111 -0.00078
H32 0.00013 0.00021 0.00024
H33 0.00009 0.00012 -0.00008
H34 0.00034 0.00037 -0.00017
H35 -0.00013 -0.00011 -0.00016
H36 0.11582 0.23105 0.26649
H37 0.00003 -0.00025 -0.00008
H38 -0.00001 0.00004 -0.00003
H39 0.00004 -0.00025 -0.00015
H40 0.00012 -0.00018 -0.00009
H41 -0.00006 0.00002 -0.00002
H42 -0.00031 -0.00004 -0.00035
Sc1 0.00001 -0.00001 -0.00011
Sc2 -0.00033 0.00008 0.00005
Sc3 -0.00019 0.00028 0.00028
Sc4 0.00003 0.00018 0.00017
Sc5 -0.00038 0.00020 0.00026
Sc6 0.00001 0.00014 -0.00015
Sc7 0.00009 0.00003 0.00026
Sc8 0.00015 0.00015 0.00022
Sc9 0.00029 0.00000 0.00014
Sc10 -0.00019 0.00010 0.00032
Sb1 -0.00002 -0.00006 -0.00024
Sb2 -0.00015 0.00000 0.00004
Sb3 -0.00019 0.00008 0.00008
Sb4 -0.00014 -0.00016 -0.00011

H27 moved by -0.00353 -0.01458 0.00017; energy -48076.288827
H1 -0.00032 -0.00011 0.00003
H2 -0.00020 0.00002 0.00008
H3 -0.00014 0.00006 -0.00002
H4 0.00005 -0.00006 0.00011
H5 -0.00015 0.00001 0.00014
H6 -0.00164 -0.00192 -0.00164
H7 0.00008 0.00001 -0.00002
H8 0.00028 -0.00034 0.00038
H9 0.00014 -0.00009 0.00004
H10 0.00082 -0.00057 0.00018
H11 0.00071 -0.00113 0.00154
H12 0.00027 -0.00012 0.00016
H13 -0.00003 0.00017 -0.00004
H14 0.00030 0.00003 -0.00013
H15 0.00177 0.00177 0.00164
H16 -0.00071 0.00040 -0.00020
H17 -0.00019 -0.00009 -0.00001
H18 -0.00043 0.00118 -0.00164
H19 0.00022 0.00005 -0.00002
H20 0.00006 -0.00012 0.00011
H21 -0.00010 -0.00005 0.00002
H22 -0.00020 0.00008 -0.00004
H23 -0.00010 0.00002 0.00002
H24 0.00009 -0.00001 0.00003
H25 -0.00017 -0.00022 -0.00018
H26 0.00002 -0.00006 0.00002
H27 0.11165 0.22985 0.24482
H28 -0.00012 -0.00001 0.00008
H29 -0.00010 -0.00008 0.00082
H30 0.00021 0.00000 -0.00001
H31 -0.00023 -0.00110 0.00060
H32 -0.00010 0.00062 0.00066
H33 0.00007 0.00010 -0.00007
H34 -0.00026 -0.00037 0.00001
H35 -0.00013 -0.00010 -0.00018
H36 -0.11075 -0.22806 -0.24681
H37 0.00003 0.00029 0.00001
H38 0.00000 0.00002 0.00005
H39 0.00010 -0.00072 -0.00075
H40 0.00010 -0.00016 -0.00003
H41 -0.00004 0.00000 0.00017
H42 -0.00003 0.00015 0.00019
Sc1 0.00016 0.00014 0.00022
Sc2 -0.00033 0.00009 -0.00021
Sc3 -0.00019 0.00015 -0.00025
Sc4 0.00024 -0.00009 0.00004
Sc5 -0.00035 0.00023 -0.00021
Sc6 -0.00018 0.00031 0.00004
Sc7 0.00009 0.00010 0.00004
Sc8 0.00014 0.00004 -0.00011
Sc9 0.00004 -0.00022 0.00001
Sc10 -0.00021 0.00002 0.00005
Sb1 -0.00003 -0.00009 0.00019
Sb2 -0.00011 0.00005 0.00012
Sb3 0.00009 0.00000 -0.00013
Sb4 -0.00016 -0.00010 -0.00004

H27 moved by -0.00010 0.00226 0.01483; energy -48076.288136
H1 -0.00031 -0.00011 -0.00010
H2 -0.00002 0.00005 -0.00011
H3 -0.00015 0.00003 -0.00013
H4 0.00001 0.00002 0.00022
H5 -0.00014 0.00006 0.00008
H6 -0.00105 -0.00195 -0.00177
H7 0.00008 -0.00001 -0.00011
H8 -0.00002 -0.00007 0.00005
H9 0.00013 -0.00012 -0.00010
H10 0.00064 -0.00052 -0.00001
H11 0.00066 -0.00100 0.00155
H12 0.00027 -0.00004 0.00006
H13 0.00022 -0.00009 0.00002
H14 0.00027 -0.00003 0.00004
H15 0.00140 0.00189 0.00181
H16 -0.00067 0.00051 -0.00014
H17 -0.00015 -0.00007 -0.00009
H18 -0.00041 0.00104 -0.00163
H19 0.00026 0.00002 0.00010
H20 0.00000 -0.00022 -0.00005
H21 -0.00010 -0.00006 -0.00003
H22 -0.00022 0.00006 -0.00017
H23 -0.00021 0.00004 -0.00012
H24 0.00007 -0.00004 -0.00008
H25 0.00032 0.00025 0.00021
H26 0.00001 -0.00001 -0.00004
H27 -0.13763 -0.27794 -0.30539
H28 -0.00013 -0.00003 -0.00004
H29 -0.00023 -0.00034 0.00047
H30 0.00022 -0.00005 -0.00013
H31 -0.00002 -0.00065 -0.00005
H32 -0.00002 0.00015 0.00029
H33 0.00009 0.00016 -0.00011
H34 0.00016 0.00009 -0.00031
H35 -0.00013 -0.00019 -0.00012
H36 0.13829 0.27890 0.30398
H37 -0.00017 -0.00017 0.00067
H38 -0.00001 0.00005 -0.00004
H39 0.00021 -0.00013 -0.00024
H40 0.00010 -0.00017 -0.00008
H41 -0.00003 0.00000 0.00001
H42 -0.00048 -0.00015 0.00015
Sc1 -0.00006 -0.00018 -0.00025
Sc2 -0.00032 0.00012 0.00010
Sc3 -0.00016 0.00025 -0.00007
Sc4 -0.00007 0.00024 0.00015
Sc5 -0.00039 0.00014 0.00032
Sc6 0.00005 -0.00001 -0.00014
Sc7 0.00009 0.00007 0.00030
Sc8 0.00014 0.00012 0.00034
Sc9 0.00041 0.00005 0.00013
Sc10 -0.00019 0.00007 0.00033
Sb1 -0.00002 -0.00009 0.00001
Sb2 -0.00016 0.00000 0.00001
Sb3 -0.00029 0.00015 0.00026
Sb4 -0.00011 -0.00014 -0.00013

H27 moved by 0.00010 -0.00226 -0.01483; energy -48076.288211
H1 -0.00031 -0.00012 0.00004
H2 -0.00022 0.00000 0.00009
H3 -0.00013 0.00008 0.00002
H4 0.00001 -0.00007 0.00014
H5 -0.00015 0.00000 0.00015
H6 -0.00158 -0.00186 -0.00154
H7 0.00007 0.00006 0.00001
H8 0.00014 -0.00015 0.00045
H9 0.00014 -0.00011 0.00003
H10 0.00084 -0.00053 0.00018
H11 0.00077 -0.00118 0.00139
H12 0.00026 -0.00014 0.00014
H13 -0.00020 0.00025 -0.00050
H14 0.00035 0.00009 -0.00023
H15 0.00182 0.00174 0.00150
H16 -0.00076 0.00037 -0.00017
H17 -0.00020 -0.00009 -0.00001
H18 -0.00046 0.00119 -0.00154
H19 0.00017 0.00009 -0.00010
H20 0.00015 -0.00009 0.00011
H21 -0.00009 -0.00002 -0.00001
H22 -0.00021 0.00007 -0.00004
H23 -0.00009 0.00001 0.00005
H24 0.00009 -0.00001 0.00007
H25 -0.00043 -0.00031 -0.00016
H26 0.00003 -0.00007 0.00004
H27 0.12498 0.25411 0.29289
H28 -0.00012 0.00001 0.00013
H29 0.00051 0.00036 -0.00021
H30 0.00021 0.00000 0.00001
H31 0.00018 0.00066 -0.00011
H32 0.00006 0.00068 0.00060
H33 0.00007 0.00006 -0.00003
H34 -0.00007 -0.00007 0.00014
H35 -0.00014 -0.00001 -0.00022
H36 -0.12531 -0.25542 -0.29141
H37 0.00024 0.00021 -0.00075
H38 0.00000 0.00002 0.00006
H39 -0.00008 -0.00086 -0.00066
H40 0.00012 -0.00017 -0.00005
H41 -0.00008 0.00001 0.00014
H42 0.00014 0.00025 -0.00030
Sc1 0.00023 0.00032 0.00037
Sc2 -0.00033 0.00005 -0.00026
Sc3 -0.00022 0.00019 0.00009
Sc4 0.00035 -0.00016 0.00006
Sc5 -0.00034 0.00029 -0.00027
Sc6 -0.00022 0.00047 0.00004
Sc7 0.00009 0.00006 -0.00001
Sc8 0.00015 0.00007 -0.00024
Sc9 -0.00009 -0.00027 0.00001
Sc10 -0.00021 0.00005 0.00003
Sb1 -0.00003 -0.00003 -0.00004
Sb2 -0.00010 0.00005 0.00014
Sb3 0.00021 -0.00007 -0.00032
Sb4 -0.00019 -0.00012 -0.00002

H28 moved by 0.01500 0.00001 -0.00039; energy -48076.290019
H1 -0.00023 -0.00091 0.00052
H2 -0.00032 0.00031 -0.00008
H3 0.00297 0.00009 0.00056
H4 0.00003 0.00002 0.00019
H5 -0.00036 -0.00021 0.00114
H6 -0.00131 -0.00190 -0.00165
H7 0.00419 -0.00152 -0.00343
H8 0.00006 -0.00010 0.00025
H9 -0.00033 -0.00003 -0.00014
H10 0.00075 -0.00054 0.00008
H11 0.00071 -0.00109 0.00147
H12 0.00039 -0.00001 -0.00006
H13 0.00001 0.00007 -0.00025
H14 0.00008 0.00003 -0.00014
H15 0.00160 0.00181 0.00165
H16 -0.00073 0.00049 -0.00017
H17 0.00048 0.00135 -0.00052
H18 -0.00043 0.00111 -0.00158
H19 0.00095 0.00000 -0.00019
H20 0.00002 -0.00022 -0.00002
H21 -0.00010 -0.00001 -0.00003
H22 0.00002 0.00141 -0.00043
H23 0.00015 -0.00004 0.00003
H24 0.00193 -0.00111 -0.00145
H25 -0.00005 -0.00002 0.00000
H26 0.00535 -0.00182 0.00248
H27 0.00030 0.00009 0.00020
H28 -0.08843 -0.00120 0.00138
H29 0.00014 0.00002 0.00013
H30 0.00036 -0.00027 -0.00023
H31 0.00008 0.00000 -0.00008
H32 0.00001 0.00042 0.00045
H33 0.00311 0.00382 0.00358
H34 0.00004 0.00001 -0.00008
H35 0.00109 0.00201 0.00325
H36 -0.00012 -0.00025 -0.00015
H37 0.00003 0.00002 -0.00003
H38 0.00228 -0.00261 -0.00066
H39 0.00007 -0.00049 -0.00045
H40 -0.00088 -0.00009 -0.00017
H41 -0.00019 0.00042 -0.00051
H42 -0.00022 0.00005 -0.00010
Sc1 0.00052 -0.00086 0.00068
Sc2 0.03901 0.00264 0.01270
Sc3 0.00064 0.00005 0.00060
Sc4 0.01344 -0.00015 -0.00241
Sc5 -0.00168 0.00099 -0.00050
Sc6 0.00031 0.00069 -0.00013
Sc7 0.01452 -0.00299 -0.01641
Sc8 -0.00005 0.00071 0.00036
Sc9 -0.00047 0.00098 0.00023
Sc10 0.00148 -0.00117 0.00035
Sb1 -0.00058 0.00016 0.00011
Sb2 0.00154 -0.00003 0.00019
Sb3 -0.00090 0.00001 -0.00034
Sb4 -0.00124 -0.00017 -0.00029

H28 moved by -0.01500 -0.00001 0.00039; energy -48076.290014
H1 -0.00040 0.00069 -0.00058
H2 0.00009 -0.00027 0.00007
H3 -0.00327 0.00002 -0.00065
H4 -0.00001 -0.00006 0.00016
H5 0.00010 0.00022 -0.00065
H6 -0.00132 -0.00191 -0.00167
H7 -0.00408 0.00158 0.00337
H8 0.00006 -0.00012 0.00025
H9 0.00060 -0.00020 0.00008
H10 0.00073 -0.00051 0.00009
H11 0.00071 -0.00109 0.00147
H12 0.00014 -0.00016 0.00026
H13 0.00001 0.00009 -0.00023
H14 0.00054 0.00005 -0.00006
H15 0.00161 0.00182 0.00167
H16 -0.00071 0.00039 -0.00015
H17 -0.00080 -0.00151 0.00044
H18 -0.00043 0.00111 -0.00159
H19 -0.00051 0.00010 0.00020
H20 0.00013 -0.00011 0.00008
H21 -0.00009 -0.00006 0.00000
H22 -0.00045 -0.00124 0.00023
H23 -0.00046 0.00009 -0.00009
H24 -0.00175 0.00106 0.00144
H25 -0.00007 -0.00004 0.00004
H26 -0.00535 0.00178 -0.00252
H27 0.00031 0.00010 0.00021
H28 0.09002 0.00162 0.00153
H29 0.00014 0.00001 0.00014
H30 0.00007 0.00023 0.00012
H31 0.00008 0.00001 -0.00008
H32 0.00001 0.00040 0.00044
H33 -0.00295 -0.00355 -0.00369
H34 0.00005 0.00000 -0.00009
H35 -0.00135 -0.00220 -0.00352
H36 -0.00012 -0.00025 -0.00014
H37 0.00003 0.00001 -0.00003
H38 -0.00233 0.00268 0.00069
H39 0.00007 -0.00048 -0.00045
H40 0.00111 -0.00021 0.00003
H41 0.00006 -0.00039 0.00065
H42 -0.00012 0.00005 -0.00006
Sc1 -0.00038 0.00100 -0.00058
Sc2 -0.04258 -0.00265 -0.01441
Sc3 -0.00101 0.00040 -0.00053
Sc4 -0.01313 0.00004 0.00227
Sc5 0.00094 -0.00058 0.00051
Sc6 -0.00046 -0.00024 0.00002
Sc7 -0.01322 0.00302 0.01538
Sc8 0.00033 -0.00052 -0.00025
Sc9 0.00081 -0.00119 -0.00007
Sc10 -0.00187 0.00124 -0.00002
Sb1 0.00055 -0.00033 -0.00021
Sb2 -0.00179 0.00005 -0.00004
Sb3 0.00077 0.00006 0.00029
Sb4 0.00093 -0.00011 0.00015

H28 moved by 0.00353 0.01458 -0.00017; energy -48076.290410
H1 -0.00016 -0.00048 0.00000
H2 -0.00007 0.00148 -0.00071
H3 0.00056 -0.00067 -0.00105
H4 0.00005 -0.00001 0.00024
H5 -0.00050 -0.00126 -0.00456
H6 -0.00133 -0.00190 -0.00168
H7 0.00253 -0.00129 -0.00212
H8 0.00007 -0.00011 0.00026
H9 0.00027 0.00048 -0.00060
H10 0.00078 -0.00056 0.00010
H11 0.00071 -0.00108 0.00146
H12 0.00050 -0.00010 -0.00025
H13 0.00001 0.00008 -0.00024
H14 0.00023 -0.00072 0.00028
H15 0.00162 0.00182 0.00169
H16 -0.00073 0.00049 -0.00020
H17 0.00239 0.00121 -0.00070
H18 -0.00043 0.00112 -0.00158
H19 0.00044 -0.00017 -0.00006
H20 -0.00009 -0.00015 0.00004
H21 -0.00014 -0.00002 0.00001
H22 -0.00038 -0.00012 -0.00027
H23 -0.00022 0.00093 -0.00006
H24 -0.00268 0.00074 0.00093
H25 -0.00008 0.00002 0.00006
H26 0.00127 -0.00248 0.00189
H27 0.00029 0.00010 0.00018
H28 -0.02282 -0.03246 -0.01689
H29 0.00014 0.00002 0.00013
H30 0.00010 0.00033 -0.00042
H31 0.00007 0.00002 -0.00008
H32 0.00002 0.00042 0.00043
H33 0.00405 0.00384 0.00365
H34 0.00004 0.00001 -0.00009
H35 -0.00019 -0.00102 -0.00070
H36 -0.00011 -0.00024 -0.00012
H37 0.00004 0.00000 0.00000
H38 -0.00376 0.00235 0.00027
H39 0.00007 -0.00049 -0.00043
H40 -0.00059 0.00271 -0.00207
H41 0.00031 -0.00010 -0.00005
H42 -0.00012 0.00005 -0.00007
Sc1 0.00029 0.00049 0.00040
Sc2 0.01239 0.00770 0.00591
Sc3 -0.00014 0.00041 -0.00109
Sc4 0.00269 0.01350 0.01708
Sc5 0.00007 -0.00116 0.00099
Sc6 0.00001 0.00112 0.00044
Sc7 0.00305 0.00601 -0.00271
Sc8 0.00011 0.00064 -0.00040
Sc9 -0.00025 0.00191 0.00012
Sc10 -0.00039 -0.00567 0.00160
Sb1 -0.00057 0.00083 -0.00002
Sb2 0.00010 -0.00034 -0.00032
Sb3 0.00034 0.00104 -0.00022
Sb4 0.00019 0.00074 0.00152

H28 moved by -0.00353 -0.01458 0.00017; energy -48076.290412
H1 -0.00046 0.00024 -0.00006
H2 -0.00016 -0.00143 0.00068
H3 -0.00085 0.00077 0.00093
H4 -0.00003 -0.00004 0.00011
H5 0.00022 0.00127 0.00486
H6 -0.00130 -0.00191 -0.00164
H7 -0.00235 0.00133 0.00198
H8 0.00005 -0.00011 0.00024
H9 0.00000 -0.00070 0.00050
H10 0.00070 -0.00050 0.00008
H11 0.00072 -0.00109 0.00148
H12 0.00002 -0.00007 0.00045
H13 0.00002 0.00008 -0.00023
H14 0.00039 0.00078 -0.00047
H15 0.00160 0.00181 0.00163
H16 -0.00070 0.00039 -0.00012
H17 -0.00284 -0.00138 0.00059
H18 -0.00044 0.00111 -0.00159
H19 -0.00001 0.00027 0.00006
H20 0.00024 -0.00017 0.00001
H21 -0.00005 -0.00005 -0.00004
H22 -0.00004 0.00024 0.00006
H23 -0.00008 -0.00087 -0.00002
H24 0.00282 -0.00078 -0.00094
H25 -0.00004 -0.00008 -0.00002
H26 -0.00126 0.00240 -0.00192
H27 0.00031 0.00009 0.00023
H28 0.02267 0.03223 0.01599
H29 0.00014 0.00001 0.00013
H30 0.00033 -0.00038 0.00029
H31 0.00008 -0.00001 -0.00009
H32 0.00001 0.00040 0.00047
H33 -0.00382 -0.00359 -0.00372
H34 0.00005 0.00000 -0.00008
H35 -0.00009 0.00078 0.00032
H36 -0.00013 -0.00025 -0.00017
H37 0.00003 0.00003 -0.00006
H38 0.00380 -0.00229 -0.00026
H39 0.00007 -0.00048 -0.00047
H40 0.00082 -0.00310 0.00199
H41 -0.00042 0.00011 0.00020
H42 -0.00022 0.00005 -0.00008
Sc1 -0.00013 -0.00036 -0.00028
Sc2 -0.01303 -0.00741 -0.00602
Sc3 -0.00024 0.00004 0.00114
Sc4 -0.00247 -0.01323 -0.01613
Sc5 -0.00077 0.00160 -0.00091
Sc6 -0.00017 -0.00068 -0.00053
Sc7 -0.00296 -0.00597 0.00316
Sc8 0.00017 -0.00044 0.00053
Sc9 0.00059 -0.00210 0.00004
Sc10 -0.00001 0.00595 -0.00121
Sb1 0.00051 -0.00097 -0.00008
Sb2 -0.00036 0.00039 0.00047
Sb3 -0.00044 -0.00096 0.00017
Sb4 -0.00049 -0.00100 -0.00172

H28 moved by -0.00010 0.00226 0.01483; energy -48076.289964
H1 -0.00051 -0.00113 -0.00079
H2 -0.00030 0.00184 -0.00124
H3 -0.00094 -0.00125 -0.00366
H4 0.00000 -0.00005 0.00020
H5 0.00135 -0.00380 0.01008
H6 -0.00137 -0.00194 -0.00174
H7 -0.00386 0.00152 0.00120
H8 0.00006 -0.00012 0.00024
H9 0.00015 -0.00050 -0.00169
H10 0.00081 -0.00058 0.00003
H11 0.00072 -0.00111 0.00149
H12 0.00034 -0.00028 -0.00110
H13 0.00001 0.00010 -0.00023
H14 0.00025 -0.00173 0.00010
H15 0.00166 0.00187 0.00174
H16 -0.00079 0.00055 -0.00024
H17 0.00036 0.00051 -0.00166
H18 -0.00045 0.00115 -0.00161
H19 0.00019 -0.00024 -0.00016
H20 0.00019 -0.00045 0.00003
H21 -0.00008 -0.00001 0.00000
H22 -0.00020 -0.00107 -0.00099
H23 0.00001 0.00039 -0.00130
H24 -0.00098 0.00013 -0.00092
H25 -0.00010 -0.00004 0.00008
H26 -0.00187 -0.00243 0.00095
H27 0.00028 0.00006 0.00012
H28 -0.00246 -0.02315 -0.09422
H29 0.00014 0.00003 0.00014
H30 0.00008 -0.00012 -0.00132
H31 0.00008 -0.00002 -0.00010
H32 0.00002 0.00041 0.00043
H33 0.00087 0.00113 -0.00084
H34 0.00004 0.00001 -0.00010
H35 0.00156 0.00070 0.00124
H36 -0.00010 -0.00021 -0.00007
H37 0.00003 0.00006 -0.00001
H38 -0.00181 0.00131 -0.00107
H39 0.00007 -0.00050 -0.00043
H40 0.00013 -0.00275 -0.00078
H41 -0.00022 -0.00089 0.00033
H42 -0.00011 0.00010 -0.00003
Sc1 0.00095 0.00054 0.00181
Sc2 0.01669 0.00355 0.01997
Sc3 -0.00030 0.00156 0.00149
Sc4 -0.00198 0.02051 0.03696
Sc5 0.00012 -0.00020 0.00419
Sc6 -0.00117 0.00112 0.00174
Sc7 -0.00680 0.00410 0.02238
Sc8 0.00031 0.00109 -0.00003
Sc9 0.00008 -0.00024 0.00279
Sc10 -0.00049 -0.00283 0.00566
Sb1 -0.00149 0.00137 0.00019
Sb2 -0.00096 -0.00012 -0.00031
Sb3 0.00135 0.00141 0.00057
Sb4 0.00046 0.00063 0.00043

H28 moved by 0.00010 -0.00226 -0.01483; energy -48076.289972
H1 -0.00011 0.00089 0.00073
H2 0.00007 -0.00175 0.00121
H3 0.00069 0.00136 0.00356
H4 0.00002 0.00001 0.00016
H5 -0.00166 0.00392 -0.00991
H6 -0.00126 -0.00187 -0.00158
H7 0.00403 -0.00147 -0.00131
H8 0.00006 -0.00010 0.00025
H9 0.00012 0.00026 0.00162
H10 0.00068 -0.00047 0.00014
H11 0.00070 -0.00106 0.00145
H12 0.00019 0.00011 0.00129
H13 0.00002 0.00006 -0.00025
H14 0.00036 0.00176 -0.00028
H15 0.00156 0.00177 0.00158
H16 -0.00065 0.00033 -0.00008
H17 -0.00068 -0.00065 0.00156
H18 -0.00042 0.00107 -0.00156
H19 0.00025 0.00034 0.00015
H20 -0.00005 0.00014 0.00002
H21 -0.00011 -0.00007 -0.00004
H22 -0.00022 0.00121 0.00077
H23 -0.00031 -0.00034 0.00121
H24 0.00120 -0.00020 0.00086
H25 -0.00002 -0.00002 -0.00003
H26 0.00199 0.00236 -0.00095
H27 0.00033 0.00014 0.00029
H28 0.00165 0.02123 0.09266
H29 0.00014 0.00000 0.00013
H30 0.00035 0.00007 0.00120
H31 0.00008 0.00003 -0.00007
H32 0.00001 0.00041 0.00047
H33 -0.00078 -0.00097 0.00060
H34 0.00005 0.00000 -0.00006
H35 -0.00182 -0.00092 -0.00158
H36 -0.00014 -0.00028 -0.00022
H37 0.00004 -0.00003 -0.00005
H38 0.00175 -0.00120 0.00110
H39 0.00008 -0.00048 -0.00047
H40 0.00008 0.00239 0.00062
H41 0.00012 0.00092 -0.00019
H42 -0.00023 0.00000 -0.00012
Sc1 -0.00077 -0.00040 -0.00168
Sc2 -0.01782 -0.00337 -0.02011
Sc3 -0.00008 -0.00109 -0.00150
Sc4 0.00213 -0.01857 -0.03411
Sc5 -0.00084 0.00063 -0.00411
Sc6 0.00098 -0.00065 -0.00183
Sc7 0.00804 -0.00402 -0.02288
Sc8 -0.00001 -0.00090 0.00014
Sc9 0.00025 0.00001 -0.00260
Sc10 0.00008 0.00293 -0.00528
Sb1 0.00140 -0.00150 -0.00027
Sb2 0.00070 0.00018 0.00047
Sb3 -0.00143 -0.00131 -0.00061
Sb4 -0.00076 -0.00087 -0.00060

H29 moved by 0.01500 0.00001 -0.00039; energy -48076.290674
H1 -0.00033 -0.00009 -0.00003
H2 -0.00014 0.00003 -0.00001
H3 -0.00014 0.00004 -0.00007
H4 0.00006 0.00006 0.00017
H5 -0.00015 0.00003 0.00012
H6 -0.00113 -0.00192 -0.00149
H7 0.00007 0.00003 -0.00006
H8 0.00002 -0.00012 0.00032
H9 0.00010 -0.00012 -0.00003
H10 0.00072 -0.00052 0.00009
H11 0.00076 -0.00099 0.00149
H12 0.00026 -0.00010 0.00008
H13 0.00045 0.00010 -0.00032
H14 0.00030 0.00003 -0.00010
H15 0.00159 0.00171 0.00164
H16 -0.00070 0.00043 -0.00017
H17 -0.00022 -0.00007 -0.00005
H18 -0.00034 0.00113 -0.00146
H19 0.00022 0.00005 -0.00001
H20 -0.00020 -0.00012 0.00005
H21 -0.00015 -0.00004 -0.00002
H22 -0.00022 0.00004 -0.00010
H23 -0.00013 0.00002 -0.00004
H24 0.00009 -0.00001 -0.00002
H25 -0.00004 -0.00015 0.00002
H26 0.00005 -0.00003 -0.00002
H27 0.00045 0.00032 -0.00022
H28 -0.00013 -0.00001 0.00004
H29 -0.00154 -0.00157 0.01078
H30 0.00024 -0.00002 -0.00006
H31 0.00010 0.00001 -0.00010
H32 0.00011 0.00020 0.00047
H33 0.00008 0.00010 -0.00006
H34 0.00030 0.00154 -0.01057
H35 -0.00013 -0.00010 -0.00017
H36 0.00001 -0.00017 -0.00013
H37 0.00001 0.00001 -0.00002
H38 0.00004 0.00004 0.00001
H39 0.00019 -0.00056 -0.00048
H40 0.00011 -0.00016 -0.00005
H41 -0.00002 0.00001 0.00007
H42 -0.00022 0.00007 -0.00007
Sc1 0.00010 0.00007 0.00006
Sc2 -0.00021 0.00008 -0.00007
Sc3 0.00001 0.00015 -0.00004
Sc4 0.00017 0.00003 0.00010
Sc5 -0.00038 0.00022 0.00007
Sc6 -0.00011 0.00025 0.00000
Sc7 -0.00007 0.00009 0.00017
Sc8 0.00002 0.00015 0.00010
Sc9 0.00013 -0.00011 0.00010
Sc10 -0.00020 0.00004 0.00014
Sb1 -0.00001 -0.00008 0.00000
Sb2 0.00012 0.00030 -0.00048
Sb3 -0.00006 0.00004 -0.00005
Sb4 0.00009 -0.00039 0.00039

H29 moved by -0.01500 -0.00001 0.00039; energy -48076.290671
H1 -0.00030 -0.00014 -0.00003
H2 -0.00009 0.00002 -0.00001
H3 -0.00015 0.00006 -0.00005
H4 -0.00003 -0.00011 0.00018
H5 -0.00014 0.00004 0.00010
H6 -0.00150 -0.00189 -0.00184
H7 0.00008 0.00002 -0.00004
H8 0.00009 -0.00010 0.00018
H9 0.00017 -0.00011 -0.00004
H10 0.00076 -0.00053 0.00008
H11 0.00067 -0.00118 0.00145
H12 0.00026 -0.00007 0.00011
H13 -0.00043 0.00007 -0.00016
H14 0.00032 0.00003 -0.00009
H15 0.00163 0.00192 0.00168
H16 -0.00073 0.00045 -0.00014
H17 -0.00012 -0.00008 -0.00005
H18 -0.00054 0.00110 -0.00172
H19 0.00021 0.00005 0.00001
H20 0.00034 -0.00019 0.00000
H21 -0.00004 -0.00004 -0.00002
H22 -0.00020 0.00009 -0.00011
H23 -0.00017 0.00003 -0.00003
H24 0.00007 -0.00004 0.00000
H25 -0.00009 0.00009 0.00003
H26 -0.00001 -0.00005 0.00001
H27 0.00015 -0.00013 0.00062
H28 -0.00012 -0.00001 0.00004
H29 0.00177 -0.00016 0.00007
H30 0.00019 -0.00002 -0.00007
H31 0.00005 0.00000 -0.00007
H32 -0.00008 0.00062 0.00043
H33 0.00008 0.00012 -0.00008
H34 -0.00016 0.00022 -0.00015
H35 -0.00013 -0.00011 -0.00017
H36 -0.00024 -0.00032 -0.00016
H37 0.00005 0.00002 -0.00005
H38 -0.00005 0.00003 0.00001
H39 -0.00004 -0.00042 -0.00043
H40 0.00011 -0.00018 -0.00008
H41 -0.00009 0.00001 0.00007
H42 -0.00012 0.00003 -0.00008
Sc1 0.00006 0.00007 0.00006
Sc2 -0.00044 0.00009 -0.00009
Sc3 -0.00039 0.00029 0.00008
Sc4 0.00010 0.00006 0.00012
Sc5 -0.00035 0.00020 0.00000
Sc6 -0.00006 0.00020 -0.00010
Sc7 0.00025 0.00004 0.00013
Sc8 0.00027 0.00004 0.00001
Sc9 0.00021 -0.00011 0.00006
Sc10 -0.00020 0.00008 0.00024
Sb1 -0.00005 -0.00007 -0.00009
Sb2 -0.00038 -0.00025 0.00063
Sb3 -0.00004 0.00004 0.00000
Sb4 -0.00039 0.00014 -0.00055

H29 moved by 0.00353 0.01458 -0.00017; energy -48076.290543
H1 -0.00032 -0.00006 0.00016
H2 -0.00012 0.00004 -0.00002
H3 -0.00014 0.00004 -0.00005
H4 0.00013 -0.00016 0.00020
H5 -0.00013 0.00002 0.00016
H6 -0.00131 -0.00200 -0.00176
H7 0.00007 0.00002 -0.00006
H8 0.00004 -0.00003 0.00025
H9 0.00015 -0.00003 0.00000
H10 0.00074 -0.00051 0.00007
H11 0.00084 -0.00085 0.00152
H12 0.00026 -0.00009 0.00009
H13 0.00011 0.00005 -0.00025
H14 0.00031 0.00003 -0.00010
H15 0.00149 0.00213 0.00160
H16 -0.00072 0.00044 -0.00015
H17 -0.00019 -0.00007 -0.00008
H18 -0.00041 0.00105 -0.00146
H19 0.00022 0.00006 0.00000
H20 0.00006 0.00062 0.00113
H21 -0.00005 -0.00003 0.00001
H22 -0.00021 0.00004 -0.00001
H23 -0.00014 0.00003 -0.00004
H24 0.00009 -0.00001 0.00002
H25 -0.00020 -0.00023 0.00005
H26 0.00002 -0.00007 0.00004
H27 0.00051 0.00020 -0.00025
H28 -0.00012 -0.00001 0.00005
H29 0.00091 -0.01966 0.09142
H30 0.00020 0.00003 0.00000
H31 0.00009 0.00001 -0.00013
H32 -0.00011 0.00065 0.00046
H33 0.00008 0.00011 -0.00005
H34 -0.00112 0.01782 -0.09135
H35 -0.00013 -0.00010 -0.00018
H36 0.00002 0.00000 -0.00017
H37 0.00002 0.00000 0.00001
H38 0.00001 0.00005 0.00000
H39 -0.00002 -0.00042 -0.00042
H40 0.00011 -0.00017 -0.00007
H41 -0.00005 -0.00002 0.00015
H42 -0.00020 0.00006 -0.00004
Sc1 0.00008 0.00009 0.00008
Sc2 -0.00030 0.00026 -0.00020
Sc3 -0.00055 -0.00006 -0.00025
Sc4 0.00014 0.00004 0.00013
Sc5 -0.00041 0.00009 -0.00001
Sc6 -0.00008 0.00024 -0.00004
Sc7 0.00004 0.00025 0.00011
Sc8 0.00051 -0.00015 -0.00021
Sc9 0.00016 -0.00011 0.00010
Sc10 -0.00017 -0.00002 0.00014
Sb1 -0.00003 -0.00005 -0.00003
Sb2 -0.00002 0.00035 -0.00045
Sb3 -0.00005 0.00005 -0.00003
Sb4 -0.00010 0.00002 -0.00017

H29 moved by -0.00353 -0.01458 0.00017; energy -48076.290566
H1 -0.00030 -0.00017 -0.00022
H2 -0.00011 0.00002 -0.00001
H3 -0.00014 0.00006 -0.00006
H4 -0.00012 0.00011 0.00015
H5 -0.00016 0.00005 0.00006
H6 -0.00132 -0.00181 -0.00156
H7 0.00008 0.00003 -0.00004
H8 0.00008 -0.00019 0.00025
H9 0.00012 -0.00020 -0.00007
H10 0.00074 -0.00055 0.00010
H11 0.00057 -0.00134 0.00142
H12 0.00026 -0.00008 0.00010
H13 -0.00008 0.00011 -0.00022
H14 0.00031 0.00002 -0.00009
H15 0.00172 0.00151 0.00171
H16 -0.00071 0.00044 -0.00016
H17 -0.00015 -0.00008 -0.00002
H18 -0.00045 0.00118 -0.00171
H19 0.00022 0.00005 0.00001
H20 0.00008 -0.00093 -0.00106
H21 -0.00014 -0.00004 -0.00005
H22 -0.00022 0.00009 -0.00020
H23 -0.00016 0.00002 -0.00004
H24 0.00008 -0.00003 -0.00004
H25 0.00008 0.00017 0.00000
H26 0.00002 -0.00001 -0.00005
H27 0.00009 -0.00001 0.00065
H28 -0.00013 -0.00001 0.00003
H29 -0.00135 0.01484 -0.08283
H30 0.00023 -0.00008 -0.00012
H31 0.00006 -0.00001 -0.00003
H32 0.00014 0.00017 0.00044
H33 0.00008 0.00012 -0.00009
H34 0.00192 -0.01297 0.08287
H35 -0.00013 -0.00011 -0.00016
H36 -0.00024 -0.00047 -0.00012
H37 0.00005 0.00003 -0.00008
H38 -0.00002 0.00002 0.00001
H39 0.00017 -0.00057 -0.00049
H40 0.00011 -0.00018 -0.00006
H41 -0.00006 0.00004 0.00000
H42 -0.00014 0.00005 -0.00011
Sc1 0.00008 0.00005 0.00003
Sc2 -0.00036 -0.00008 0.00005
Sc3 0.00017 0.00050 0.00030
Sc4 0.00013 0.00005 0.00009
Sc5 -0.00032 0.00033 0.00008
Sc6 -0.00008 0.00021 -0.00006
Sc7 0.00014 -0.00012 0.00019
Sc8 -0.00022 0.00034 0.00033
Sc9 0.00018 -0.00010 0.00006
Sc10 -0.00023 0.00014 0.00023
Sb1 -0.00003 -0.00010 -0.00006
Sb2 -0.00024 -0.00030 0.00060
Sb3 -0.00005 0.00003 -0.00002
Sb4 -0.00019 -0.00027 0.00001

H29 moved by -0.00010 0.00226 0.01483; energy -48076.286960
H1 -0.00030 -0.00013 0.00003
H2 -0.00009 0.00003 0.00000
H3 -0.00014 0.00005 -0.00005
H4 -0.00010 0.00025 0.00052
H5 -0.00012 0.00002 0.00012
H6 -0.00108 -0.00213 -0.00142
H7 0.00007 0.00003 -0.00003
H8 0.00012 -0.00010 0.00034
H9 0.00015 -0.00015 0.00000
H10 0.00073 -0.00053 0.00008
H11 0.00080 -0.00101 0.00156
H12 0.00026 -0.00007 0.00011
H13 0.00007 0.00008 -0.00029
H14 0.00031 0.00002 -0.00007
H15 0.00165 0.00174 0.00176
H16 -0.00071 0.00045 -0.00015
H17 -0.00016 -0.00008 -0.00003
H18 -0.00018 0.00136 -0.00130
H19 0.00022 0.00005 0.00003
H20 0.00011 0.00054 0.00061
H21 -0.00004 -0.00016 -0.00015
H22 -0.00022 0.00002 -0.00010
H23 -0.00016 0.00003 -0.00002
H24 0.00008 -0.00003 0.00001
H25 0.00007 0.00023 0.00036
H26 -0.00001 -0.00004 0.00002
H27 -0.00020 -0.00046 0.00058
H28 -0.00013 -0.00001 0.00005
H29 -0.00824 0.08918 -0.52340
H30 0.00020 -0.00004 -0.00004
H31 0.00008 0.00002 -0.00012
H32 0.00008 0.00039 0.00057
H33 0.00008 0.00011 -0.00006
H34 0.00848 -0.08925 0.51968
H35 -0.00013 -0.00011 -0.00016
H36 -0.00026 -0.00039 0.00016
H37 0.00004 0.00000 -0.00001
H38 -0.00002 0.00005 0.00002
H39 -0.00022 -0.00007 -0.00044
H40 0.00011 -0.00017 -0.00005
H41 -0.00006 0.00004 -0.00007
H42 -0.00024 -0.00009 -0.00019
Sc1 0.00006 0.00002 -0.00004
Sc2 -0.00035 0.00013 -0.00020
Sc3 -0.00053 0.00031 0.00046
Sc4 0.00010 0.00009 0.00009
Sc5 -0.00034 0.00017 -0.00012
Sc6 -0.00005 0.00017 -0.00015
Sc7 0.00013 0.00002 0.00014
Sc8 0.00051 0.00017 0.00050
Sc9 0.00022 -0.00007 0.00006
Sc10 -0.00023 0.00006 0.00006
Sb1 0.00000 -0.00004 -0.00029
Sb2 -0.00026 -0.00034 0.00069
Sb3 -0.00008 0.00005 -0.00001
Sb4 -0.00007 -0.00043 0.00025

H29 moved by 0.00010 -0.00226 -0.01483; energy -48076.287160
H1 -0.00032 -0.00011 -0.00009
H2 -0.00015 0.00003 -0.00002
H3 -0.00014 0.00005 -0.00007
H4 0.00012 -0.00029 -0.00016
H5 -0.00017 0.00005 0.00010
H6 -0.00156 -0.00167 -0.00190
H7 0.00008 0.00002 -0.00007
H8 0.00000 -0.00011 0.00016
H9 0.00012 -0.00007 -0.00008
H10 0.00075 -0.00053 0.00009
H11 0.00062 -0.00117 0.00137
H12 0.00026 -0.00011 0.00008
H13 -0.00005 0.00008 -0.00019
H14 0.00031 0.00003 -0.00013
H15 0.00156 0.00189 0.00155
H16 -0.00073 0.00043 -0.00016
H17 -0.00019 -0.00007 -0.00008
H18 -0.00070 0.00086 -0.00187
H19 0.00022 0.00005 -0.00002
H20 0.00003 -0.00086 -0.00056
H21 -0.00015 0.00009 0.00012
H22 -0.00021 0.00011 -0.00011
H23 -0.00014 0.00003 -0.00005
H24 0.00009 -0.00001 -0.00003
H25 -0.00019 -0.00029 -0.00032
H26 0.00005 -0.00004 -0.00003
H27 0.00081 0.00066 -0.00017
H28 -0.00012 -0.00001 0.00003
H29 0.00738 -0.07553 0.48025
H30 0.00023 -0.00001 -0.00008
H31 0.00007 -0.00001 -0.00005
H32 -0.00005 0.00044 0.00032
H33 0.00008 0.00011 -0.00009
H34 -0.00725 0.07563 -0.47638
H35 -0.00013 -0.00010 -0.00018
H36 0.00002 -0.00009 -0.00046
H37 0.00003 0.00003 -0.00006
H38 0.00000 0.00002 0.00000
H39 0.00037 -0.00091 -0.00046
H40 0.00011 -0.00017 -0.00009
H41 -0.00004 -0.00002 0.00022
H42 -0.00010 0.00020 0.00003
Sc1 0.00011 0.00012 0.00016
Sc2 -0.00030 0.00004 0.00005
Sc3 0.00015 0.00012 -0.00042
Sc4 0.00017 0.00000 0.00013
Sc5 -0.00039 0.00026 0.00019
Sc6 -0.00012 0.00028 0.00005
Sc7 0.00005 0.00011 0.00016
Sc8 -0.00022 0.00002 -0.00039
Sc9 0.00011 -0.00014 0.00010
Sc10 -0.00017 0.00006 0.00032
Sb1 -0.00006 -0.00012 0.00021
Sb2 0.00000 0.00039 -0.00055
Sb3 -0.00003 0.00003 -0.00003
Sb4 -0.00023 0.00018 -0.00042

H30 moved by 0.01500 0.00001 -0.00039; energy -48076.289788
H1 0.00676 -0.00483 -0.00413
H2 0.00349 -0.00013 -0.00019
H3 -0.00050 0.00006 0.00007
H4 0.00002 -0.00003 0.00027
H5 0.00070 0.00008 0.00016
H6 -0.00132 -0.00190 -0.00166
H7 0.00001 -0.00006 0.00005
H8 0.00009 -0.00012 0.00023
H9 0.00507 -0.00021 -0.00028
H10 0.00074 -0.00052 0.00008
H11 0.00071 -0.00109 0.00148
H12 0.00030 0.00055 0.00126
H13 -0.00001 0.00010 -0.00022
H14 0.00033 0.00000 -0.00020
H15 0.00161 0.00182 0.00166
H16 -0.00072 0.00044 -0.00015
H17 0.00315 -0.00016 -0.00016
H18 -0.00044 0.00112 -0.00159
H19 0.00024 0.00008 0.00011
H20 -0.00011 -0.00044 -0.00086
H21 -0.00019 0.00008 -0.00019
H22 0.00769 0.00476 0.00219
H23 -0.00055 0.00006 -0.00004
H24 -0.00019 -0.00092 0.00012
H25 -0.00019 -0.00009 0.00011
H26 0.00036 -0.00008 0.00011
H27 0.00031 0.00010 0.00021
H28 0.00003 -0.00016 -0.00004
H29 0.00017 0.00000 0.00012
H30 -0.11997 -0.00335 -0.00026
H31 0.00008 0.00001 -0.00008
H32 0.00001 0.00039 0.00041
H33 -0.00046 0.00111 -0.00044
H34 0.00002 0.00002 -0.00009
H35 -0.00018 0.00000 -0.00019
H36 -0.00013 -0.00025 -0.00015
H37 0.00003 0.00001 -0.00003
H38 -0.00082 -0.00012 -0.00016
H39 0.00007 -0.00047 -0.00044
H40 0.00027 -0.00074 -0.00118
H41 0.00018 0.00046 0.00094
H42 -0.00007 0.00008 -0.00007
Sc1 -0.00012 0.00020 0.00002
Sc2 -0.00056 0.00104 -0.00002
Sc3 -0.00031 0.00017 -0.00100
Sc4 0.00012 0.00010 0.00015
Sc5 0.04282 0.01421 0.02207
Sc6 0.00066 0.00013 -0.00007
Sc7 0.00134 -0.00049 0.00052
Sc8 0.01051 0.00052 0.00138
Sc9 0.00065 -0.00020 -0.00010
Sc10 0.03732 -0.01130 -0.01976
Sb1 0.00002 -0.00008 -0.00026
Sb2 0.00033 0.00048 -0.00051
Sb3 -0.00003 0.00001 0.00021
Sb4 0.00067 -0.00042 0.00050

H30 moved by -0.01500 -0.00001 0.00039; energy -48076.289781
H1 -0.00736 0.00456 0.00406
H2 -0.00373 0.00014 0.00020
H3 0.00021 0.00004 -0.00020
H4 0.00002 -0.00004 0.00010
H5 -0.00099 0.00000 0.00005
H6 -0.00131 -0.00190 -0.00166
H7 0.00014 0.00011 -0.00016
H8 0.00003 -0.00010 0.00026
H9 -0.00480 -0.00006 0.00014
H10 0.00074 -0.00053 0.00009
H11 0.00071 -0.00109 0.00147
H12 0.00019 -0.00071 -0.00106
H13 0.00004 0.00007 -0.00026
H14 0.00029 0.00006 0.00001
H15 0.00161 0.00182 0.00165
H16 -0.00072 0.00044 -0.00016
H17 -0.00350 0.00005 0.00004
H18 -0.00043 0.00111 -0.00158
H19 0.00019 0.00002 -0.00011
H20 0.00023 0.00013 0.00092
H21 -0.00001 -0.00015 0.00018
H22 -0.00812 -0.00466 -0.00239
H23 0.00024 -0.00005 -0.00015
H24 0.00033 0.00085 -0.00015
H25 0.00008 0.00003 -0.00007
H26 -0.00032 0.00005 -0.00015
H27 0.00029 0.00009 0.00020
H28 -0.00027 0.00013 0.00011
H29 0.00011 0.00004 0.00014
H30 0.12028 0.00143 -0.00384
H31 0.00007 0.00000 -0.00008
H32 0.00002 0.00043 0.00049
H33 0.00063 -0.00092 0.00030
H34 0.00007 -0.00001 -0.00008
H35 -0.00008 -0.00021 -0.00015
H36 -0.00012 -0.00024 -0.00014
H37 0.00003 0.00003 -0.00003
H38 0.00081 0.00002 0.00008
H39 0.00007 -0.00051 -0.00046
H40 -0.00001 0.00041 0.00104
H41 -0.00027 -0.00042 -0.00078
H42 -0.00027 0.00003 -0.00009
Sc1 0.00028 -0.00008 0.00008
Sc2 -0.00007 -0.00090 -0.00007
Sc3 -0.00006 0.00026 0.00101
Sc4 0.00015 0.00001 0.00007
Sc5 -0.04099 -0.01275 -0.02019
Sc6 -0.00082 0.00035 0.00000
Sc7 -0.00119 0.00054 -0.00018
Sc8 -0.01019 -0.00001 -0.00076
Sc9 -0.00032 -0.00001 0.00026
Sc10 -0.04016 0.01237 0.02203
Sb1 -0.00009 -0.00007 0.00018
Sb2 -0.00063 -0.00044 0.00064
Sb3 -0.00007 0.00007 -0.00026
Sb4 -0.00094 0.00016 -0.00067

H30 moved by 0.00353 0.01458 -0.00017; energy -48076.290310
H1 -0.00314 0.00065 0.00188
H2 0.00076 -0.00102 0.00135
H3 -0.00002 0.00054 -0.00045
H4 0.00075 -0.00098 0.00085
H5 -0.00022 0.00051 -0.00015
H6 -0.00134 -0.00192 -0.00167
H7 0.00000 -0.00004 -0.00046
H8 0.00006 -0.00017 0.00026
H9 0.00138 -0.00102 -0.00111
H10 0.00074 -0.00051 0.00010
H11 0.00072 -0.00109 0.00149
H12 0.00060 0.00017 0.00080
H13 0.00001 0.00012 -0.00026
H14 0.00024 0.00007 -0.00008
H15 0.00163 0.00184 0.00167
H16 -0.00071 0.00044 -0.00013
H17 0.00051 -0.00029 -0.00043
H18 -0.00044 0.00113 -0.00160
H19 0.00029 0.00012 0.00003
H20 -0.00046 0.00025 0.00044
H21 -0.00061 0.00007 0.00111
H22 0.00823 0.00309 0.00264
H23 -0.00044 -0.00111 -0.00201
H24 -0.00083 -0.00066 -0.00023
H25 0.00003 -0.00003 -0.00009
H26 -0.00043 0.00090 -0.00039
H27 0.00030 0.00008 0.00018
H28 -0.00034 0.00037 -0.00014
H29 0.00014 0.00007 0.00011
H30 -0.03203 -0.04443 -0.04870
H31 0.00008 0.00000 -0.00008
H32 0.00002 0.00041 0.00050
H33 0.00021 0.00007 0.00029
H34 0.00004 -0.00004 -0.00008
H35 -0.00010 -0.00011 -0.00019
H36 -0.00012 -0.00023 -0.00012
H37 0.00003 0.00003 -0.00003
H38 -0.00003 0.00753 0.00484
H39 0.00008 -0.00051 -0.00048
H40 -0.00008 -0.00019 0.00005
H41 0.00061 0.00110 0.00068
H42 -0.00030 0.00003 -0.00003
Sc1 -0.00002 -0.00062 -0.00041
Sc2 -0.00023 -0.00133 0.00196
Sc3 -0.00083 0.00198 -0.00058
Sc4 0.00045 0.00058 0.00033
Sc5 0.02128 0.01200 0.01427
Sc6 0.00005 0.00079 -0.00064
Sc7 0.00150 0.00061 0.00221
Sc8 0.00264 0.01475 0.02019
Sc9 0.00012 0.00001 0.00034
Sc10 -0.00043 0.00563 0.00439
Sb1 -0.00030 -0.00010 -0.00014
Sb2 0.00123 0.00036 -0.00128
Sb3 0.00012 -0.00004 -0.00003
Sb4 -0.00140 0.00015 -0.00105

H30 moved by -0.00353 -0.01458 0.00017; energy -48076.290309
H1 0.00248 -0.00083 -0.00193
H2 -0.00095 0.00107 -0.00137
H3 -0.00026 -0.00044 0.00033
H4 -0.00074 0.00095 -0.00051
H5 -0.00007 -0.00044 0.00037
H6 -0.00129 -0.00188 -0.00165
H7 0.00015 0.00009 0.00036
H8 0.00005 -0.00005 0.00024
H9 -0.00110 0.00080 0.00103
H10 0.00074 -0.00054 0.00007
H11 0.00070 -0.00108 0.00145
H12 -0.00008 -0.00034 -0.00060
H13 0.00002 0.00004 -0.00022
H14 0.00038 -0.00001 -0.00012
H15 0.00159 0.00179 0.00164
H16 -0.00072 0.00043 -0.00018
H17 -0.00086 0.00012 0.00033
H18 -0.00043 0.00110 -0.00157
H19 0.00014 -0.00001 -0.00003
H20 0.00061 -0.00057 -0.00040
H21 0.00042 -0.00015 -0.00117
H22 -0.00873 -0.00294 -0.00290
H23 0.00013 0.00116 0.00189
H24 0.00102 0.00061 0.00023
H25 -0.00015 -0.00003 0.00014
H26 0.00046 -0.00100 0.00032
H27 0.00031 0.00011 0.00022
H28 0.00009 -0.00039 0.00021
H29 0.00013 -0.00004 0.00016
H30 0.03160 0.04453 0.04895
H31 0.00007 0.00001 -0.00008
H32 0.00001 0.00041 0.00040
H33 -0.00007 0.00017 -0.00044
H34 0.00005 0.00005 -0.00009
H35 -0.00016 -0.00010 -0.00015
H36 -0.00012 -0.00026 -0.00016
H37 0.00003 0.00000 -0.00004
H38 0.00002 -0.00739 -0.00470
H39 0.00007 -0.00046 -0.00042
H40 0.00029 -0.00016 -0.00019
H41 -0.00074 -0.00110 -0.00054
H42 -0.00004 0.00008 -0.00013
Sc1 0.00018 0.00075 0.00052
Sc2 -0.00044 0.00151 -0.00210
Sc3 0.00045 -0.00155 0.00061
Sc4 -0.00018 -0.00048 -0.00012
Sc5 -0.02145 -0.01175 -0.01383
Sc6 -0.00021 -0.00033 0.00054
Sc7 -0.00135 -0.00044 -0.00191
Sc8 -0.00225 -0.01447 -0.02055
Sc9 0.00022 -0.00023 -0.00019
Sc10 0.00033 -0.00569 -0.00418
Sb1 0.00024 -0.00006 0.00005
Sb2 -0.00148 -0.00031 0.00143
Sb3 -0.00022 0.00012 -0.00002
Sb4 0.00112 -0.00040 0.00090

H30 moved by -0.00010 0.00226 0.01483; energy -48076.289815
H1 -0.00277 0.00189 -0.00040
H2 -0.00027 -0.00074 0.00055
H3 -0.00004 -0.00032 -0.00165
H4 0.00106 -0.00133 0.00089
H5 -0.00022 0.00055 -0.00068
H6 -0.00137 -0.00197 -0.00169
H7 0.00006 0.00015 -0.00079
H8 0.00006 -0.00015 0.00022
H9 -0.00001 -0.00157 -0.00206
H10 0.00065 -0.00047 0.00020
H11 0.00073 -0.00111 0.00151
H12 0.00104 0.00031 0.00113
H13 0.00001 0.00012 -0.00024
H14 0.00014 0.00063 -0.00001
H15 0.00166 0.00187 0.00169
H16 -0.00062 0.00041 -0.00002
H17 -0.00017 0.00407 -0.00145
H18 -0.00045 0.00114 -0.00162
H19 0.00040 0.00072 0.00004
H20 -0.00228 0.00036 0.00046
H21 -0.00080 0.00017 0.00143
H22 0.00166 0.00204 -0.00105
H23 0.00025 0.00229 0.00678
H24 0.00055 -0.00065 -0.00060
H25 0.00014 0.00002 -0.00021
H26 -0.00013 0.00246 -0.00299
H27 0.00029 0.00004 0.00014
H28 -0.00037 -0.00028 -0.00119
H29 0.00015 0.00009 0.00014
H30 -0.00019 -0.05669 -0.10809
H31 0.00008 0.00000 -0.00007
H32 0.00003 0.00039 0.00050
H33 -0.00018 -0.00048 -0.00036
H34 0.00005 -0.00006 -0.00011
H35 -0.00014 0.00026 -0.00033
H36 -0.00012 -0.00020 -0.00008
H37 0.00004 0.00005 -0.00001
H38 0.00017 0.00564 0.00102
H39 0.00006 -0.00051 -0.00052
H40 -0.00063 0.00035 0.00121
H41 0.00145 0.00156 -0.00076
H42 -0.00043 -0.00001 -0.00004
Sc1 0.00012 -0.00014 -0.00048
Sc2 0.00050 -0.00092 0.00604
Sc3 0.00006 0.00134 0.00271
Sc4 0.00029 0.00029 0.00083
Sc5 0.01873 0.00880 0.02244
Sc6 -0.00020 -0.00141 -0.00210
Sc7 -0.00026 -0.00239 0.00497
Sc8 0.00163 0.02706 0.05569
Sc9 -0.00009 0.00120 0.00020
Sc10 -0.01974 0.00857 0.02355
Sb1 0.00054 -0.00021 0.00001
Sb2 -0.00313 -0.00118 -0.00215
Sb3 -0.00050 -0.00019 -0.00008
Sb4 0.00254 -0.00192 -0.00262

H30 moved by 0.00010 -0.00226 -0.01483; energy -48076.289798
H1 0.00205 -0.00206 0.00043
H2 0.00003 0.00081 -0.00060
H3 -0.00025 0.00041 0.00155
H4 -0.00106 0.00130 -0.00054
H5 -0.00007 -0.00048 0.00091
H6 -0.00126 -0.00184 -0.00163
H7 0.00009 -0.00009 0.00069
H8 0.00006 -0.00007 0.00028
H9 0.00029 0.00133 0.00199
H10 0.00083 -0.00058 -0.00003
H11 0.00070 -0.00107 0.00143
H12 -0.00051 -0.00048 -0.00093
H13 0.00002 0.00004 -0.00024
H14 0.00048 -0.00057 -0.00019
H15 0.00156 0.00176 0.00163
H16 -0.00082 0.00047 -0.00029
H17 -0.00018 -0.00420 0.00135
H18 -0.00042 0.00108 -0.00155
H19 0.00004 -0.00061 -0.00004
H20 0.00251 -0.00067 -0.00038
H21 0.00062 -0.00025 -0.00149
H22 -0.00191 -0.00183 0.00090
H23 -0.00054 -0.00220 -0.00671
H24 -0.00039 0.00062 0.00058
H25 -0.00026 -0.00008 0.00026
H26 0.00016 -0.00259 0.00305
H27 0.00031 0.00015 0.00027
H28 0.00013 0.00025 0.00128
H29 0.00013 -0.00006 0.00012
H30 0.00093 0.05833 0.11157
H31 0.00007 0.00001 -0.00010
H32 0.00000 0.00044 0.00040
H33 0.00034 0.00071 0.00022
H34 0.00004 0.00007 -0.00006
H35 -0.00013 -0.00046 -0.00001
H36 -0.00012 -0.00029 -0.00021
H37 0.00002 -0.00002 -0.00006
H38 -0.00019 -0.00562 -0.00107
H39 0.00008 -0.00047 -0.00038
H40 0.00085 -0.00068 -0.00134
H41 -0.00160 -0.00154 0.00095
H42 0.00010 0.00011 -0.00011
Sc1 0.00004 0.00030 0.00060
Sc2 -0.00119 0.00109 -0.00623
Sc3 -0.00046 -0.00093 -0.00273
Sc4 -0.00001 -0.00020 -0.00062
Sc5 -0.01865 -0.00821 -0.02229
Sc6 0.00003 0.00185 0.00203
Sc7 0.00049 0.00257 -0.00471
Sc8 -0.00153 -0.02917 -0.05987
Sc9 0.00042 -0.00142 -0.00005
Sc10 0.01831 -0.00821 -0.02289
Sb1 -0.00059 0.00006 -0.00010
Sb2 0.00283 0.00123 0.00233
Sb3 0.00039 0.00027 0.00003
Sb4 -0.00280 0.00167 0.00248

H31 moved by 0.01500 0.00001 -0.00039; energy -48076.290640
H1 -0.00031 -0.00011 -0.00002
H2 -0.00013 0.00002 0.00000
H3 -0.00015 0.00006 -0.00005
H4 0.00002 -0.00002 0.00018
H5 -0.00015 0.00003 0.00011
H6 -0.00135 -0.00200 -0.00169
H7 0.00000 0.00002 -0.00006
H8 0.00008 -0.00011 0.00025
H9 0.00013 -0.00011 -0.00003
H10 0.00071 -0.00068 0.00011
H11 0.00094 -0.00127 0.00142
H12 0.00025 -0.00001 0.00017
H13 -0.00001 0.00008 -0.00024
H14 0.00073 -0.00003 -0.00105
H15 0.00158 0.00192 0.00165
H16 -0.00068 0.00065 -0.00025
H17 -0.00019 -0.00008 -0.00004
H18 -0.00045 0.00118 -0.00177
H19 0.00060 0.00013 0.00073
H20 0.00007 -0.00016 0.00004
H21 -0.00010 -0.00003 -0.00002
H22 -0.00021 0.00006 -0.00010
H23 -0.00017 0.00002 -0.00004
H24 0.00007 -0.00004 -0.00002
H25 -0.00005 -0.00003 0.00002
H26 0.00002 -0.00004 0.00000
H27 0.00036 0.00042 0.00005
H28 -0.00012 -0.00002 0.00004
H29 0.00016 0.00003 0.00014
H30 0.00022 -0.00002 -0.00006
H31 -0.00692 0.04132 -0.01107
H32 0.00006 0.00036 0.00053
H33 0.00009 0.00013 -0.00005
H34 0.00003 0.00000 -0.00009
H35 0.00001 -0.00011 -0.00015
H36 -0.00016 -0.00026 -0.00023
H37 0.00546 -0.04145 0.01154
H38 0.00000 0.00004 0.00001
H39 0.00007 -0.00036 -0.00029
H40 0.00010 -0.00025 -0.00015
H41 -0.00005 0.00001 0.00008
H42 -0.00018 0.00005 -0.00007
Sc1 0.00068 0.00009 0.00015
Sc2 -0.00033 0.00009 -0.00011
Sc3 -0.00019 0.00022 -0.00002
Sc4 0.00008 -0.00011 0.00015
Sc5 -0.00036 0.00016 0.00002
Sc6 -0.00018 0.00013 -0.00022
Sc7 0.00008 0.00006 0.00013
Sc8 0.00015 0.00009 0.00005
Sc9 0.00042 0.00009 0.00003
Sc10 -0.00021 0.00011 0.00017
Sb1 -0.00012 -0.00007 -0.00012
Sb2 -0.00013 0.00003 0.00008
Sb3 -0.00009 -0.00012 0.00014
Sb4 -0.00015 -0.00012 -0.00006

H31 moved by -0.01500 -0.00001 0.00039; energy -48076.290649
H1 -0.00031 -0.00012 -0.00004
H2 -0.00011 0.00003 -0.00003
H3 -0.00013 0.00005 -0.00007
H4 0.00000 -0.00002 0.00017
H5 -0.00014 0.00004 0.00011
H6 -0.00128 -0.00181 -0.00164
H7 0.00015 0.00003 -0.00004
H8 0.00004 -0.00011 0.00025
H9 0.00014 -0.00012 -0.00004
H10 0.00076 -0.00038 0.00006
H11 0.00048 -0.00090 0.00152
H12 0.00028 -0.00016 0.00002
H13 0.00003 0.00008 -0.00024
H14 -0.00010 0.00009 0.00084
H15 0.00164 0.00171 0.00167
H16 -0.00074 0.00024 -0.00007
H17 -0.00016 -0.00008 -0.00006
H18 -0.00043 0.00105 -0.00139
H19 -0.00017 -0.00002 -0.00074
H20 0.00008 -0.00016 0.00001
H21 -0.00009 -0.00004 -0.00001
H22 -0.00021 0.00007 -0.00011
H23 -0.00013 0.00004 -0.00003
H24 0.00009 0.00000 0.00000
H25 -0.00007 -0.00003 0.00002
H26 0.00002 -0.00004 -0.00001
H27 0.00024 -0.00023 0.00036
H28 -0.00012 0.00000 0.00004
H29 0.00012 0.00000 0.00013
H30 0.00021 -0.00003 -0.00006
H31 0.00470 -0.03171 0.00839
H32 -0.00003 0.00046 0.00037
H33 0.00007 0.00009 -0.00009
H34 0.00007 0.00002 -0.00008
H35 -0.00027 -0.00010 -0.00019
H36 -0.00008 -0.00024 -0.00006
H37 -0.00304 0.03189 -0.00913
H38 -0.00002 0.00003 0.00001
H39 0.00007 -0.00062 -0.00061
H40 0.00012 -0.00009 0.00002
H41 -0.00006 0.00001 0.00007
H42 -0.00016 0.00005 -0.00009
Sc1 -0.00051 0.00007 0.00004
Sc2 -0.00032 0.00008 -0.00004
Sc3 -0.00019 0.00022 0.00006
Sc4 0.00019 0.00020 0.00006
Sc5 -0.00037 0.00027 0.00004
Sc6 0.00002 0.00032 0.00009
Sc7 0.00009 0.00007 0.00017
Sc8 0.00014 0.00010 0.00007
Sc9 -0.00009 -0.00030 0.00012
Sc10 -0.00019 0.00001 0.00020
Sb1 0.00006 -0.00010 0.00005
Sb2 -0.00014 0.00002 0.00008
Sb3 -0.00001 0.00019 -0.00018
Sb4 -0.00014 -0.00014 -0.00009

H31 moved by 0.00353 0.01458 -0.00017; energy -48076.287278
H1 -0.00030 -0.00011 -0.00004
H2 -0.00004 0.00011 -0.00005
H3 -0.00014 0.00006 -0.00007
H4 0.00001 -0.00002 0.00017
H5 -0.00015 0.00004 0.00010
H6 -0.00130 -0.00186 -0.00162
H7 0.00006 -0.00005 0.00008
H8 0.00007 -0.00012 0.00025
H9 0.00014 -0.00010 -0.00004
H10 0.00051 -0.00059 0.00013
H11 0.00071 -0.00111 0.00142
H12 0.00029 0.00010 0.00020
H13 0.00000 0.00009 -0.00023
H14 -0.00017 -0.00011 0.00060
H15 0.00162 0.00175 0.00166
H16 -0.00036 0.00055 -0.00027
H17 -0.00015 -0.00003 0.00004
H18 -0.00036 0.00109 -0.00162
H19 0.00088 -0.00003 0.00086
H20 0.00007 -0.00017 0.00001
H21 -0.00009 -0.00005 0.00000
H22 -0.00022 0.00007 -0.00013
H23 -0.00019 0.00001 -0.00008
H24 0.00008 -0.00005 0.00000
H25 -0.00005 -0.00002 0.00001
H26 0.00002 -0.00003 -0.00002
H27 0.00069 0.00117 -0.00061
H28 -0.00013 0.00000 0.00001
H29 0.00015 0.00003 0.00015
H30 0.00022 -0.00003 -0.00006
H31 0.04274 -0.48253 0.12939
H32 -0.00003 0.00033 0.00017
H33 0.00009 0.00010 -0.00010
H34 0.00004 -0.00001 -0.00009
H35 -0.00011 -0.00016 -0.00006
H36 -0.00005 0.00014 -0.00061
H37 -0.04323 0.47957 -0.12536
H38 -0.00001 0.00005 -0.00001
H39 0.00021 -0.00036 -0.00001
H40 0.00010 -0.00010 0.00007
H41 -0.00005 0.00001 0.00006
H42 -0.00018 0.00004 -0.00005
Sc1 -0.00032 -0.00183 -0.00438
Sc2 -0.00033 0.00010 -0.00012
Sc3 -0.00018 0.00024 0.00007
Sc4 0.00005 0.00035 0.00007
Sc5 -0.00040 0.00015 0.00018
Sc6 0.00011 -0.00019 0.00008
Sc7 0.00009 0.00008 0.00017
Sc8 0.00014 0.00011 0.00013
Sc9 0.00027 0.00041 0.00006
Sc10 -0.00018 0.00001 0.00024
Sb1 0.00018 0.00223 -0.00096
Sb2 -0.00016 0.00001 0.00008
Sb3 -0.00052 0.00078 0.00015
Sb4 -0.00013 -0.00014 -0.00010

H31 moved by -0.00353 -0.01458 0.00017; energy -48076.287452
H1 -0.00032 -0.00012 -0.00003
H2 -0.00019 -0.00005 0.00002
H3 -0.00015 0.00004 -0.00004
H4 0.00001 -0.00003 0.00019
H5 -0.00014 0.00003 0.00012
H6 -0.00133 -0.00195 -0.00170
H7 0.00009 0.00010 -0.00018
H8 0.00005 -0.00010 0.00025
H9 0.00013 -0.00013 -0.00004
H10 0.00097 -0.00046 0.00004
H11 0.00071 -0.00106 0.00152
H12 0.00024 -0.00027 0.00000
H13 0.00003 0.00007 -0.00024
H14 0.00079 0.00016 -0.00079
H15 0.00159 0.00188 0.00166
H16 -0.00108 0.00032 -0.00004
H17 -0.00020 -0.00012 -0.00014
H18 -0.00051 0.00114 -0.00155
H19 -0.00045 0.00013 -0.00085
H20 0.00008 -0.00015 0.00004
H21 -0.00010 -0.00002 -0.00003
H22 -0.00020 0.00006 -0.00008
H23 -0.00011 0.00004 0.00001
H24 0.00008 0.00001 -0.00002
H25 -0.00007 -0.00004 0.00004
H26 0.00002 -0.00005 0.00001
H27 -0.00010 -0.00101 0.00105
H28 -0.00012 -0.00002 0.00007
H29 0.00013 0.00000 0.00012
H30 0.00021 -0.00002 -0.00006
H31 -0.03327 0.44447 -0.11516
H32 0.00006 0.00050 0.00073
H33 0.00007 0.00013 -0.00004
H34 0.00006 0.00002 -0.00008
H35 -0.00016 -0.00005 -0.00028
H36 -0.00020 -0.00064 0.00034
H37 0.03400 -0.44139 0.11073
H38 0.00000 0.00002 0.00003
H39 -0.00007 -0.00062 -0.00089
H40 0.00012 -0.00025 -0.00020
H41 -0.00006 0.00001 0.00009
H42 -0.00016 0.00007 -0.00010
Sc1 0.00048 0.00199 0.00458
Sc2 -0.00033 0.00007 -0.00003
Sc3 -0.00020 0.00020 -0.00002
Sc4 0.00022 -0.00025 0.00015
Sc5 -0.00033 0.00028 -0.00012
Sc6 -0.00028 0.00065 -0.00019
Sc7 0.00009 0.00005 0.00013
Sc8 0.00015 0.00008 -0.00001
Sc9 0.00007 -0.00064 0.00009
Sc10 -0.00022 0.00011 0.00013
Sb1 -0.00025 -0.00242 0.00089
Sb2 -0.00011 0.00003 0.00008
Sb3 0.00042 -0.00070 -0.00018
Sb4 -0.00016 -0.00012 -0.00006

H31 moved by -0.00010 0.00226 0.01483; energy -48076.290593
H1 -0.00031 -0.00010 -0.00002
H2 -0.00008 0.00009 -0.00006
H3 -0.00014 0.00004 -0.00007
H4 0.00001 -0.00003 0.00018
H5 -0.00015 0.00004 0.00010
H6 -0.00132 -0.00199 -0.00173
H7 0.00008 -0.00006 0.00005
H8 0.00005 -0.00008 0.00025
H9 0.00014 -0.00011 -0.00003
H10 0.00084 -0.00050 0.00004
H11 0.00053 -0.00092 0.00149
H12 0.00029 -0.00002 0.00022
H13 0.00003 0.00005 -0.00024
H14 -0.00069 -0.00002 0.00128
H15 0.00157 0.00193 0.00172
H16 -0.00083 0.00038 -0.00006
H17 -0.00016 -0.00003 0.00004
H18 -0.00051 0.00106 -0.00139
H19 0.00101 -0.00005 0.00087
H20 0.00008 -0.00016 0.00002
H21 -0.00009 -0.00002 -0.00003
H22 -0.00022 0.00009 -0.00011
H23 -0.00018 0.00004 -0.00008
H24 0.00008 -0.00003 -0.00002
H25 -0.00007 -0.00004 0.00003
H26 0.00002 -0.00003 -0.00001
H27 0.00017 -0.00041 0.00020
H28 -0.00013 0.00000 0.00002
H29 0.00012 -0.00003 0.00010
H30 0.00022 -0.00002 -0.00005
H31 -0.00491 0.05731 -0.02176
H32 0.00007 0.00025 0.00066
H33 0.00008 0.00012 -0.00011
H34 0.00006 0.00004 -0.00007
H35 -0.00014 -0.00020 -0.00010
H36 -0.00018 -0.00050 0.00056
H37 0.00568 -0.05580 0.01780
H38 -0.00001 0.00005 0.00001
H39 0.00017 -0.00018 -0.00015
H40 0.00009 -0.00004 0.00010
H41 -0.00006 0.00002 0.00006
H42 -0.00016 0.00007 -0.00010
Sc1 0.00000 -0.00131 -0.00102
Sc2 -0.00032 0.00009 -0.00012
Sc3 -0.00018 0.00024 0.00008
Sc4 0.00014 0.00029 0.00030
Sc5 -0.00039 0.00014 0.00003
Sc6 -0.00014 -0.00023 0.00040
Sc7 0.00008 0.00006 0.00017
Sc8 0.00014 0.00011 0.00007
Sc9 0.00013 0.00017 0.00029
Sc10 -0.00018 -0.00005 0.00019
Sb1 0.00011 0.00013 0.00001
Sb2 -0.00014 0.00002 0.00007
Sb3 -0.00013 0.00026 -0.00011
Sb4 -0.00014 -0.00013 -0.00009

H31 moved by 0.00010 -0.00226 -0.01483; energy -48076.290611
H1 -0.00032 -0.00013 -0.00004
H2 -0.00015 -0.00003 0.00004
H3 -0.00014 0.00006 -0.00004
H4 0.00001 -0.00002 0.00017
H5 -0.00014 0.00003 0.00012
H6 -0.00132 -0.00182 -0.00160
H7 0.00007 0.00011 -0.00015
H8 0.00007 -0.00014 0.00025
H9 0.00013 -0.00012 -0.00005
H10 0.00065 -0.00055 0.00013
H11 0.00089 -0.00125 0.00146
H12 0.00024 -0.00015 -0.00002
H13 0.00000 0.00012 -0.00023
H14 0.00133 0.00008 -0.00150
H15 0.00165 0.00171 0.00160
H16 -0.00061 0.00050 -0.00025
H17 -0.00019 -0.00012 -0.00015
H18 -0.00036 0.00117 -0.00178
H19 -0.00059 0.00015 -0.00089
H20 0.00006 -0.00015 0.00003
H21 -0.00009 -0.00005 -0.00001
H22 -0.00020 0.00004 -0.00010
H23 -0.00012 0.00001 0.00001
H24 0.00008 -0.00002 0.00000
H25 -0.00004 -0.00002 0.00001
H26 0.00001 -0.00005 0.00000
H27 0.00043 0.00060 0.00019
H28 -0.00012 -0.00002 0.00006
H29 0.00015 0.00006 0.00016
H30 0.00021 -0.00002 -0.00008
H31 0.00432 -0.04844 0.01711
H32 -0.00004 0.00058 0.00024
H33 0.00008 0.00010 -0.00004
H34 0.00003 -0.00003 -0.00009
H35 -0.00012 -0.00001 -0.00024
H36 -0.00006 -0.00001 -0.00082
H37 -0.00487 0.04698 -0.01336
H38 -0.00001 0.00002 0.00001
H39 -0.00002 -0.00080 -0.00074
H40 0.00013 -0.00031 -0.00024
H41 -0.00005 0.00000 0.00009
H42 -0.00018 0.00004 -0.00006
Sc1 0.00017 0.00146 0.00113
Sc2 -0.00034 0.00008 -0.00003
Sc3 -0.00020 0.00020 -0.00003
Sc4 0.00013 -0.00020 -0.00009
Sc5 -0.00033 0.00029 0.00004
Sc6 -0.00002 0.00069 -0.00051
Sc7 0.00010 0.00007 0.00013
Sc8 0.00015 0.00008 0.00005
Sc9 0.00021 -0.00039 -0.00014
Sc10 -0.00022 0.00017 0.00018
Sb1 -0.00017 -0.00030 -0.00009
Sb2 -0.00012 0.00003 0.00008
Sb3 0.00003 -0.00018 0.00007
Sb4 -0.00016 -0.00012 -0.00007

H32 moved by 0.01500 0.00001 -0.00039; energy -48076.290671
H1 -0.00030 -0.00012 -0.00002
H2 -0.00012 0.00003 -0.00001
H3 -0.00014 0.00006 -0.00005
H4 0.00006 -0.00010 0.00030
H5 -0.00014 0.00003 0.00011
H6 -0.00108 -0.00201 -0.00163
H7 0.00008 0.00003 -0.00004
H8 0.00015 0.00002 0.00043
H9 0.00014 -0.00011 -0.00005
H10 0.00071 -0.00054 0.00007
H11 0.00071 -0.00104 0.00150
H12 0.00027 -0.00009 0.00010
H13 0.00011 0.00021 -0.00032
H14 0.00029 0.00003 -0.00009
H15 0.00144 0.00173 0.00156
H16 -0.00071 0.00044 -0.00012
H17 -0.00017 -0.00008 -0.00005
H18 -0.00033 0.00108 -0.00158
H19 0.00024 0.00005 0.00001
H20 0.00012 -0.00013 0.00006
H21 0.00008 -0.00041 0.00014
H22 -0.00022 0.00006 -0.00011
H23 -0.00015 0.00002 -0.00003
H24 0.00008 -0.00002 -0.00001
H25 -0.00009 0.00001 -0.00012
H26 0.00002 -0.00004 0.00000
H27 0.00034 0.00021 0.00015
H28 -0.00012 -0.00001 0.00004
H29 0.00023 -0.00013 0.00021
H30 0.00021 -0.00002 -0.00005
H31 0.00012 -0.00004 -0.00003
H32 -0.00167 0.00625 0.00746
H33 0.00008 0.00011 -0.00007
H34 0.00017 -0.00016 -0.00027
H35 -0.00013 -0.00010 -0.00017
H36 -0.00008 -0.00032 -0.00005
H37 0.00003 0.00012 0.00004
H38 0.00000 0.00004 0.00001
H39 0.00059 -0.00608 -0.00764
H40 0.00011 -0.00017 -0.00006
H41 -0.00007 0.00000 0.00004
H42 -0.00003 0.00035 -0.00019
Sc1 0.00009 0.00004 -0.00002
Sc2 -0.00032 0.00009 -0.00010
Sc3 -0.00022 0.00026 0.00011
Sc4 0.00014 0.00004 0.00010
Sc5 -0.00037 0.00022 0.00001
Sc6 -0.00009 0.00024 0.00000
Sc7 0.00009 0.00006 0.00017
Sc8 0.00019 0.00009 -0.00003
Sc9 0.00016 -0.00010 0.00007
Sc10 -0.00018 0.00007 0.00018
Sb1 -0.00001 -0.00007 -0.00002
Sb2 -0.00010 0.00002 0.00007
Sb3 -0.00006 0.00004 -0.00002
Sb4 -0.00012 -0.00016 -0.00008

H32 moved by -0.01500 -0.00001 0.00039; energy -48076.290666
H1 -0.00032 -0.00012 -0.00004
H2 -0.00011 0.00003 -0.00001
H3 -0.00014 0.00005 -0.00006
H4 -0.00004 0.00005 0.00006
H5 -0.00015 0.00004 0.00011
H6 -0.00155 -0.00180 -0.00169
H7 0.00007 0.00002 -0.00006
H8 -0.00003 -0.00024 0.00007
H9 0.00014 -0.00012 -0.00003
H10 0.00077 -0.00052 0.00010
H11 0.00071 -0.00114 0.00144
H12 0.00026 -0.00009 0.00009
H13 -0.00009 -0.00004 -0.00016
H14 0.00033 0.00003 -0.00011
H15 0.00177 0.00191 0.00176
H16 -0.00072 0.00044 -0.00019
H17 -0.00018 -0.00007 -0.00005
H18 -0.00054 0.00115 -0.00159
H19 0.00020 0.00005 -0.00001
H20 0.00002 -0.00019 -0.00001
H21 -0.00028 0.00033 -0.00017
H22 -0.00021 0.00007 -0.00010
H23 -0.00015 0.00003 -0.00004
H24 0.00008 -0.00002 -0.00001
H25 -0.00004 -0.00007 0.00017
H26 0.00002 -0.00003 -0.00001
H27 0.00026 -0.00002 0.00025
H28 -0.00012 -0.00001 0.00003
H29 0.00005 0.00017 0.00005
H30 0.00022 -0.00003 -0.00008
H31 0.00003 0.00005 -0.00014
H32 0.00236 -0.01209 -0.01493
H33 0.00008 0.00011 -0.00007
H34 -0.00008 0.00018 0.00011
H35 -0.00013 -0.00011 -0.00017
H36 -0.00016 -0.00016 -0.00024
H37 0.00003 -0.00008 -0.00011
H38 -0.00001 0.00003 0.00001
H39 -0.00111 0.01178 0.01511
H40 0.00011 -0.00017 -0.00007
H41 -0.00004 0.00002 0.00010
H42 -0.00030 -0.00024 0.00003
Sc1 0.00008 0.00010 0.00013
Sc2 -0.00033 0.00008 -0.00005
Sc3 -0.00016 0.00018 -0.00006
Sc4 0.00013 0.00005 0.00012
Sc5 -0.00036 0.00021 0.00005
Sc6 -0.00007 0.00021 -0.00010
Sc7 0.00008 0.00008 0.00013
Sc8 0.00010 0.00010 0.00015
Sc9 0.00018 -0.00011 0.00008
Sc10 -0.00022 0.00005 0.00020
Sb1 -0.00005 -0.00009 -0.00006
Sb2 -0.00016 0.00003 0.00007
Sb3 -0.00004 0.00004 -0.00002
Sb4 -0.00017 -0.00010 -0.00008

H32 moved by 0.00353 0.01458 -0.00017; energy -48076.289245
H1 -0.00030 -0.00011 -0.00005
H2 -0.00012 0.00003 -0.00003
H3 -0.00015 0.00005 -0.00006
H4 0.00003 -0.00006 0.00030
H5 -0.00014 0.00004 0.00010
H6 -0.00145 -0.00208 -0.00178
H7 0.00008 0.00003 -0.00006
H8 0.00023 0.00016 0.00055
H9 0.00015 -0.00009 -0.00008
H10 0.00076 -0.00052 0.00007
H11 0.00083 -0.00107 0.00155
H12 0.00026 -0.00009 0.00008
H13 0.00021 0.00036 -0.00033
H14 0.00031 0.00003 -0.00011
H15 0.00163 0.00210 0.00184
H16 -0.00076 0.00048 -0.00010
H17 -0.00018 -0.00008 -0.00005
H18 -0.00047 0.00115 -0.00163
H19 0.00022 0.00005 -0.00001
H20 0.00010 -0.00021 0.00004
H21 -0.00041 0.00040 -0.00033
H22 -0.00021 0.00007 -0.00012
H23 -0.00015 0.00003 -0.00005
H24 0.00009 -0.00002 -0.00001
H25 -0.00008 -0.00003 0.00008
H26 0.00002 -0.00003 -0.00002
H27 0.00034 -0.00009 -0.00004
H28 -0.00012 0.00000 0.00004
H29 -0.00005 0.00027 0.00008
H30 0.00020 -0.00002 -0.00008
H31 0.00004 -0.00008 -0.00022
H32 0.00058 -0.20115 -0.23956
H33 0.00008 0.00011 -0.00008
H34 -0.00011 0.00029 0.00017
H35 -0.00013 -0.00009 -0.00018
H36 -0.00007 -0.00001 0.00017
H37 0.00004 0.00004 0.00003
H38 0.00000 0.00003 0.00001
H39 -0.00054 0.19862 0.23969
H40 0.00011 -0.00018 -0.00009
H41 -0.00007 -0.00001 0.00005
H42 0.00013 0.00063 -0.00041
Sc1 0.00008 0.00011 0.00010
Sc2 -0.00031 0.00007 -0.00006
Sc3 -0.00024 0.00025 -0.00003
Sc4 0.00014 0.00003 0.00015
Sc5 -0.00037 0.00025 0.00007
Sc6 -0.00008 0.00026 -0.00001
Sc7 0.00007 0.00006 0.00024
Sc8 0.00019 0.00010 -0.00004
Sc9 0.00017 -0.00013 0.00011
Sc10 -0.00017 0.00012 0.00030
Sb1 -0.00002 -0.00009 0.00002
Sb2 -0.00009 0.00002 -0.00001
Sb3 -0.00006 0.00003 0.00001
Sb4 -0.00019 -0.00002 -0.00031

H32 moved by -0.00353 -0.01458 0.00017; energy -48076.289241
H1 -0.00032 -0.00012 -0.00002
H2 -0.00012 0.00003 0.00000
H3 -0.00013 0.00005 -0.00006
H4 -0.00001 0.00001 0.00005
H5 -0.00015 0.00003 0.00012
H6 -0.00118 -0.00174 -0.00154
H7 0.00007 0.00002 -0.00005
H8 -0.00011 -0.00038 -0.00005
H9 0.00012 -0.00014 0.00000
H10 0.00073 -0.00053 0.00010
H11 0.00059 -0.00110 0.00139
H12 0.00027 -0.00008 0.00011
H13 -0.00017 -0.00018 -0.00015
H14 0.00031 0.00003 -0.00008
H15 0.00159 0.00153 0.00148
H16 -0.00068 0.00040 -0.00021
H17 -0.00017 -0.00007 -0.00005
H18 -0.00040 0.00108 -0.00154
H19 0.00022 0.00005 0.00002
H20 0.00004 -0.00010 0.00001
H21 0.00022 -0.00047 0.00030
H22 -0.00021 0.00006 -0.00009
H23 -0.00015 0.00002 -0.00002
H24 0.00008 -0.00003 -0.00001
H25 -0.00004 -0.00004 -0.00004
H26 0.00002 -0.00005 0.00000
H27 0.00026 0.00028 0.00044
H28 -0.00013 -0.00002 0.00004
H29 0.00032 -0.00023 0.00018
H30 0.00023 -0.00003 -0.00004
H31 0.00012 0.00009 0.00006
H32 -0.00370 0.20125 0.25530
H33 0.00008 0.00011 -0.00006
H34 0.00020 -0.00027 -0.00033
H35 -0.00013 -0.00012 -0.00016
H36 -0.00017 -0.00047 -0.00046
H37 0.00003 -0.00001 -0.00010
H38 -0.00002 0.00004 0.00001
H39 0.00383 -0.19892 -0.25546
H40 0.00011 -0.00016 -0.00004
H41 -0.00004 0.00003 0.00010
H42 -0.00048 -0.00053 0.00027
Sc1 0.00008 0.00003 0.00002
Sc2 -0.00035 0.00010 -0.00009
Sc3 -0.00014 0.00019 0.00009
Sc4 0.00013 0.00007 0.00007
Sc5 -0.00036 0.00018 0.00000
Sc6 -0.00009 0.00020 -0.00010
Sc7 0.00010 0.00007 0.00006
Sc8 0.00009 0.00010 0.00016
Sc9 0.00017 -0.00009 0.00005
Sc10 -0.00023 0.00000 0.00008
Sb1 -0.00005 -0.00006 -0.00011
Sb2 -0.00017 0.00003 0.00016
Sb3 -0.00004 0.00005 -0.00006
Sb4 -0.00010 -0.00023 0.00014

H32 moved by -0.00010 0.00226 0.01483; energy -48076.287756
H1 -0.00030 -0.00012 0.00005
H2 -0.00011 0.00004 -0.00004
H3 -0.00014 0.00006 -0.00005
H4 0.00011 -0.00013 0.00067
H5 -0.00014 0.00003 0.00013
H6 -0.00138 -0.00206 -0.00180
H7 0.00008 0.00001 -0.00006
H8 0.00029 0.00022 0.00034
H9 0.00018 -0.00001 -0.00004
H10 0.00075 -0.00053 0.00014
H11 0.00082 -0.00114 0.00158
H12 0.00027 -0.00007 0.00011
H13 0.00002 0.00015 -0.00014
H14 0.00029 0.00003 -0.00007
H15 0.00160 0.00204 0.00183
H16 -0.00071 0.00045 -0.00019
H17 -0.00012 -0.00007 -0.00008
H18 -0.00049 0.00117 -0.00166
H19 0.00024 0.00005 0.00003
H20 0.00010 -0.00018 0.00035
H21 -0.00014 -0.00012 -0.00027
H22 -0.00021 0.00008 -0.00002
H23 -0.00017 0.00004 -0.00005
H24 0.00008 -0.00004 0.00001
H25 -0.00011 -0.00016 0.00050
H26 0.00000 -0.00009 0.00004
H27 0.00022 -0.00014 0.00004
H28 -0.00012 -0.00003 0.00002
H29 0.00013 0.00007 0.00025
H30 0.00017 0.00004 -0.00003
H31 0.00015 -0.00031 0.00015
H32 0.00325 -0.27316 -0.34965
H33 0.00008 0.00014 -0.00008
H34 -0.00023 0.00043 0.00003
H35 -0.00013 -0.00011 -0.00017
H36 0.00005 0.00007 0.00011
H37 0.00007 0.00038 0.00005
H38 -0.00004 0.00005 0.00000
H39 -0.00331 0.27267 0.34936
H40 0.00011 -0.00017 -0.00009
H41 -0.00006 -0.00009 0.00028
H42 -0.00014 0.00001 -0.00029
Sc1 0.00007 0.00002 0.00000
Sc2 -0.00046 0.00025 -0.00015
Sc3 -0.00045 -0.00001 -0.00059
Sc4 0.00012 0.00007 0.00012
Sc5 -0.00037 0.00018 -0.00003
Sc6 -0.00007 0.00020 -0.00002
Sc7 0.00028 0.00028 0.00009
Sc8 0.00036 -0.00019 -0.00054
Sc9 0.00018 -0.00009 0.00008
Sc10 -0.00013 -0.00011 0.00031
Sb1 -0.00002 -0.00008 -0.00004
Sb2 -0.00016 0.00001 0.00006
Sb3 -0.00007 0.00005 -0.00002
Sb4 -0.00025 -0.00011 -0.00064

H32 moved by 0.00010 -0.00226 -0.01483; energy -48076.287608
H1 -0.00032 -0.00011 -0.00011
H2 -0.00013 0.00002 0.00001
H3 -0.00014 0.00005 -0.00007
H4 -0.00008 0.00008 -0.00030
H5 -0.00015 0.00004 0.00009
H6 -0.00125 -0.00175 -0.00152
H7 0.00007 0.00004 -0.00004
H8 -0.00017 -0.00044 0.00015
H9 0.00009 -0.00021 -0.00004
H10 0.00073 -0.00052 0.00004
H11 0.00061 -0.00103 0.00136
H12 0.00026 -0.00010 0.00008
H13 0.00001 0.00001 -0.00033
H14 0.00033 0.00003 -0.00013
H15 0.00161 0.00159 0.00149
H16 -0.00073 0.00043 -0.00013
H17 -0.00022 -0.00008 -0.00003
H18 -0.00038 0.00106 -0.00151
H19 0.00020 0.00005 -0.00003
H20 0.00005 -0.00013 -0.00029
H21 -0.00006 0.00005 0.00023
H22 -0.00022 0.00005 -0.00019
H23 -0.00014 0.00002 -0.00003
H24 0.00008 -0.00001 -0.00003
H25 -0.00002 0.00010 -0.00045
H26 0.00003 0.00001 -0.00005
H27 0.00038 0.00032 0.00036
H28 -0.00013 0.00001 0.00005
H29 0.00015 -0.00004 0.00003
H30 0.00025 -0.00009 -0.00010
H31 0.00000 0.00031 -0.00031
H32 -0.00346 0.30358 0.37281
H33 0.00008 0.00009 -0.00006
H34 0.00031 -0.00041 -0.00021
H35 -0.00013 -0.00010 -0.00017
H36 -0.00028 -0.00056 -0.00040
H37 -0.00001 -0.00035 -0.00012
H38 0.00002 0.00002 0.00002
H39 0.00371 -0.30326 -0.37246
H40 0.00011 -0.00017 -0.00005
H41 -0.00004 0.00011 -0.00012
H42 -0.00020 0.00010 0.00012
Sc1 0.00010 0.00012 0.00013
Sc2 -0.00020 -0.00007 0.00000
Sc3 0.00006 0.00044 0.00062
Sc4 0.00015 0.00002 0.00010
Sc5 -0.00035 0.00025 0.00010
Sc6 -0.00009 0.00025 -0.00007
Sc7 -0.00009 -0.00014 0.00021
Sc8 -0.00006 0.00037 0.00065
Sc9 0.00015 -0.00013 0.00008
Sc10 -0.00027 0.00022 0.00008
Sb1 -0.00004 -0.00007 -0.00005
Sb2 -0.00011 0.00004 0.00009
Sb3 -0.00003 0.00003 -0.00003
Sb4 -0.00005 -0.00015 0.00042

H33 moved by 0.01500 0.00001 -0.00039; energy -48076.290134
H1 -0.00052 -0.00016 -0.00008
H2 0.00355 -0.00436 -0.00189
H3 0.00308 -0.00377 -0.00096
H4 0.00001 -0.00004 0.00020
H5 -0.00028 0.00021 -0.00029
H6 -0.00132 -0.00191 -0.00165
H7 0.00177 0.00008 0.00004
H8 0.00006 -0.00011 0.00025
H9 -0.00019 -0.00070 0.00050
H10 0.00074 -0.00054 0.00009
H11 0.00071 -0.00108 0.00147
H12 0.00089 -0.00040 0.00009
H13 0.00001 0.00008 -0.00024
H14 -0.00008 0.00122 -0.00033
H15 0.00161 0.00180 0.00165
H16 -0.00066 0.00039 -0.00010
H17 -0.00017 -0.00050 0.00026
H18 -0.00044 0.00111 -0.00159
H19 0.00004 -0.00135 0.00025
H20 0.00010 -0.00017 0.00003
H21 -0.00012 -0.00003 0.00000
H22 -0.00110 0.00000 0.00010
H23 0.00363 0.00472 0.00240
H24 0.00196 -0.00007 -0.00024
H25 -0.00007 -0.00002 0.00001
H26 -0.00008 -0.00013 0.00034
H27 0.00031 0.00010 0.00021
H28 0.00283 0.00323 0.00041
H29 0.00014 0.00001 0.00014
H30 -0.00034 0.00025 -0.00037
H31 0.00008 0.00001 -0.00008
H32 0.00002 0.00041 0.00045
H33 -0.07360 0.00121 -0.00004
H34 0.00005 0.00001 -0.00009
H35 -0.00074 0.00035 -0.00055
H36 -0.00013 -0.00024 -0.00014
H37 0.00005 0.00001 -0.00003
H38 -0.00082 0.00027 -0.00033
H39 0.00007 -0.00049 -0.00045
H40 -0.00016 0.00019 -0.00011
H41 -0.00015 0.00002 0.00008
H42 -0.00018 0.00005 -0.00008
Sc1 -0.00016 0.00075 0.00072
Sc2 -0.00132 0.00035 0.00014
Sc3 0.00030 0.00011 0.00060
Sc4 0.02149 0.00606 -0.01084
Sc5 -0.00139 0.00061 0.00063
Sc6 0.00187 -0.00087 -0.00108
Sc7 0.00449 -0.00070 -0.00016
Sc8 0.00063 0.00021 -0.00073
Sc9 0.02359 -0.00556 0.01252
Sc10 0.00947 -0.00007 0.00017
Sb1 0.00290 -0.00009 -0.00087
Sb2 -0.00038 0.00000 0.00003
Sb3 -0.00174 -0.00027 -0.00047
Sb4 -0.00031 -0.00023 -0.00009

H33 moved by -0.01500 -0.00001 0.00039; energy -48076.290131
H1 -0.00010 -0.00007 0.00001
H2 -0.00378 0.00443 0.00189
H3 -0.00338 0.00386 0.00083
H4 0.00001 0.00000 0.00016
H5 0.00000 -0.00014 0.00050
H6 -0.00131 -0.00190 -0.00167
H7 -0.00162 -0.00004 -0.00015
H8 0.00006 -0.00011 0.00025
H9 0.00047 0.00050 -0.00060
H10 0.00075 -0.00052 0.00008
H11 0.00071 -0.00109 0.00147
H12 -0.00037 0.00023 0.00010
H13 0.00002 0.00008 -0.00024
H14 0.00072 -0.00119 0.00013
H15 0.00161 0.00183 0.00167
H16 -0.00077 0.00049 -0.00022
H17 -0.00017 0.00034 -0.00036
H18 -0.00043 0.00112 -0.00158
H19 0.00037 0.00142 -0.00025
H20 0.00005 -0.00014 0.00002
H21 -0.00007 -0.00005 -0.00003
H22 0.00068 0.00009 -0.00023
H23 -0.00394 -0.00465 -0.00244
H24 -0.00180 0.00004 0.00020
H25 -0.00005 -0.00004 0.00004
H26 0.00011 0.00006 -0.00036
H27 0.00029 0.00009 0.00019
H28 -0.00307 -0.00327 -0.00035
H29 0.00014 0.00002 0.00013
H30 0.00075 -0.00028 0.00024
H31 0.00007 -0.00001 -0.00009
H32 0.00001 0.00041 0.00045
H33 0.07379 0.00031 -0.00254
H34 0.00005 0.00001 -0.00008
H35 0.00046 -0.00039 0.00008
H36 -0.00011 -0.00025 -0.00015
H37 0.00002 0.00003 -0.00004
H38 0.00080 -0.00020 0.00035
H39 0.00007 -0.00049 -0.00045
H40 0.00038 -0.00054 -0.00004
H41 0.00004 0.00000 0.00008
H42 -0.00016 0.00006 -0.00008
Sc1 0.00031 -0.00061 -0.00058
Sc2 0.00067 -0.00018 -0.00026
Sc3 -0.00070 0.00033 -0.00055
Sc4 -0.02276 -0.00658 0.01232
Sc5 0.00066 -0.00017 -0.00055
Sc6 -0.00202 0.00130 0.00101
Sc7 -0.00431 0.00075 0.00044
Sc8 -0.00032 -0.00002 0.00085
Sc9 -0.02172 0.00480 -0.01115
Sc10 -0.00987 0.00000 0.00030
Sb1 -0.00297 -0.00002 0.00078
Sb2 0.00011 0.00005 0.00012
Sb3 0.00164 0.00035 0.00036
Sb4 0.00003 -0.00003 -0.00005

H33 moved by 0.00353 0.01458 -0.00017; energy -48076.290204
H1 -0.00039 -0.00050 0.00006
H2 -0.00299 0.00231 0.00111
H3 -0.00350 0.00233 0.00084
H4 0.00003 0.00000 0.00015
H5 -0.00013 -0.00025 0.00035
H6 -0.00131 -0.00190 -0.00164
H7 0.00048 0.00046 0.00060
H8 0.00005 -0.00011 0.00026
H9 -0.00088 -0.00075 -0.00004
H10 0.00068 -0.00052 0.00011
H11 0.00072 -0.00109 0.00147
H12 0.00046 0.00032 0.00071
H13 0.00003 0.00008 -0.00025
H14 0.00078 0.00098 -0.00013
H15 0.00160 0.00181 0.00165
H16 -0.00067 0.00035 -0.00014
H17 -0.00083 0.00055 0.00064
H18 -0.00044 0.00111 -0.00159
H19 -0.00044 0.00018 0.00000
H20 0.00003 -0.00029 -0.00012
H21 -0.00006 -0.00003 -0.00004
H22 -0.00041 -0.00030 -0.00045
H23 0.00450 0.00463 0.00272
H24 0.00047 -0.00031 0.00050
H25 -0.00006 0.00000 -0.00004
H26 0.00000 -0.00058 0.00043
H27 0.00033 0.00010 0.00025
H28 0.00412 0.00358 0.00076
H29 0.00013 0.00001 0.00013
H30 0.00107 -0.00026 -0.00067
H31 0.00010 -0.00001 -0.00007
H32 0.00001 0.00041 0.00047
H33 -0.01580 -0.06231 0.02596
H34 0.00006 0.00001 -0.00008
H35 -0.00057 0.00755 -0.00608
H36 -0.00015 -0.00026 -0.00020
H37 0.00002 0.00000 -0.00006
H38 0.00074 0.00106 0.00009
H39 0.00007 -0.00049 -0.00047
H40 0.00026 0.00096 0.00185
H41 -0.00006 -0.00006 -0.00016
H42 -0.00023 0.00005 -0.00012
Sc1 0.00004 -0.00028 -0.00116
Sc2 -0.00031 0.00060 -0.00184
Sc3 0.00047 0.00044 0.00052
Sc4 0.00925 0.01215 -0.00825
Sc5 -0.00059 0.00017 -0.00002
Sc6 0.00007 -0.00215 -0.00154
Sc7 0.00064 -0.00227 -0.00639
Sc8 -0.00024 0.00044 0.00025
Sc9 0.00184 0.01007 -0.00260
Sc10 0.00114 0.02344 -0.00808
Sb1 0.00049 -0.00184 -0.00055
Sb2 -0.00022 0.00032 0.00037
Sb3 -0.00018 -0.00017 0.00184
Sb4 -0.00016 0.00021 -0.00139

H33 moved by -0.00353 -0.01458 0.00017; energy -48076.290209
H1 -0.00023 0.00026 -0.00012
H2 0.00280 -0.00229 -0.00116
H3 0.00322 -0.00221 -0.00094
H4 -0.00001 -0.00004 0.00020
H5 -0.00017 0.00031 -0.00011
H6 -0.00132 -0.00190 -0.00168
H7 -0.00033 -0.00039 -0.00067
H8 0.00007 -0.00011 0.00024
H9 0.00112 0.00050 -0.00004
H10 0.00080 -0.00053 0.00006
H11 0.00070 -0.00108 0.00147
H12 0.00007 -0.00049 -0.00050
H13 0.00000 0.00008 -0.00023
H14 -0.00016 -0.00091 -0.00006
H15 0.00161 0.00182 0.00166
H16 -0.00076 0.00052 -0.00017
H17 0.00046 -0.00070 -0.00073
H18 -0.00043 0.00111 -0.00158
H19 0.00088 -0.00006 0.00000
H20 0.00011 -0.00003 0.00017
H21 -0.00013 -0.00004 0.00001
H22 0.00000 0.00039 0.00033
H23 -0.00477 -0.00455 -0.00278
H24 -0.00032 0.00026 -0.00050
H25 -0.00006 -0.00006 0.00008
H26 0.00004 0.00050 -0.00044
H27 0.00028 0.00009 0.00015
H28 -0.00442 -0.00362 -0.00067
H29 0.00015 0.00002 0.00013
H30 -0.00062 0.00021 0.00053
H31 0.00005 0.00002 -0.00010
H32 0.00002 0.00041 0.00043
H33 0.01659 0.06070 -0.02538
H34 0.00003 0.00001 -0.00009
H35 0.00031 -0.00779 0.00583
H36 -0.00009 -0.00023 -0.00009
H37 0.00005 0.00004 0.00000
H38 -0.00074 -0.00097 -0.00006
H39 0.00007 -0.00049 -0.00043
H40 -0.00003 -0.00129 -0.00194
H41 -0.00005 0.00008 0.00032
H42 -0.00011 0.00006 -0.00004
Sc1 0.00013 0.00042 0.00125
Sc2 -0.00035 -0.00044 0.00165
Sc3 -0.00086 0.00000 -0.00045
Sc4 -0.00943 -0.01212 0.00872
Sc5 -0.00013 0.00027 0.00005
Sc6 -0.00023 0.00258 0.00144
Sc7 -0.00049 0.00231 0.00662
Sc8 0.00054 -0.00024 -0.00011
Sc9 -0.00160 -0.01019 0.00261
Sc10 -0.00162 -0.02137 0.00748
Sb1 -0.00056 0.00168 0.00047
Sb2 -0.00003 -0.00028 -0.00021
Sb3 0.00009 0.00023 -0.00190
Sb4 -0.00014 -0.00047 0.00120

H33 moved by -0.00010 0.00226 0.01483; energy -48076.290369
H1 -0.00032 -0.00056 -0.00067
H2 -0.00165 0.00082 -0.00084
H3 -0.00502 0.00399 -0.00100
H4 -0.00002 -0.00010 0.00019
H5 -0.00009 -0.00020 -0.00044
H6 -0.00137 -0.00195 -0.00173
H7 -0.00009 -0.00189 -0.00267
H8 0.00007 -0.00012 0.00022
H9 0.00020 0.00008 -0.00031
H10 0.00075 -0.00055 0.00000
H11 0.00073 -0.00112 0.00149
H12 0.00046 -0.00015 -0.00105
H13 0.00000 0.00009 -0.00023
H14 -0.00005 -0.00067 -0.00024
H15 0.00166 0.00187 0.00175
H16 -0.00078 0.00053 -0.00022
H17 0.00033 -0.00026 -0.00129
H18 -0.00046 0.00116 -0.00161
H19 0.00060 -0.00086 -0.00005
H20 0.00014 0.00039 0.00013
H21 -0.00014 0.00001 0.00004
H22 0.00013 -0.00451 0.00842
H23 0.00099 0.00062 -0.00153
H24 0.00015 0.00013 -0.00124
H25 -0.00003 -0.00008 0.00004
H26 -0.00018 -0.00020 -0.00056
H27 0.00032 0.00009 0.00018
H28 0.00400 0.00329 -0.00100
H29 0.00015 0.00003 0.00014
H30 -0.00001 0.00039 -0.00050
H31 0.00010 -0.00003 -0.00011
H32 0.00001 0.00040 0.00044
H33 0.00074 0.01631 -0.04517
H34 0.00004 0.00000 -0.00011
H35 -0.00005 -0.00445 0.00132
H36 -0.00014 -0.00023 -0.00009
H37 0.00005 0.00008 -0.00002
H38 -0.00075 0.00038 -0.00091
H39 0.00007 -0.00049 -0.00045
H40 -0.00011 -0.00115 -0.00157
H41 -0.00013 0.00063 0.00065
H42 -0.00012 0.00008 -0.00002
Sc1 -0.00040 0.00132 0.00240
Sc2 -0.00040 0.00102 0.00259
Sc3 -0.00197 0.00000 0.00012
Sc4 -0.00871 -0.00317 0.01668
Sc5 -0.00009 -0.00009 0.00296
Sc6 0.00055 0.00222 0.00260
Sc7 0.00018 -0.00860 -0.00637
Sc8 0.00210 -0.00033 0.00001
Sc9 0.00871 -0.00369 0.01675
Sc10 0.00036 -0.00271 0.01001
Sb1 0.00065 0.00096 -0.00021
Sb2 -0.00084 0.00014 0.00001
Sb3 -0.00075 0.00166 0.00262
Sb4 0.00048 -0.00057 0.00037

H33 moved by 0.00010 -0.00226 -0.01483; energy -48076.290371
H1 -0.00030 0.00033 0.00062
H2 0.00146 -0.00082 0.00079
H3 0.00469 -0.00387 0.00089
H4 0.00005 0.00006 0.00016
H5 -0.00021 0.00027 0.00067
H6 -0.00126 -0.00186 -0.00159
H7 0.00024 0.00190 0.00254
H8 0.00005 -0.00010 0.00027
H9 0.00009 -0.00030 0.00023
H10 0.00073 -0.00050 0.00017
H11 0.00069 -0.00106 0.00145
H12 0.00007 -0.00003 0.00124
H13 0.00002 0.00007 -0.00024
H14 0.00067 0.00072 0.00005
H15 0.00156 0.00176 0.00157
H16 -0.00066 0.00035 -0.00009
H17 -0.00068 0.00010 0.00120
H18 -0.00041 0.00107 -0.00155
H19 -0.00017 0.00095 0.00006
H20 0.00001 -0.00071 -0.00007
H21 -0.00005 -0.00009 -0.00008
H22 -0.00056 0.00471 -0.00874
H23 -0.00135 -0.00063 0.00143
H24 0.00001 -0.00018 0.00122
H25 -0.00009 0.00002 0.00000
H26 0.00022 0.00013 0.00056
H27 0.00028 0.00010 0.00023
H28 -0.00420 -0.00329 0.00108
H29 0.00013 0.00000 0.00012
H30 0.00043 -0.00043 0.00038
H31 0.00005 0.00004 -0.00005
H32 0.00001 0.00042 0.00045
H33 -0.00053 -0.01569 0.04490
H34 0.00006 0.00002 -0.00006
H35 -0.00022 0.00423 -0.00169
H36 -0.00010 -0.00027 -0.00019
H37 0.00002 -0.00005 -0.00004
H38 0.00074 -0.00034 0.00094
H39 0.00007 -0.00048 -0.00045
H40 0.00033 0.00080 0.00143
H41 0.00002 -0.00061 -0.00051
H42 -0.00022 0.00002 -0.00013
Sc1 0.00056 -0.00113 -0.00227
Sc2 -0.00024 -0.00085 -0.00275
Sc3 0.00158 0.00044 -0.00012
Sc4 0.00840 0.00301 -0.01622
Sc5 -0.00064 0.00051 -0.00293
Sc6 -0.00071 -0.00174 -0.00268
Sc7 0.00000 0.00875 0.00663
Sc8 -0.00181 0.00054 0.00005
Sc9 -0.00781 0.00324 -0.01637
Sc10 -0.00077 0.00292 -0.00970
Sb1 -0.00069 -0.00112 0.00012
Sb2 0.00059 -0.00010 0.00014
Sb3 0.00063 -0.00156 -0.00263
Sb4 -0.00078 0.00031 -0.00052

H34 moved by 0.01500 0.00001 -0.00039; energy -48076.290673
H1 -0.00029 -0.00015 -0.00003
H2 -0.00010 0.00002 -0.00001
H3 -0.00015 0.00006 -0.00005
H4 0.00008 -0.00019 0.00024
H5 -0.00014 0.00005 0.00009
H6 -0.00134 -0.00209 -0.00169
H7 0.00008 0.00002 -0.00004
H8 0.00055 -0.00012 0.00029
H9 0.00017 -0.00012 -0.00004
H10 0.00075 -0.00053 0.00008
H11 0.00084 -0.00110 0.00166
H12 0.00026 -0.00007 0.00012
H13 -0.00007 0.00011 -0.00032
H14 0.00032 0.00003 -0.00009
H15 0.00178 0.00181 0.00183
H16 -0.00073 0.00045 -0.00014
H17 -0.00012 -0.00008 -0.00005
H18 -0.00041 0.00129 -0.00161
H19 0.00021 0.00005 0.00001
H20 0.00034 -0.00018 0.00003
H21 -0.00006 -0.00007 -0.00007
H22 -0.00021 0.00010 -0.00011
H23 -0.00017 0.00003 -0.00003
H24 0.00008 -0.00004 0.00000
H25 0.00005 0.00017 -0.00003
H26 0.00000 -0.00005 0.00001
H27 0.00051 0.00036 0.00028
H28 -0.00013 -0.00002 0.00004
H29 0.00035 -0.00021 0.00021
H30 0.00019 -0.00002 -0.00006
H31 0.00006 0.00000 -0.00007
H32 0.00014 0.00021 0.00020
H33 0.00008 0.00013 -0.00008
H34 -0.00174 0.00025 -0.00002
H35 -0.00013 -0.00010 -0.00017
H36 -0.00006 -0.00018 -0.00048
H37 0.00005 0.00002 -0.00005
H38 -0.00005 0.00003 0.00001
H39 0.00015 -0.00061 -0.00034
H40 0.00011 -0.00019 -0.00008
H41 -0.00016 0.00001 0.00009
H42 -0.00014 0.00007 -0.00006
Sc1 0.00007 0.00007 0.00007
Sc2 -0.00043 0.00010 -0.00009
Sc3 -0.00035 0.00039 0.00016
Sc4 0.00011 0.00006 0.00012
Sc5 -0.00035 0.00020 -0.00003
Sc6 -0.00006 0.00021 -0.00009
Sc7 0.00029 0.00004 0.00012
Sc8 0.00035 -0.00007 -0.00006
Sc9 0.00020 -0.00011 0.00006
Sc10 -0.00018 0.00008 0.00024
Sb1 -0.00003 -0.00007 -0.00005
Sb2 -0.00026 -0.00005 0.00027
Sb3 -0.00005 0.00004 -0.00001
Sb4 -0.00023 -0.00005 -0.00028

H34 moved by -0.01500 -0.00001 0.00039; energy -48076.290670
H1 -0.00033 -0.00008 -0.00003
H2 -0.00014 0.00003 -0.00002
H3 -0.00013 0.00004 -0.00007
H4 -0.00005 0.00014 0.00011
H5 -0.00015 0.00002 0.00013
H6 -0.00129 -0.00172 -0.00163
H7 0.00007 0.00003 -0.00006
H8 -0.00044 -0.00010 0.00021
H9 0.00010 -0.00011 -0.00003
H10 0.00073 -0.00052 0.00009
H11 0.00058 -0.00108 0.00127
H12 0.00026 -0.00010 0.00008
H13 0.00010 0.00006 -0.00017
H14 0.00030 0.00003 -0.00010
H15 0.00143 0.00182 0.00149
H16 -0.00071 0.00043 -0.00017
H17 -0.00023 -0.00007 -0.00005
H18 -0.00046 0.00094 -0.00156
H19 0.00022 0.00005 0.00000
H20 -0.00019 -0.00012 0.00004
H21 -0.00013 0.00000 0.00003
H22 -0.00021 0.00003 -0.00010
H23 -0.00013 0.00002 -0.00004
H24 0.00008 -0.00001 -0.00002
H25 -0.00017 -0.00023 0.00007
H26 0.00004 -0.00003 -0.00002
H27 0.00010 -0.00016 0.00012
H28 -0.00012 -0.00001 0.00004
H29 -0.00012 -0.00151 0.01061
H30 0.00024 -0.00003 -0.00007
H31 0.00010 0.00001 -0.00010
H32 -0.00011 0.00061 0.00069
H33 0.00008 0.00010 -0.00006
H34 0.00188 0.00148 -0.01069
H35 -0.00013 -0.00010 -0.00017
H36 -0.00018 -0.00030 0.00019
H37 0.00002 0.00001 -0.00002
H38 0.00003 0.00003 0.00001
H39 0.00000 -0.00037 -0.00056
H40 0.00011 -0.00016 -0.00005
H41 0.00005 0.00001 0.00006
H42 -0.00020 0.00004 -0.00009
Sc1 0.00010 0.00007 0.00005
Sc2 -0.00022 0.00007 -0.00007
Sc3 -0.00004 0.00005 -0.00012
Sc4 0.00016 0.00004 0.00010
Sc5 -0.00038 0.00023 0.00010
Sc6 -0.00010 0.00024 -0.00002
Sc7 -0.00011 0.00009 0.00018
Sc8 -0.00005 0.00026 0.00018
Sc9 0.00013 -0.00010 0.00009
Sc10 -0.00022 0.00004 0.00013
Sb1 -0.00003 -0.00008 -0.00004
Sb2 0.00000 0.00011 -0.00013
Sb3 -0.00006 0.00004 -0.00004
Sb4 -0.00008 -0.00020 0.00012

H34 moved by 0.00353 0.01458 -0.00017; energy -48076.290567
H1 -0.00031 -0.00016 -0.00014
H2 -0.00011 0.00002 0.00000
H3 -0.00014 0.00007 -0.00005
H4 -0.00021 0.00028 0.00006
H5 -0.00016 0.00007 0.00008
H6 -0.00139 -0.00165 -0.00170
H7 0.00008 0.00003 -0.00003
H8 0.00019 -0.00015 0.00027
H9 0.00013 -0.00019 -0.00008
H10 0.00074 -0.00054 0.00010
H11 0.00082 -0.00119 0.00175
H12 0.00026 -0.00008 0.00011
H13 0.00001 0.00018 -0.00027
H14 0.00031 0.00003 -0.00009
H15 0.00155 0.00166 0.00155
H16 -0.00071 0.00044 -0.00016
H17 -0.00016 -0.00008 -0.00002
H18 -0.00030 0.00144 -0.00157
H19 0.00022 0.00005 0.00001
H20 0.00011 -0.00039 -0.00020
H21 -0.00003 -0.00009 0.00003
H22 -0.00022 0.00010 -0.00020
H23 -0.00016 0.00002 -0.00003
H24 0.00008 -0.00003 -0.00002
H25 0.00023 0.00035 -0.00013
H26 0.00002 -0.00002 -0.00004
H27 0.00056 0.00048 0.00026
H28 -0.00012 -0.00001 0.00004
H29 -0.00171 0.01300 -0.08258
H30 0.00022 -0.00007 -0.00012
H31 0.00007 -0.00001 -0.00004
H32 -0.00011 0.00068 0.00075
H33 0.00008 0.00011 -0.00008
H34 0.00157 -0.01488 0.08271
H35 -0.00013 -0.00010 -0.00016
H36 -0.00006 -0.00033 -0.00053
H37 0.00005 0.00003 -0.00007
H38 -0.00002 0.00002 0.00003
H39 -0.00012 -0.00033 -0.00056
H40 0.00011 -0.00017 -0.00006
H41 -0.00007 0.00005 -0.00002
H42 -0.00024 -0.00001 -0.00002
Sc1 0.00008 0.00005 0.00002
Sc2 -0.00036 -0.00007 0.00003
Sc3 0.00015 0.00058 0.00049
Sc4 0.00012 0.00004 0.00007
Sc5 -0.00034 0.00032 0.00003
Sc6 -0.00008 0.00021 -0.00009
Sc7 0.00016 -0.00014 0.00014
Sc8 -0.00018 0.00039 0.00048
Sc9 0.00018 -0.00011 0.00004
Sc10 -0.00021 0.00014 0.00022
Sb1 -0.00004 -0.00008 -0.00003
Sb2 -0.00004 0.00006 -0.00001
Sb3 -0.00004 0.00004 -0.00001
Sb4 -0.00031 -0.00008 -0.00021

H34 moved by -0.00353 -0.01458 0.00017; energy -48076.290542
H1 -0.00031 -0.00008 0.00008
H2 -0.00012 0.00004 -0.00002
H3 -0.00014 0.00003 -0.00007
H4 0.00022 -0.00032 0.00030
H5 -0.00013 0.00000 0.00015
H6 -0.00124 -0.00216 -0.00163
H7 0.00007 0.00002 -0.00007
H8 -0.00007 -0.00007 0.00022
H9 0.00014 -0.00004 0.00000
H10 0.00074 -0.00051 0.00008
H11 0.00060 -0.00098 0.00118
H12 0.00027 -0.00009 0.00008
H13 0.00002 -0.00002 -0.00020
H14 0.00031 0.00003 -0.00011
H15 0.00166 0.00197 0.00177
H16 -0.00072 0.00044 -0.00015
H17 -0.00019 -0.00007 -0.00008
H18 -0.00058 0.00078 -0.00160
H19 0.00022 0.00006 -0.00001
H20 0.00004 0.00007 0.00024
H21 -0.00016 0.00001 -0.00006
H22 -0.00021 0.00003 -0.00002
H23 -0.00014 0.00003 -0.00005
H24 0.00008 -0.00002 0.00000
H25 -0.00034 -0.00039 0.00017
H26 0.00002 -0.00006 0.00003
H27 0.00004 -0.00028 0.00015
H28 -0.00013 -0.00002 0.00003
H29 0.00129 -0.01779 0.09115
H30 0.00021 0.00003 -0.00001
H31 0.00009 0.00002 -0.00013
H32 0.00015 0.00014 0.00014
H33 0.00008 0.00011 -0.00006
H34 -0.00079 0.01970 -0.09115
H35 -0.00013 -0.00011 -0.00018
H36 -0.00018 -0.00015 0.00024
H37 0.00002 0.00001 0.00001
H38 0.00001 0.00005 -0.00001
H39 0.00027 -0.00065 -0.00034
H40 0.00011 -0.00017 -0.00008
H41 -0.00004 -0.00003 0.00017
H42 -0.00010 0.00011 -0.00013
Sc1 0.00008 0.00009 0.00010
Sc2 -0.00029 0.00024 -0.00018
Sc3 -0.00052 -0.00014 -0.00043
Sc4 0.00015 0.00005 0.00014
Sc5 -0.00039 0.00011 0.00004
Sc6 -0.00008 0.00024 -0.00001
Sc7 0.00002 0.00027 0.00016
Sc8 0.00045 -0.00020 -0.00036
Sc9 0.00016 -0.00010 0.00012
Sc10 -0.00019 -0.00002 0.00016
Sb1 -0.00002 -0.00008 -0.00006
Sb2 -0.00022 -0.00001 0.00016
Sb3 -0.00006 0.00005 -0.00003
Sb4 0.00001 -0.00018 0.00006

H34 moved by -0.00010 0.00226 0.01483; energy -48076.287180
H1 -0.00031 -0.00007 -0.00001
H2 -0.00013 0.00003 -0.00002
H3 -0.00015 0.00005 -0.00007
H4 0.00004 -0.00018 -0.00013
H5 -0.00015 0.00006 0.00010
H6 -0.00143 -0.00197 -0.00180
H7 0.00007 0.00003 -0.00004
H8 -0.00001 -0.00011 0.00014
H9 0.00013 -0.00011 -0.00005
H10 0.00075 -0.00053 0.00009
H11 0.00086 -0.00107 0.00175
H12 0.00026 -0.00010 0.00009
H13 -0.00006 0.00007 -0.00011
H14 0.00031 0.00003 -0.00011
H15 0.00173 0.00182 0.00180
H16 -0.00073 0.00044 -0.00016
H17 -0.00018 -0.00009 -0.00003
H18 -0.00049 0.00123 -0.00177
H19 0.00022 0.00005 -0.00001
H20 0.00010 0.00017 0.00099
H21 0.00002 -0.00002 0.00013
H22 -0.00021 0.00010 -0.00015
H23 -0.00015 0.00003 -0.00006
H24 0.00008 -0.00001 -0.00002
H25 -0.00012 -0.00022 -0.00028
H26 0.00003 -0.00001 -0.00003
H27 0.00032 0.00005 0.00000
H28 -0.00012 -0.00002 0.00002
H29 0.00743 -0.07586 0.47642
H30 0.00021 -0.00002 -0.00010
H31 0.00008 -0.00001 -0.00006
H32 -0.00020 0.00077 0.00058
H33 0.00008 0.00011 -0.00010
H34 -0.00714 0.07536 -0.47763
H35 -0.00013 -0.00010 -0.00018
H36 -0.00012 -0.00020 -0.00001
H37 0.00003 0.00002 -0.00005
H38 0.00000 0.00003 0.00001
H39 0.00019 -0.00070 -0.00057
H40 0.00011 -0.00018 -0.00008
H41 -0.00003 -0.00003 0.00016
H42 -0.00027 0.00013 0.00008
Sc1 0.00009 0.00009 0.00008
Sc2 -0.00030 0.00008 -0.00011
Sc3 0.00002 0.00025 -0.00013
Sc4 0.00014 0.00003 0.00013
Sc5 -0.00034 0.00026 0.00017
Sc6 -0.00010 0.00025 0.00000
Sc7 0.00005 0.00012 0.00027
Sc8 -0.00007 0.00016 -0.00002
Sc9 0.00016 -0.00012 0.00011
Sc10 -0.00022 0.00012 0.00030
Sb1 -0.00003 -0.00010 0.00004
Sb2 -0.00016 0.00001 0.00023
Sb3 -0.00006 0.00003 -0.00002
Sb4 -0.00008 -0.00017 0.00015

H34 moved by 0.00010 -0.00226 -0.01483; energy -48076.286977
H1 -0.00031 -0.00016 -0.00006
H2 -0.00011 0.00003 -0.00001
H3 -0.00013 0.00005 -0.00004
H4 -0.00002 0.00014 0.00048
H5 -0.00014 0.00001 0.00012
H6 -0.00120 -0.00184 -0.00152
H7 0.00008 0.00002 -0.00006
H8 0.00013 -0.00011 0.00035
H9 0.00014 -0.00012 -0.00003
H10 0.00073 -0.00052 0.00008
H11 0.00056 -0.00110 0.00119
H12 0.00026 -0.00007 0.00011
H13 0.00009 0.00009 -0.00036
H14 0.00031 0.00003 -0.00008
H15 0.00148 0.00181 0.00152
H16 -0.00071 0.00044 -0.00016
H17 -0.00017 -0.00006 -0.00008
H18 -0.00038 0.00099 -0.00140
H19 0.00022 0.00005 0.00001
H20 0.00005 -0.00049 -0.00093
H21 -0.00021 -0.00006 -0.00016
H22 -0.00021 0.00003 -0.00006
H23 -0.00015 0.00002 -0.00002
H24 0.00008 -0.00003 0.00000
H25 0.00001 0.00016 0.00032
H26 0.00001 -0.00007 0.00001
H27 0.00028 0.00013 0.00041
H28 -0.00013 -0.00001 0.00006
H29 -0.00829 0.08951 -0.51971
H30 0.00021 -0.00003 -0.00003
H31 0.00008 0.00001 -0.00010
H32 0.00023 0.00006 0.00032
H33 0.00008 0.00011 -0.00005
H34 0.00837 -0.08898 0.52101
H35 -0.00013 -0.00011 -0.00016
H36 -0.00012 -0.00029 -0.00028
H37 0.00003 0.00001 -0.00002
H38 -0.00001 0.00004 0.00001
H39 -0.00005 -0.00027 -0.00033
H40 0.00011 -0.00017 -0.00005
H41 -0.00008 0.00005 -0.00001
H42 -0.00008 -0.00002 -0.00023
Sc1 0.00007 0.00005 0.00004
Sc2 -0.00035 0.00009 -0.00003
Sc3 -0.00038 0.00019 0.00018
Sc4 0.00013 0.00006 0.00009
Sc5 -0.00039 0.00017 -0.00009
Sc6 -0.00007 0.00020 -0.00010
Sc7 0.00013 0.00001 0.00004
Sc8 0.00034 0.00004 0.00014
Sc9 0.00018 -0.00009 0.00004
Sc10 -0.00018 0.00000 0.00008
Sb1 -0.00003 -0.00005 -0.00013
Sb2 -0.00010 0.00004 -0.00009
Sb3 -0.00005 0.00005 -0.00002
Sb4 -0.00022 -0.00009 -0.00030

H35 moved by 0.01500 0.00001 -0.00039; energy -48076.289950
H1 -0.00033 -0.00010 -0.00001
H2 -0.00008 -0.00111 0.00038
H3 0.00110 0.00034 -0.00226
H4 0.00000 -0.00002 0.00017
H5 -0.00009 0.00010 0.00028
H6 -0.00132 -0.00191 -0.00166
H7 0.00277 -0.00009 -0.00019
H8 0.00006 -0.00011 0.00025
H9 0.00011 -0.00016 0.00002
H10 0.00074 -0.00039 -0.00004
H11 0.00071 -0.00108 0.00147
H12 0.00049 -0.00096 0.00096
H13 0.00001 0.00008 -0.00024
H14 0.00666 0.00359 -0.00391
H15 0.00161 0.00182 0.00165
H16 -0.00053 0.00037 0.00004
H17 -0.00022 -0.00030 0.00007
H18 -0.00043 0.00111 -0.00159
H19 0.00683 -0.00329 0.00357
H20 0.00012 -0.00017 0.00003
H21 -0.00009 -0.00005 -0.00002
H22 -0.00026 0.00006 -0.00014
H23 -0.00015 0.00122 -0.00047
H24 0.00221 -0.00009 -0.00006
H25 -0.00006 -0.00003 0.00003
H26 0.00008 -0.00003 -0.00028
H27 0.00031 0.00010 0.00021
H28 0.00106 -0.00032 0.00176
H29 0.00014 0.00001 0.00013
H30 0.00016 0.00002 -0.00007
H31 0.00021 -0.00001 -0.00009
H32 0.00002 0.00041 0.00045
H33 -0.00051 -0.00012 0.00004
H34 0.00004 0.00001 -0.00008
H35 -0.09794 -0.00270 0.00170
H36 -0.00013 -0.00025 -0.00015
H37 0.00006 0.00003 -0.00007
H38 -0.00024 0.00025 0.00007
H39 0.00007 -0.00049 -0.00045
H40 0.00019 0.00054 -0.00088
H41 -0.00010 0.00001 0.00007
H42 -0.00017 0.00005 -0.00008
Sc1 0.00026 0.00008 0.00021
Sc2 -0.00150 0.00025 0.00009
Sc3 -0.00020 0.00027 0.00001
Sc4 0.03193 -0.01791 -0.00006
Sc5 -0.00048 0.00003 0.00005
Sc6 0.01131 0.00023 -0.00101
Sc7 0.00183 0.00012 0.00015
Sc8 0.00020 0.00001 0.00012
Sc9 0.03340 0.02104 0.00037
Sc10 0.00072 0.00017 0.00027
Sb1 0.00185 -0.00102 -0.00070
Sb2 -0.00017 -0.00010 0.00002
Sb3 -0.00202 0.00052 -0.00018
Sb4 -0.00025 -0.00009 -0.00003

H35 moved by -0.01500 -0.00001 0.00039; energy -48076.289954
H1 -0.00029 -0.00013 -0.00006
H2 -0.00014 0.00118 -0.00042
H3 -0.00139 -0.00025 0.00213
H4 0.00002 -0.00003 0.00018
H5 -0.00020 -0.00003 -0.00006
H6 -0.00131 -0.00190 -0.00166
H7 -0.00262 0.00009 0.00009
H8 0.00006 -0.00011 0.00025
H9 0.00016 -0.00007 -0.00009
H10 0.00075 -0.00067 0.00021
H11 0.00071 -0.00109 0.00147
H12 0.00002 0.00076 -0.00075
H13 0.00002 0.00008 -0.00024
H14 -0.00605 -0.00354 0.00377
H15 0.00161 0.00182 0.00167
H16 -0.00092 0.00052 -0.00036
H17 -0.00013 0.00014 -0.00017
H18 -0.00044 0.00112 -0.00157
H19 -0.00640 0.00340 -0.00351
H20 0.00003 -0.00015 0.00003
H21 -0.00010 -0.00003 -0.00001
H22 -0.00016 0.00007 -0.00006
H23 -0.00017 -0.00114 0.00040
H24 -0.00205 0.00004 0.00001
H25 -0.00006 -0.00003 0.00002
H26 -0.00005 -0.00004 0.00026
H27 0.00029 0.00009 0.00020
H28 -0.00130 0.00029 -0.00169
H29 0.00014 0.00002 0.00013
H30 0.00026 -0.00006 -0.00005
H31 -0.00006 0.00001 -0.00007
H32 0.00001 0.00041 0.00045
H33 0.00067 0.00018 -0.00008
H34 0.00005 0.00001 -0.00009
H35 0.09774 -0.00109 -0.00187
H36 -0.00011 -0.00024 -0.00014
H37 0.00000 0.00000 0.00000
H38 0.00022 -0.00015 -0.00003
H39 0.00007 -0.00049 -0.00045
H40 0.00005 -0.00091 0.00077
H41 -0.00001 0.00001 0.00008
H42 -0.00017 0.00005 -0.00008
Sc1 -0.00010 0.00003 -0.00011
Sc2 0.00084 -0.00007 -0.00021
Sc3 -0.00018 0.00016 0.00003
Sc4 -0.03370 0.01973 0.00019
Sc5 -0.00024 0.00037 0.00000
Sc6 -0.01147 0.00055 0.00070
Sc7 -0.00165 0.00002 0.00015
Sc8 0.00009 0.00018 -0.00001
Sc9 -0.03109 -0.01949 -0.00028
Sc10 -0.00113 -0.00004 0.00008
Sb1 -0.00194 0.00090 0.00063
Sb2 -0.00009 0.00014 0.00013
Sb3 0.00196 -0.00049 0.00012
Sb4 -0.00005 -0.00017 -0.00013

H35 moved by 0.00353 0.01458 -0.00017; energy -48076.289967
H1 -0.00034 0.00016 -0.00034
H2 -0.00055 0.00148 0.00013
H3 -0.00190 -0.00149 0.00040
H4 0.00000 0.00001 0.00016
H5 -0.00005 -0.00002 0.00052
H6 -0.00134 -0.00192 -0.00173
H7 0.00082 -0.00065 -0.00018
H8 0.00006 -0.00011 0.00025
H9 0.00004 -0.00019 0.00016
H10 0.00139 -0.00081 -0.00044
H11 0.00071 -0.00111 0.00146
H12 -0.00109 0.00005 0.00169
H13 0.00001 0.00008 -0.00024
H14 0.00487 0.00214 -0.00290
H15 0.00164 0.00186 0.00171
H16 -0.00120 0.00069 -0.00066
H17 -0.00025 0.00011 0.00015
H18 -0.00043 0.00114 -0.00158
H19 -0.00149 0.00033 -0.00107
H20 0.00005 -0.00026 -0.00010
H21 -0.00007 -0.00006 -0.00004
H22 -0.00022 0.00081 -0.00075
H23 0.00038 0.00287 0.00073
H24 0.00032 0.00016 -0.00259
H25 -0.00005 0.00000 0.00001
H26 0.00000 -0.00015 0.00027
H27 0.00028 0.00009 0.00012
H28 0.00224 -0.00147 0.00147
H29 0.00014 0.00002 0.00012
H30 0.00031 -0.00004 0.00029
H31 0.00011 -0.00006 -0.00017
H32 0.00002 0.00042 0.00044
H33 0.00016 0.00768 -0.00551
H34 0.00005 0.00001 -0.00008
H35 -0.02411 -0.09214 0.02439
H36 -0.00009 -0.00019 -0.00004
H37 0.00002 0.00016 0.00000
H38 0.00013 0.00123 0.00172
H39 0.00007 -0.00050 -0.00043
H40 0.00173 0.00055 0.00113
H41 -0.00004 -0.00013 -0.00009
H42 -0.00019 0.00004 -0.00010
Sc1 0.00014 -0.00060 -0.00054
Sc2 -0.00063 0.00059 0.00016
Sc3 0.00004 0.00029 0.00019
Sc4 -0.00850 0.01624 -0.00090
Sc5 0.00010 -0.00150 -0.00026
Sc6 0.00215 0.03231 -0.01963
Sc7 0.00048 0.00103 -0.00029
Sc8 -0.00005 0.00023 0.00024
Sc9 0.02528 0.02758 -0.00177
Sc10 -0.00056 -0.00340 0.00060
Sb1 -0.00100 0.00227 0.00192
Sb2 -0.00021 0.00009 0.00023
Sb3 0.00079 0.00390 0.00186
Sb4 -0.00012 0.00014 -0.00017

H35 moved by -0.00353 -0.01458 0.00017; energy -48076.289965
H1 -0.00028 -0.00039 0.00027
H2 0.00032 -0.00143 -0.00015
H3 0.00152 0.00156 -0.00046
H4 0.00002 -0.00005 0.00019
H5 -0.00023 0.00009 -0.00028
H6 -0.00129 -0.00189 -0.00159
H7 -0.00064 0.00070 0.00008
H8 0.00006 -0.00011 0.00024
H9 0.00023 -0.00004 -0.00024
H10 0.00007 -0.00024 0.00062
H11 0.00071 -0.00107 0.00148
H12 0.00165 -0.00022 -0.00151
H13 0.00002 0.00008 -0.00023
H14 -0.00415 -0.00200 0.00269
H15 0.00158 0.00177 0.00161
H16 -0.00021 0.00018 0.00037
H17 -0.00010 -0.00025 -0.00026
H18 -0.00044 0.00108 -0.00159
H19 0.00174 -0.00013 0.00099
H20 0.00009 -0.00006 0.00015
H21 -0.00012 -0.00001 0.00001
H22 -0.00020 -0.00068 0.00054
H23 -0.00068 -0.00284 -0.00083
H24 -0.00013 -0.00021 0.00255
H25 -0.00007 -0.00006 0.00004
H26 0.00004 0.00006 -0.00026
H27 0.00032 0.00010 0.00029
H28 -0.00242 0.00144 -0.00137
H29 0.00014 0.00002 0.00014
H30 0.00012 -0.00001 -0.00042
H31 0.00005 0.00006 0.00001
H32 0.00001 0.00040 0.00046
H33 0.00000 -0.00743 0.00531
H34 0.00005 0.00000 -0.00009
H35 0.02211 0.09349 -0.02589
H36 -0.00015 -0.00030 -0.00024
H37 0.00005 -0.00012 -0.00007
H38 -0.00015 -0.00116 -0.00172
H39 0.00007 -0.00048 -0.00047
H40 -0.00154 -0.00090 -0.00127
H41 -0.00007 0.00014 0.00024
H42 -0.00015 0.00007 -0.00006
Sc1 -0.00001 0.00068 0.00063
Sc2 -0.00002 -0.00042 -0.00034
Sc3 -0.00042 0.00015 -0.00013
Sc4 0.00849 -0.01613 0.00113
Sc5 -0.00083 0.00193 0.00036
Sc6 -0.00222 -0.03462 0.02097
Sc7 -0.00030 -0.00091 0.00052
Sc8 0.00034 -0.00003 -0.00011
Sc9 -0.02297 -0.02664 0.00185
Sc10 0.00017 0.00354 -0.00022
Sb1 0.00101 -0.00243 -0.00202
Sb2 -0.00005 -0.00004 -0.00008
Sb3 -0.00094 -0.00385 -0.00193
Sb4 -0.00018 -0.00039 0.00002

H35 moved by -0.00010 0.00226 0.01483; energy -48076.290493
H1 -0.00030 -0.00010 -0.00051
H2 -0.00005 -0.00001 -0.00054
H3 -0.00401 -0.00169 0.00221
H4 0.00001 -0.00004 0.00019
H5 -0.00005 -0.00012 0.00058
H6 -0.00133 -0.00191 -0.00167
H7 0.00008 0.00012 -0.00056
H8 0.00006 -0.00011 0.00025
H9 0.00013 -0.00026 -0.00015
H10 0.00072 -0.00009 -0.00003
H11 0.00072 -0.00108 0.00148
H12 0.00008 0.00065 -0.00100
H13 0.00001 0.00008 -0.00023
H14 -0.00463 -0.00287 0.00089
H15 0.00162 0.00182 0.00168
H16 -0.00060 0.00052 -0.00026
H17 -0.00009 -0.00011 -0.00061
H18 -0.00044 0.00111 -0.00159
H19 0.00505 -0.00241 0.00064
H20 0.00007 -0.00020 -0.00005
H21 -0.00012 -0.00003 -0.00002
H22 -0.00020 -0.00013 -0.00004
H23 -0.00020 0.00019 -0.00078
H24 -0.00007 0.00002 -0.00166
H25 -0.00006 -0.00005 0.00005
H26 -0.00007 -0.00022 0.00048
H27 0.00033 0.00010 0.00024
H28 0.00354 -0.00153 0.00181
H29 0.00014 0.00001 0.00014
H30 0.00021 -0.00004 -0.00017
H31 0.00009 0.00010 -0.00004
H32 0.00002 0.00041 0.00045
H33 -0.00013 -0.00466 0.00151
H34 0.00004 0.00001 -0.00009
H35 0.00147 0.01072 -0.02736
H36 -0.00016 -0.00026 -0.00016
H37 -0.00001 -0.00003 0.00005
H38 -0.00007 0.00151 0.00143
H39 0.00007 -0.00049 -0.00046
H40 0.00016 0.00038 -0.00138
H41 -0.00005 -0.00022 0.00032
H42 -0.00014 0.00007 -0.00008
Sc1 0.00060 0.00097 0.00163
Sc2 -0.00039 -0.00014 0.00063
Sc3 -0.00041 0.00030 0.00029
Sc4 -0.00233 0.00178 0.00693
Sc5 0.00000 0.00029 0.00117
Sc6 -0.00086 -0.00866 0.00874
Sc7 0.00005 0.00025 -0.00306
Sc8 0.00042 0.00029 0.00036
Sc9 0.00253 0.00098 0.00674
Sc10 -0.00052 0.00141 0.00118
Sb1 0.00004 -0.00015 -0.00099
Sb2 -0.00025 0.00005 0.00015
Sb3 -0.00065 0.00358 0.00106
Sb4 -0.00004 -0.00013 0.00013

H35 moved by 0.00010 -0.00226 -0.01483; energy -48076.290496
H1 -0.00032 -0.00014 0.00045
H2 -0.00019 0.00006 0.00053
H3 0.00382 0.00182 -0.00237
H4 0.00001 0.00000 0.00016
H5 -0.00024 0.00019 -0.00037
H6 -0.00130 -0.00190 -0.00164
H7 0.00007 -0.00007 0.00046
H8 0.00006 -0.00011 0.00025
H9 0.00014 0.00004 0.00008
H10 0.00076 -0.00095 0.00019
H11 0.00071 -0.00109 0.00146
H12 0.00046 -0.00082 0.00119
H13 0.00001 0.00008 -0.00025
H14 0.00523 0.00291 -0.00111
H15 0.00160 0.00181 0.00164
H16 -0.00083 0.00036 -0.00006
H17 -0.00026 -0.00004 0.00052
H18 -0.00043 0.00112 -0.00157
H19 -0.00461 0.00250 -0.00066
H20 0.00008 -0.00011 0.00010
H21 -0.00007 -0.00005 -0.00001
H22 -0.00022 0.00026 -0.00017
H23 -0.00010 -0.00013 0.00071
H24 0.00024 -0.00007 0.00165
H25 -0.00005 -0.00001 0.00000
H26 0.00010 0.00014 -0.00050
H27 0.00027 0.00009 0.00017
H28 -0.00386 0.00153 -0.00176
H29 0.00014 0.00002 0.00012
H30 0.00022 0.00000 0.00004
H31 0.00006 -0.00009 -0.00012
H32 0.00001 0.00042 0.00045
H33 0.00029 0.00493 -0.00163
H34 0.00005 0.00000 -0.00008
H35 -0.00173 -0.01053 0.02743
H36 -0.00008 -0.00024 -0.00013
H37 0.00008 0.00007 -0.00012
H38 0.00006 -0.00148 -0.00144
H39 0.00008 -0.00049 -0.00044
H40 0.00005 -0.00072 0.00125
H41 -0.00006 0.00025 -0.00017
H42 -0.00020 0.00003 -0.00008
Sc1 -0.00044 -0.00085 -0.00152
Sc2 -0.00026 0.00032 -0.00080
Sc3 0.00003 0.00013 -0.00025
Sc4 0.00283 -0.00188 -0.00680
Sc5 -0.00072 0.00012 -0.00112
Sc6 0.00069 0.00909 -0.00903
Sc7 0.00013 -0.00013 0.00345
Sc8 -0.00013 -0.00010 -0.00024
Sc9 -0.00245 -0.00141 -0.00664
Sc10 0.00012 -0.00130 -0.00082
Sb1 -0.00010 -0.00001 0.00090
Sb2 -0.00001 0.00000 0.00000
Sb3 0.00054 -0.00344 -0.00107
Sb4 -0.00025 -0.00013 -0.00029

H36 moved by 0.01500 0.00001 -0.00039; energy -48076.290307
H1 -0.00032 -0.00011 -0.00002
H2 -0.00019 0.00002 0.00000
H3 -0.00013 0.00005 -0.00005
H4 0.00005 -0.00004 0.00012
H5 -0.00015 0.00003 0.00012
H6 -0.00132 -0.00210 -0.00184
H7 0.00008 0.00002 -0.00004
H8 0.00021 -0.00016 0.00040
H9 0.00014 -0.00011 -0.00002
H10 0.00073 -0.00048 0.00005
H11 0.00078 -0.00120 0.00146
H12 0.00026 -0.00011 0.00010
H13 0.00007 -0.00012 -0.00015
H14 0.00033 0.00005 -0.00013
H15 0.00200 0.00203 0.00184
H16 -0.00073 0.00045 -0.00015
H17 -0.00019 -0.00007 -0.00006
H18 -0.00048 0.00118 -0.00159
H19 0.00020 0.00005 -0.00002
H20 0.00005 -0.00015 0.00004
H21 -0.00011 -0.00003 0.00002
H22 -0.00021 0.00007 -0.00010
H23 -0.00011 0.00003 -0.00005
H24 0.00009 -0.00001 0.00001
H25 -0.00013 -0.00003 -0.00026
H26 0.00002 -0.00004 0.00000
H27 0.05340 0.10031 0.11196
H28 -0.00012 0.00000 0.00006
H29 0.00026 0.00012 -0.00003
H30 0.00021 -0.00002 -0.00006
H31 0.00004 0.00010 -0.00018
H32 0.00006 0.00045 0.00061
H33 0.00007 0.00008 -0.00009
H34 0.00011 0.00006 -0.00009
H35 -0.00014 -0.00008 -0.00021
H36 -0.05439 -0.10128 -0.11224
H37 0.00010 0.00016 -0.00026
H38 0.00000 0.00004 0.00001
H39 0.00020 -0.00027 -0.00062
H40 0.00011 -0.00016 -0.00008
H41 -0.00004 0.00000 0.00009
H42 -0.00022 0.00011 0.00032
Sc1 0.00015 0.00011 0.00019
Sc2 -0.00033 0.00008 -0.00009
Sc3 -0.00017 0.00021 -0.00016
Sc4 0.00031 0.00004 0.00017
Sc5 -0.00035 0.00027 -0.00007
Sc6 -0.00018 0.00023 -0.00008
Sc7 0.00009 0.00008 0.00014
Sc8 0.00015 0.00009 0.00010
Sc9 -0.00003 -0.00010 0.00011
Sc10 -0.00020 0.00003 0.00022
Sb1 0.00015 0.00024 0.00079
Sb2 -0.00012 0.00003 0.00008
Sb3 0.00011 -0.00005 -0.00030
Sb4 -0.00014 -0.00011 -0.00008

H36 moved by -0.01500 -0.00001 0.00039; energy -48076.290348
H1 -0.00030 -0.00012 -0.00005
H2 -0.00005 0.00003 -0.00002
H3 -0.00015 0.00005 -0.00006
H4 -0.00003 -0.00001 0.00024
H5 -0.00014 0.00004 0.00010
H6 -0.00130 -0.00171 -0.00149
H7 0.00007 0.00003 -0.00006
H8 -0.00009 -0.00006 0.00010
H9 0.00013 -0.00012 -0.00005
H10 0.00075 -0.00058 0.00013
H11 0.00065 -0.00097 0.00148
H12 0.00026 -0.00006 0.00010
H13 -0.00004 0.00028 -0.00033
H14 0.00029 0.00001 -0.00007
H15 0.00121 0.00161 0.00148
H16 -0.00070 0.00043 -0.00017
H17 -0.00016 -0.00008 -0.00004
H18 -0.00039 0.00105 -0.00158
H19 0.00023 0.00005 0.00002
H20 0.00010 -0.00016 0.00001
H21 -0.00008 -0.00005 -0.00006
H22 -0.00021 0.00006 -0.00011
H23 -0.00019 0.00003 -0.00002
H24 0.00007 -0.00004 -0.00003
H25 0.00003 -0.00002 0.00030
H26 0.00002 -0.00004 -0.00001
H27 -0.04538 -0.09791 -0.10927
H28 -0.00012 -0.00002 0.00002
H29 0.00002 -0.00009 0.00030
H30 0.00022 -0.00002 -0.00006
H31 0.00011 -0.00010 0.00002
H32 -0.00002 0.00038 0.00029
H33 0.00009 0.00014 -0.00005
H34 -0.00002 -0.00005 -0.00007
H35 -0.00012 -0.00013 -0.00013
H36 0.04672 0.09857 0.10963
H37 -0.00003 -0.00012 0.00019
H38 -0.00001 0.00003 0.00001
H39 -0.00007 -0.00071 -0.00028
H40 0.00011 -0.00018 -0.00005
H41 -0.00007 0.00002 0.00006
H42 -0.00012 -0.00001 -0.00047
Sc1 0.00001 0.00003 -0.00007
Sc2 -0.00033 0.00009 -0.00006
Sc3 -0.00021 0.00022 0.00018
Sc4 -0.00004 0.00005 0.00004
Sc5 -0.00038 0.00016 0.00013
Sc6 0.00001 0.00022 -0.00002
Sc7 0.00008 0.00005 0.00016
Sc8 0.00014 0.00010 0.00002
Sc9 0.00037 -0.00011 0.00004
Sc10 -0.00020 0.00009 0.00015
Sb1 -0.00021 -0.00038 -0.00086
Sb2 -0.00014 0.00002 0.00007
Sb3 -0.00021 0.00013 0.00026
Sb4 -0.00015 -0.00015 -0.00008

H36 moved by 0.00353 0.01458 -0.00017; energy -48076.288826
H1 -0.00032 -0.00011 0.00002
H2 -0.00019 0.00001 0.00011
H3 -0.00013 0.00006 -0.00002
H4 0.00006 -0.00004 0.00010
H5 -0.00015 0.00002 0.00014
H6 -0.00155 -0.00187 -0.00163
H7 0.00008 0.00004 -0.00002
H8 0.00013 -0.00029 0.00032
H9 0.00014 -0.00009 0.00004
H10 0.00085 -0.00056 0.00018
H11 0.00071 -0.00117 0.00151
H12 0.00026 -0.00013 0.00012
H13 -0.00018 0.00038 -0.00036
H14 0.00034 0.00006 -0.00019
H15 0.00186 0.00183 0.00163
H16 -0.00075 0.00040 -0.00019
H17 -0.00019 -0.00009 -0.00002
H18 -0.00040 0.00119 -0.00164
H19 0.00018 0.00008 -0.00007
H20 0.00006 -0.00013 0.00009
H21 -0.00012 -0.00006 0.00002
H22 -0.00020 0.00007 -0.00006
H23 -0.00010 0.00002 0.00003
H24 0.00008 -0.00001 0.00004
H25 -0.00006 -0.00014 -0.00003
H26 0.00002 -0.00005 0.00002
H27 0.11092 0.22790 0.24638
H28 -0.00012 0.00000 0.00008
H29 0.00023 0.00025 -0.00009
H30 0.00021 -0.00001 -0.00002
H31 0.00005 0.00042 -0.00042
H32 -0.00005 0.00068 0.00076
H33 0.00008 0.00009 -0.00006
H34 0.00012 -0.00008 -0.00003
H35 -0.00013 -0.00005 -0.00020
H36 -0.11183 -0.22982 -0.24718
H37 0.00032 0.00035 -0.00068
H38 0.00000 0.00002 0.00004
H39 0.00036 -0.00041 -0.00076
H40 0.00011 -0.00018 -0.00006
H41 -0.00004 -0.00001 0.00016
H42 -0.00009 0.00010 0.00059
Sc1 0.00016 0.00025 0.00035
Sc2 -0.00032 0.00010 -0.00018
Sc3 -0.00017 0.00016 -0.00032
Sc4 0.00027 -0.00013 0.00009
Sc5 -0.00037 0.00025 -0.00016
Sc6 -0.00016 0.00037 0.00006
Sc7 0.00008 0.00011 0.00006
Sc8 0.00013 0.00005 -0.00009
Sc9 0.00002 -0.00027 0.00006
Sc10 -0.00018 0.00004 0.00009
Sb1 0.00023 0.00033 0.00118
Sb2 -0.00012 0.00004 0.00010
Sb3 0.00003 0.00008 0.00006
Sb4 -0.00014 -0.00009 -0.00004

H36 moved by -0.00353 -0.01458 0.00017; energy -48076.288812
H1 -0.00030 -0.00012 -0.00008
H2 -0.00004 0.00004 -0.00013
H3 -0.00015 0.00004 -0.00010
H4 -0.00004 0.00000 0.00026
H5 -0.00014 0.00005 0.00008
H6 -0.00108 -0.00194 -0.00169
H7 0.00007 0.00001 -0.00008
H8 -0.00001 0.00006 0.00018
H9 0.00013 -0.00014 -0.00011
H10 0.00063 -0.00049 -0.00001
H11 0.00071 -0.00101 0.00143
H12 0.00026 -0.00004 0.00008
H13 0.00022 -0.00022 -0.00012
H14 0.00028 0.00000 -0.00001
H15 0.00136 0.00180 0.00169
H16 -0.00068 0.00048 -0.00012
H17 -0.00016 -0.00006 -0.00008
H18 -0.00047 0.00104 -0.00153
H19 0.00026 0.00002 0.00008
H20 0.00009 -0.00018 -0.00003
H21 -0.00007 -0.00002 -0.00005
H22 -0.00022 0.00006 -0.00015
H23 -0.00020 0.00004 -0.00010
H24 0.00008 -0.00004 -0.00005
H25 -0.00006 0.00009 0.00007
H26 0.00001 -0.00002 -0.00003
H27 -0.11563 -0.23120 -0.26596
H28 -0.00012 -0.00002 0.00000
H29 0.00004 -0.00023 0.00035
H30 0.00022 -0.00004 -0.00011
H31 0.00011 -0.00042 0.00024
H32 0.00008 0.00016 0.00015
H33 0.00008 0.00013 -0.00009
H34 -0.00003 0.00010 -0.00013
H35 -0.00013 -0.00016 -0.00014
H36 0.11687 0.23277 0.26686
H37 -0.00025 -0.00030 0.00059
H38 -0.00001 0.00005 -0.00002
H39 -0.00021 -0.00057 -0.00015
H40 0.00011 -0.00017 -0.00007
H41 -0.00007 0.00003 -0.00001
H42 -0.00025 0.00000 -0.00074
Sc1 0.00001 -0.00011 -0.00022
Sc2 -0.00033 0.00007 0.00003
Sc3 -0.00021 0.00027 0.00035
Sc4 0.00001 0.00022 0.00012
Sc5 -0.00035 0.00018 0.00022
Sc6 -0.00001 0.00008 -0.00016
Sc7 0.00010 0.00002 0.00024
Sc8 0.00015 0.00014 0.00020
Sc9 0.00031 0.00005 0.00009
Sc10 -0.00022 0.00008 0.00028
Sb1 -0.00028 -0.00046 -0.00124
Sb2 -0.00014 0.00000 0.00006
Sb3 -0.00013 0.00001 -0.00010
Sb4 -0.00016 -0.00017 -0.00012

H36 moved by -0.00010 0.00226 0.01483; energy -48076.288181
H1 -0.00031 -0.00012 0.00003
H2 -0.00020 0.00000 0.00013
H3 -0.00013 0.00008 0.00003
H4 0.00005 -0.00011 0.00008
H5 -0.00015 0.00000 0.00014
H6 -0.00158 -0.00184 -0.00149
H7 0.00008 0.00008 0.00004
H8 0.00026 -0.00028 0.00048
H9 0.00014 -0.00012 0.00003
H10 0.00078 -0.00052 0.00015
H11 0.00077 -0.00118 0.00138
H12 0.00026 -0.00013 0.00014
H13 -0.00004 0.00010 -0.00016
H14 0.00033 0.00007 -0.00019
H15 0.00182 0.00174 0.00154
H16 -0.00074 0.00038 -0.00018
H17 -0.00020 -0.00010 0.00004
H18 -0.00047 0.00121 -0.00152
H19 0.00020 0.00008 -0.00007
H20 0.00019 -0.00008 0.00006
H21 -0.00012 0.00001 -0.00002
H22 -0.00021 0.00007 -0.00004
H23 -0.00010 0.00000 0.00007
H24 0.00008 0.00000 0.00009
H25 -0.00033 -0.00015 0.00078
H26 0.00003 -0.00007 0.00004
H27 0.12571 0.25575 0.29145
H28 -0.00012 0.00002 0.00011
H29 0.00018 0.00002 0.00043
H30 0.00021 0.00000 0.00000
H31 0.00001 -0.00039 0.00062
H32 0.00010 0.00076 0.00070
H33 0.00009 0.00005 -0.00001
H34 -0.00027 -0.00032 0.00011
H35 -0.00013 0.00001 -0.00020
H36 -0.12590 -0.25652 -0.29666
H37 0.00000 0.00017 -0.00029
H38 0.00000 0.00001 0.00006
H39 -0.00004 -0.00077 -0.00064
H40 0.00012 -0.00017 -0.00005
H41 -0.00009 0.00002 0.00014
H42 0.00019 0.00045 0.00077
Sc1 0.00018 0.00031 0.00012
Sc2 -0.00032 0.00006 -0.00028
Sc3 -0.00018 0.00019 0.00015
Sc4 0.00034 -0.00012 0.00008
Sc5 -0.00038 0.00028 -0.00025
Sc6 -0.00021 0.00043 0.00004
Sc7 0.00007 0.00006 0.00000
Sc8 0.00012 0.00007 -0.00023
Sc9 -0.00007 -0.00030 0.00004
Sc10 -0.00018 0.00005 0.00005
Sb1 0.00040 0.00070 0.00180
Sb2 -0.00010 0.00004 0.00012
Sb3 0.00004 0.00012 0.00015
Sb4 -0.00017 -0.00011 -0.00002

H36 moved by 0.00010 -0.00226 -0.01483; energy -48076.288107
H1 -0.00031 -0.00011 -0.00010
H2 -0.00003 0.00006 -0.00015
H3 -0.00016 0.00002 -0.00015
H4 -0.00003 0.00006 0.00028
H5 -0.00014 0.00007 0.00008
H6 -0.00105 -0.00197 -0.00182
H7 0.00007 -0.00003 -0.00014
H8 -0.00014 0.00006 0.00002
H9 0.00013 -0.00011 -0.00010
H10 0.00070 -0.00053 0.00002
H11 0.00066 -0.00099 0.00156
H12 0.00027 -0.00004 0.00005
H13 0.00007 0.00006 -0.00032
H14 0.00029 -0.00001 0.00000
H15 0.00140 0.00189 0.00177
H16 -0.00069 0.00050 -0.00013
H17 -0.00015 -0.00005 -0.00014
H18 -0.00040 0.00102 -0.00165
H19 0.00023 0.00003 0.00008
H20 -0.00004 -0.00024 0.00000
H21 -0.00007 -0.00008 -0.00002
H22 -0.00022 0.00007 -0.00017
H23 -0.00020 0.00005 -0.00014
H24 0.00008 -0.00004 -0.00011
H25 0.00019 0.00008 -0.00070
H26 0.00001 -0.00001 -0.00005
H27 -0.13830 -0.27945 -0.30382
H28 -0.00012 -0.00004 -0.00004
H29 0.00010 0.00001 -0.00016
H30 0.00022 -0.00005 -0.00013
H31 0.00015 0.00040 -0.00080
H32 -0.00007 0.00008 0.00020
H33 0.00007 0.00017 -0.00013
H34 0.00036 0.00033 -0.00027
H35 -0.00013 -0.00022 -0.00014
H36 0.13883 0.27990 0.30902
H37 0.00007 -0.00014 0.00023
H38 -0.00002 0.00005 -0.00004
H39 0.00018 -0.00021 -0.00026
H40 0.00010 -0.00017 -0.00008
H41 -0.00002 0.00000 0.00001
H42 -0.00051 -0.00032 -0.00089
Sc1 -0.00001 -0.00017 -0.00001
Sc2 -0.00034 0.00011 0.00012
Sc3 -0.00020 0.00025 -0.00009
Sc4 -0.00006 0.00022 0.00014
Sc5 -0.00035 0.00015 0.00031
Sc6 0.00004 0.00002 -0.00015
Sc7 0.00011 0.00007 0.00030
Sc8 0.00016 0.00012 0.00034
Sc9 0.00040 0.00009 0.00011
Sc10 -0.00022 0.00007 0.00032
Sb1 -0.00046 -0.00084 -0.00186
Sb2 -0.00016 0.00001 0.00004
Sb3 -0.00014 -0.00004 -0.00020
Sb4 -0.00012 -0.00014 -0.00014

H37 moved by 0.01500 0.00001 -0.00039; energy -48076.290647
H1 -0.00031 -0.00011 -0.00003
H2 -0.00013 0.00004 -0.00001
H3 -0.00014 0.00006 -0.00005
H4 0.00000 -0.00002 0.00018
H5 -0.00015 0.00003 0.00011
H6 -0.00131 -0.00186 -0.00167
H7 0.00006 0.00004 -0.00001
H8 0.00005 -0.00011 0.00024
H9 0.00014 -0.00011 -0.00003
H10 0.00046 -0.00040 -0.00004
H11 0.00076 -0.00115 0.00147
H12 0.00028 -0.00007 0.00016
H13 0.00003 0.00008 -0.00023
H14 0.00053 0.00013 -0.00069
H15 0.00159 0.00179 0.00166
H16 -0.00062 0.00016 -0.00011
H17 -0.00020 -0.00007 -0.00003
H18 -0.00018 0.00096 -0.00181
H19 0.00060 -0.00009 0.00052
H20 0.00008 -0.00016 0.00003
H21 -0.00009 -0.00004 -0.00002
H22 -0.00021 0.00007 -0.00010
H23 -0.00015 0.00001 -0.00003
H24 0.00008 0.00000 -0.00001
H25 -0.00006 -0.00003 0.00003
H26 0.00002 -0.00004 0.00000
H27 0.00021 0.00011 -0.00003
H28 -0.00013 -0.00001 0.00003
H29 0.00012 0.00000 0.00014
H30 0.00021 -0.00002 -0.00005
H31 0.00316 -0.03205 0.00922
H32 0.00002 0.00041 0.00049
H33 0.00009 0.00010 -0.00006
H34 0.00006 0.00002 -0.00009
H35 -0.00010 -0.00013 -0.00021
H36 -0.00005 0.00004 -0.00021
H37 -0.00507 0.03232 -0.00809
H38 0.00000 0.00003 0.00001
H39 0.00012 -0.00051 -0.00035
H40 0.00010 -0.00018 -0.00008
H41 -0.00006 0.00001 0.00007
H42 -0.00017 0.00006 -0.00009
Sc1 0.00055 -0.00012 -0.00058
Sc2 -0.00032 0.00009 -0.00009
Sc3 -0.00019 0.00022 0.00003
Sc4 0.00035 0.00000 0.00000
Sc5 -0.00037 0.00020 -0.00001
Sc6 0.00015 0.00026 -0.00005
Sc7 0.00008 0.00006 0.00015
Sc8 0.00014 0.00010 0.00004
Sc9 -0.00001 -0.00012 0.00015
Sc10 -0.00020 0.00006 0.00019
Sb1 0.00031 0.00026 0.00030
Sb2 -0.00014 0.00002 0.00009
Sb3 0.00015 -0.00022 -0.00051
Sb4 -0.00014 -0.00013 -0.00007

H37 moved by -0.01500 -0.00001 0.00039; energy -48076.290635
H1 -0.00031 -0.00012 -0.00004
H2 -0.00010 0.00001 -0.00002
H3 -0.00015 0.00005 -0.00007
H4 0.00002 -0.00003 0.00017
H5 -0.00014 0.00004 0.00011
H6 -0.00132 -0.00195 -0.00165
H7 0.00009 0.00001 -0.00009
H8 0.00007 -0.00011 0.00025
H9 0.00014 -0.00012 -0.00004
H10 0.00101 -0.00066 0.00022
H11 0.00067 -0.00102 0.00147
H12 0.00025 -0.00010 0.00003
H13 0.00000 0.00008 -0.00024
H14 0.00010 -0.00007 0.00048
H15 0.00163 0.00184 0.00166
H16 -0.00080 0.00072 -0.00021
H17 -0.00015 -0.00008 -0.00008
H18 -0.00070 0.00127 -0.00135
H19 -0.00019 0.00020 -0.00053
H20 0.00007 -0.00016 0.00002
H21 -0.00010 -0.00004 -0.00002
H22 -0.00021 0.00007 -0.00011
H23 -0.00015 0.00004 -0.00004
H24 0.00008 -0.00004 -0.00001
H25 -0.00006 -0.00003 0.00001
H26 0.00002 -0.00004 -0.00001
H27 0.00039 0.00008 0.00044
H28 -0.00012 -0.00001 0.00005
H29 0.00016 0.00003 0.00013
H30 0.00021 -0.00002 -0.00007
H31 -0.00535 0.04169 -0.01186
H32 0.00001 0.00041 0.00041
H33 0.00007 0.00013 -0.00009
H34 0.00003 0.00000 -0.00008
H35 -0.00016 -0.00008 -0.00012
H36 -0.00019 -0.00054 -0.00007
H37 0.00749 -0.04193 0.01046
H38 -0.00001 0.00004 0.00001
H39 0.00002 -0.00047 -0.00055
H40 0.00012 -0.00017 -0.00006
H41 -0.00005 0.00001 0.00007
H42 -0.00017 0.00005 -0.00007
Sc1 -0.00038 0.00029 0.00076
Sc2 -0.00034 0.00008 -0.00006
Sc3 -0.00019 0.00022 0.00001
Sc4 -0.00008 0.00010 0.00021
Sc5 -0.00035 0.00023 0.00007
Sc6 -0.00031 0.00019 -0.00008
Sc7 0.00009 0.00007 0.00015
Sc8 0.00014 0.00009 0.00008
Sc9 0.00035 -0.00009 0.00000
Sc10 -0.00021 0.00006 0.00018
Sb1 -0.00038 -0.00042 -0.00039
Sb2 -0.00012 0.00002 0.00007
Sb3 -0.00025 0.00030 0.00047
Sb4 -0.00015 -0.00013 -0.00009

H37 moved by 0.00353 0.01458 -0.00017; energy -48076.287457
H1 -0.00032 -0.00012 -0.00001
H2 -0.00026 -0.00007 0.00010
H3 -0.00014 0.00007 0.00000
H4 0.00001 -0.00003 0.00020
H5 -0.00015 0.00002 0.00013
H6 -0.00133 -0.00189 -0.00164
H7 0.00007 0.00011 -0.00012
H8 0.00005 -0.00009 0.00024
H9 0.00014 -0.00010 0.00000
H10 0.00101 -0.00037 -0.00002
H11 0.00061 -0.00096 0.00150
H12 0.00025 -0.00016 0.00006
H13 0.00002 0.00007 -0.00023
H14 0.00101 0.00021 -0.00133
H15 0.00162 0.00184 0.00163
H16 -0.00110 0.00035 -0.00006
H17 -0.00021 -0.00013 -0.00010
H18 -0.00061 0.00112 -0.00140
H19 -0.00031 0.00017 -0.00068
H20 0.00008 -0.00014 0.00009
H21 -0.00010 -0.00002 -0.00004
H22 -0.00020 0.00006 -0.00006
H23 -0.00006 -0.00002 0.00006
H24 0.00008 0.00000 0.00001
H25 -0.00006 -0.00003 0.00004
H26 0.00002 -0.00005 0.00002
H27 0.00018 -0.00014 0.00000
H28 -0.00012 -0.00003 0.00008
H29 0.00013 0.00000 0.00012
H30 0.00021 -0.00001 -0.00003
H31 -0.03374 0.44134 -0.11299
H32 0.00012 0.00042 0.00082
H33 0.00008 0.00009 0.00000
H34 0.00006 0.00002 -0.00008
H35 -0.00011 0.00002 -0.00025
H36 0.00003 0.00012 -0.00005
H37 0.03377 -0.44399 0.11142
H38 0.00000 0.00000 0.00006
H39 -0.00002 -0.00048 -0.00062
H40 0.00012 -0.00023 -0.00019
H41 -0.00006 0.00000 0.00013
H42 -0.00016 0.00007 -0.00010
Sc1 0.00059 0.00186 0.00282
Sc2 -0.00032 0.00009 -0.00011
Sc3 -0.00021 0.00018 -0.00013
Sc4 0.00038 -0.00033 -0.00030
Sc5 -0.00032 0.00028 -0.00019
Sc6 -0.00029 0.00096 0.00020
Sc7 0.00008 0.00007 0.00008
Sc8 0.00016 0.00006 -0.00011
Sc9 -0.00006 -0.00053 -0.00035
Sc10 -0.00023 0.00013 0.00006
Sb1 -0.00002 -0.00027 0.00058
Sb2 -0.00009 0.00005 0.00010
Sb3 -0.00006 0.00052 0.00057
Sb4 -0.00017 -0.00011 -0.00001

H37 moved by -0.00353 -0.01458 0.00017; energy -48076.287280
H1 -0.00030 -0.00011 -0.00005
H2 0.00002 0.00013 -0.00012
H3 -0.00014 0.00003 -0.00012
H4 0.00001 -0.00002 0.00016
H5 -0.00014 0.00005 0.00009
H6 -0.00130 -0.00191 -0.00168
H7 0.00008 -0.00006 0.00002
H8 0.00007 -0.00012 0.00026
H9 0.00014 -0.00012 -0.00007
H10 0.00048 -0.00069 0.00019
H11 0.00080 -0.00121 0.00144
H12 0.00028 -0.00001 0.00014
H13 0.00000 0.00009 -0.00024
H14 -0.00038 -0.00015 0.00113
H15 0.00160 0.00179 0.00169
H16 -0.00034 0.00052 -0.00025
H17 -0.00014 -0.00002 0.00000
H18 -0.00026 0.00111 -0.00176
H19 0.00075 -0.00007 0.00069
H20 0.00007 -0.00018 -0.00003
H21 -0.00008 -0.00006 0.00000
H22 -0.00022 0.00008 -0.00015
H23 -0.00023 0.00007 -0.00013
H24 0.00008 -0.00004 -0.00003
H25 -0.00006 -0.00003 0.00000
H26 0.00002 -0.00002 -0.00003
H27 0.00043 0.00034 0.00041
H28 -0.00013 0.00000 0.00000
H29 0.00015 0.00003 0.00014
H30 0.00022 -0.00004 -0.00009
H31 0.04320 -0.47950 0.12731
H32 -0.00009 0.00040 0.00008
H33 0.00008 0.00013 -0.00014
H34 0.00004 -0.00001 -0.00008
H35 -0.00015 -0.00023 -0.00009
H36 -0.00028 -0.00061 -0.00024
H37 -0.04301 0.48226 -0.12604
H38 -0.00001 0.00006 -0.00003
H39 0.00016 -0.00050 -0.00028
H40 0.00009 -0.00011 0.00006
H41 -0.00005 0.00002 0.00002
H42 -0.00018 0.00003 -0.00005
Sc1 -0.00040 -0.00171 -0.00269
Sc2 -0.00033 0.00008 -0.00005
Sc3 -0.00017 0.00026 0.00017
Sc4 -0.00011 0.00041 0.00050
Sc5 -0.00040 0.00015 0.00025
Sc6 0.00011 -0.00049 -0.00028
Sc7 0.00010 0.00006 0.00022
Sc8 0.00013 0.00013 0.00022
Sc9 0.00038 0.00031 0.00049
Sc10 -0.00017 -0.00002 0.00031
Sb1 -0.00004 0.00004 -0.00062
Sb2 -0.00017 0.00000 0.00005
Sb3 -0.00003 -0.00043 -0.00061
Sb4 -0.00013 -0.00015 -0.00014

H37 moved by -0.00010 0.00226 0.01483; energy -48076.290621
H1 -0.00031 -0.00012 0.00000
H2 -0.00011 0.00001 0.00000
H3 -0.00014 0.00007 -0.00003
H4 0.00001 -0.00002 0.00018
H5 -0.00015 0.00002 0.00012
H6 -0.00134 -0.00184 -0.00160
H7 0.00009 0.00000 0.00002
H8 0.00007 -0.00013 0.00024
H9 0.00014 -0.00010 0.00000
H10 0.00082 -0.00054 0.00008
H11 0.00067 -0.00106 0.00151
H12 0.00027 -0.00005 0.00018
H13 0.00000 0.00011 -0.00023
H14 -0.00038 -0.00018 0.00112
H15 0.00163 0.00176 0.00162
H16 -0.00079 0.00043 -0.00012
H17 -0.00017 -0.00006 0.00008
H18 -0.00060 0.00123 -0.00148
H19 0.00069 -0.00011 0.00062
H20 0.00007 -0.00015 0.00008
H21 -0.00010 -0.00004 -0.00002
H22 -0.00021 0.00007 -0.00009
H23 -0.00015 0.00000 -0.00003
H24 0.00008 -0.00004 0.00002
H25 -0.00004 -0.00002 0.00002
H26 0.00002 -0.00005 0.00001
H27 0.00031 0.00001 0.00090
H28 -0.00012 0.00002 0.00006
H29 0.00015 0.00006 0.00015
H30 0.00021 -0.00002 -0.00003
H31 0.00479 -0.04476 0.01291
H32 0.00010 0.00047 0.00058
H33 0.00008 0.00008 -0.00005
H34 0.00003 -0.00003 -0.00009
H35 -0.00016 -0.00004 -0.00010
H36 -0.00033 -0.00080 -0.00030
H37 -0.00360 0.04479 -0.01507
H38 -0.00001 0.00003 0.00003
H39 0.00005 -0.00057 -0.00023
H40 0.00010 -0.00011 0.00004
H41 -0.00005 0.00000 0.00011
H42 -0.00018 0.00005 -0.00007
Sc1 -0.00034 -0.00033 -0.00270
Sc2 -0.00032 0.00011 -0.00018
Sc3 -0.00019 0.00020 -0.00011
Sc4 -0.00005 0.00002 0.00025
Sc5 -0.00039 0.00021 -0.00002
Sc6 0.00002 0.00041 0.00049
Sc7 0.00007 0.00008 0.00008
Sc8 0.00014 0.00008 -0.00004
Sc9 0.00034 -0.00010 0.00025
Sc10 -0.00018 0.00003 0.00014
Sb1 0.00002 0.00024 0.00013
Sb2 -0.00013 0.00004 0.00011
Sb3 -0.00030 0.00071 0.00041
Sb4 -0.00015 -0.00011 -0.00003

H37 moved by 0.00010 -0.00226 -0.01483; energy -48076.290606
H1 -0.00031 -0.00011 -0.00006
H2 -0.00013 0.00004 -0.00002
H3 -0.00014 0.00003 -0.00009
H4 0.00001 -0.00003 0.00017
H5 -0.00014 0.00005 0.00010
H6 -0.00129 -0.00197 -0.00172
H7 0.00006 0.00005 -0.00012
H8 0.00005 -0.00009 0.00026
H9 0.00013 -0.00013 -0.00008
H10 0.00067 -0.00051 0.00009
H11 0.00074 -0.00111 0.00144
H12 0.00025 -0.00012 0.00002
H13 0.00003 0.00005 -0.00025
H14 0.00100 0.00024 -0.00134
H15 0.00159 0.00187 0.00170
H16 -0.00065 0.00045 -0.00019
H17 -0.00018 -0.00009 -0.00019
H18 -0.00027 0.00100 -0.00169
H19 -0.00026 0.00021 -0.00063
H20 0.00008 -0.00016 -0.00003
H21 -0.00009 -0.00004 -0.00001
H22 -0.00021 0.00006 -0.00012
H23 -0.00015 0.00005 -0.00005
H24 0.00008 -0.00001 -0.00004
H25 -0.00008 -0.00003 0.00002
H26 0.00001 -0.00003 -0.00002
H27 0.00029 0.00017 -0.00049
H28 -0.00012 -0.00004 0.00002
H29 0.00013 -0.00003 0.00012
H30 0.00021 -0.00003 -0.00009
H31 -0.00540 0.05364 -0.01758
H32 -0.00008 0.00036 0.00032
H33 0.00008 0.00014 -0.00010
H34 0.00006 0.00004 -0.00007
H35 -0.00010 -0.00017 -0.00024
H36 0.00008 0.00030 0.00002
H37 0.00443 -0.05361 0.01949
H38 -0.00001 0.00004 -0.00001
H39 0.00010 -0.00041 -0.00066
H40 0.00012 -0.00024 -0.00018
H41 -0.00006 0.00002 0.00003
H42 -0.00016 0.00006 -0.00009
Sc1 0.00051 0.00046 0.00287
Sc2 -0.00034 0.00006 0.00004
Sc3 -0.00018 0.00024 0.00015
Sc4 0.00032 0.00008 -0.00004
Sc5 -0.00034 0.00022 0.00008
Sc6 -0.00018 0.00003 -0.00060
Sc7 0.00011 0.00005 0.00022
Sc8 0.00014 0.00011 0.00016
Sc9 0.00000 -0.00011 -0.00010
Sc10 -0.00023 0.00009 0.00024
Sb1 -0.00008 -0.00040 -0.00021
Sb2 -0.00014 0.00001 0.00004
Sb3 0.00020 -0.00064 -0.00045
Sb4 -0.00015 -0.00015 -0.00013

H38 moved by 0.01500 0.00001 -0.00039; energy -48076.290277
H1 0.00025 -0.00081 -0.00030
H2 0.00132 -0.00004 0.00008
H3 0.00161 0.00396 0.00106
H4 -0.00007 0.00006 0.00014
H5 0.00036 -0.00036 0.00038
H6 -0.00131 -0.00190 -0.00166
H7 -0.00016 -0.00016 0.00008
H8 0.00009 -0.00012 0.00025
H9 0.00410 -0.00010 -0.00036
H10 0.00069 -0.00054 0.00007
H11 0.00070 -0.00108 0.00148
H12 0.00295 -0.00106 0.00277
H13 0.00000 0.00009 -0.00024
H14 0.00037 0.00001 -0.00020
H15 0.00161 0.00181 0.00165
H16 -0.00077 0.00044 -0.00014
H17 0.00234 -0.00015 -0.00012
H18 -0.00043 0.00111 -0.00159
H19 0.00027 0.00013 0.00015
H20 0.00027 -0.00027 -0.00017
H21 0.00008 -0.00015 -0.00008
H22 0.00009 0.00092 0.00021
H23 -0.00032 0.00025 -0.00013
H24 -0.00005 -0.00102 0.00064
H25 -0.00002 0.00007 0.00006
H26 -0.00001 0.00036 -0.00026
H27 0.00030 0.00009 0.00020
H28 0.00217 -0.00444 -0.00103
H29 0.00018 0.00002 0.00012
H30 -0.00060 0.00012 0.00011
H31 0.00008 0.00000 -0.00008
H32 0.00002 0.00042 0.00042
H33 -0.00073 0.00105 -0.00094
H34 0.00000 0.00000 -0.00008
H35 -0.00037 0.00003 -0.00031
H36 -0.00012 -0.00024 -0.00014
H37 0.00004 0.00002 -0.00004
H38 -0.05446 0.00255 0.00124
H39 0.00007 -0.00049 -0.00040
H40 0.00252 0.00086 -0.00268
H41 -0.00008 0.00017 0.00016
H42 -0.00027 -0.00007 -0.00014
Sc1 -0.00138 0.00016 -0.00002
Sc2 -0.00153 0.00037 0.00000
Sc3 -0.00168 0.00069 0.00010
Sc4 0.00011 -0.00009 0.00072
Sc5 0.01297 -0.01131 0.00102
Sc6 0.00277 0.00025 -0.00013
Sc7 0.00928 -0.00061 -0.00018
Sc8 0.00072 -0.00021 0.00043
Sc9 0.00154 0.00002 -0.00044
Sc10 0.01018 0.00921 -0.00134
Sb1 0.00027 -0.00017 0.00023
Sb2 0.00202 -0.00013 -0.00262
Sb3 -0.00003 0.00002 -0.00041
Sb4 0.00207 0.00027 0.00238

H38 moved by -0.01500 -0.00001 0.00039; energy -48076.290278
H1 -0.00088 0.00058 0.00023
H2 -0.00156 0.00010 -0.00009
H3 -0.00190 -0.00380 -0.00116
H4 0.00009 -0.00011 0.00021
H5 -0.00064 0.00041 -0.00015
H6 -0.00132 -0.00191 -0.00166
H7 0.00031 0.00020 -0.00019
H8 0.00003 -0.00010 0.00024
H9 -0.00383 -0.00014 0.00027
H10 0.00079 -0.00051 0.00010
H11 0.00072 -0.00109 0.00146
H12 -0.00245 0.00089 -0.00257
H13 0.00003 0.00007 -0.00024
H14 0.00026 0.00005 0.00001
H15 0.00161 0.00182 0.00167
H16 -0.00066 0.00044 -0.00017
H17 -0.00269 0.00002 0.00003
H18 -0.00044 0.00112 -0.00158
H19 0.00016 -0.00002 -0.00015
H20 -0.00013 -0.00005 0.00023
H21 -0.00027 0.00007 0.00005
H22 -0.00050 -0.00083 -0.00043
H23 0.00002 -0.00009 0.00002
H24 0.00019 0.00096 -0.00064
H25 -0.00010 -0.00013 -0.00002
H26 0.00003 -0.00045 0.00026
H27 0.00030 0.00010 0.00021
H28 -0.00241 0.00448 0.00113
H29 0.00010 0.00001 0.00014
H30 0.00102 0.00001 -0.00018
H31 0.00007 0.00001 -0.00009
H32 0.00001 0.00040 0.00048
H33 0.00092 -0.00085 0.00082
H34 0.00009 0.00001 -0.00009
H35 0.00010 -0.00027 -0.00006
H36 -0.00012 -0.00025 -0.00015
H37 0.00003 0.00001 -0.00003
H38 0.05436 -0.00037 -0.00154
H39 0.00008 -0.00049 -0.00051
H40 -0.00227 -0.00120 0.00255
H41 -0.00003 -0.00017 0.00000
H42 -0.00006 0.00017 -0.00002
Sc1 0.00154 -0.00003 0.00016
Sc2 0.00088 -0.00021 -0.00011
Sc3 0.00130 -0.00023 -0.00007
Sc4 0.00016 0.00022 -0.00051
Sc5 -0.01241 0.01058 -0.00094
Sc6 -0.00293 0.00017 0.00014
Sc7 -0.00909 0.00061 0.00058
Sc8 -0.00043 0.00044 -0.00033
Sc9 -0.00119 -0.00023 0.00061
Sc10 -0.01179 -0.01018 0.00181
Sb1 -0.00034 0.00002 -0.00032
Sb2 -0.00229 0.00017 0.00273
Sb3 -0.00007 0.00006 0.00036
Sb4 -0.00236 -0.00053 -0.00258

H38 moved by 0.00353 0.01458 -0.00017; energy -48076.290125
H1 -0.00038 0.00105 0.00095
H2 0.00008 0.00011 -0.00091
H3 0.00258 0.00383 0.00108
H4 0.00000 -0.00006 0.00006
H5 -0.00187 0.00140 -0.00040
H6 -0.00131 -0.00189 -0.00165
H7 -0.00007 0.00003 -0.00003
H8 0.00007 -0.00011 0.00025
H9 0.00104 0.00022 0.00446
H10 0.00073 -0.00052 0.00011
H11 0.00070 -0.00108 0.00147
H12 0.00134 -0.00094 0.00088
H13 0.00001 0.00009 -0.00023
H14 0.00005 -0.00009 -0.00013
H15 0.00160 0.00181 0.00165
H16 -0.00071 0.00044 -0.00015
H17 0.00041 -0.00133 0.00019
H18 -0.00043 0.00110 -0.00158
H19 0.00054 0.00023 -0.00009
H20 -0.00004 -0.00020 0.00034
H21 0.00003 -0.00022 0.00009
H22 0.00033 0.00461 0.00041
H23 -0.00013 0.00536 -0.00262
H24 -0.00031 0.00068 0.00016
H25 -0.00004 0.00005 -0.00006
H26 0.00164 0.00140 -0.00091
H27 0.00030 0.00010 0.00021
H28 -0.00214 0.00187 0.00055
H29 0.00015 0.00003 0.00014
H30 0.00007 0.00745 0.00435
H31 0.00008 0.00001 -0.00007
H32 0.00002 0.00041 0.00046
H33 0.00012 0.00129 -0.00006
H34 0.00004 -0.00001 -0.00009
H35 0.00004 0.00107 0.00110
H36 -0.00012 -0.00026 -0.00016
H37 0.00003 -0.00001 -0.00003
H38 -0.01061 -0.07432 0.01082
H39 0.00007 -0.00049 -0.00045
H40 0.00047 -0.00041 -0.00066
H41 -0.00001 0.00226 -0.00138
H42 -0.00024 -0.00009 -0.00003
Sc1 -0.00023 0.00066 0.00106
Sc2 -0.00068 0.00094 -0.00119
Sc3 0.00014 -0.00037 -0.00260
Sc4 0.00041 -0.00049 0.00023
Sc5 -0.00054 0.01433 -0.00336
Sc6 0.00056 0.00224 0.00059
Sc7 0.00204 0.01401 -0.00735
Sc8 -0.00056 0.00082 -0.00100
Sc9 0.00015 -0.00182 0.00044
Sc10 0.00363 0.01702 -0.00404
Sb1 -0.00041 0.00008 -0.00018
Sb2 0.00121 -0.00144 -0.00076
Sb3 0.00040 0.00031 -0.00034
Sb4 -0.00023 -0.00115 0.00035

H38 moved by -0.00353 -0.01458 0.00017; energy -48076.290124
H1 -0.00025 -0.00127 -0.00100
H2 -0.00033 -0.00004 0.00090
H3 -0.00283 -0.00367 -0.00120
H4 0.00002 0.00002 0.00029
H5 0.00155 -0.00132 0.00062
H6 -0.00132 -0.00192 -0.00167
H7 0.00022 0.00002 -0.00007
H8 0.00005 -0.00011 0.00025
H9 -0.00082 -0.00045 -0.00458
H10 0.00075 -0.00053 0.00006
H11 0.00072 -0.00110 0.00147
H12 -0.00089 0.00079 -0.00074
H13 0.00002 0.00007 -0.00024
H14 0.00057 0.00013 -0.00006
H15 0.00161 0.00182 0.00167
H16 -0.00072 0.00044 -0.00017
H17 -0.00079 0.00117 -0.00029
H18 -0.00044 0.00112 -0.00159
H19 -0.00010 -0.00014 0.00009
H20 0.00019 -0.00011 -0.00029
H21 -0.00021 0.00014 -0.00013
H22 -0.00074 -0.00446 -0.00062
H23 -0.00017 -0.00535 0.00257
H24 0.00049 -0.00072 -0.00018
H25 -0.00008 -0.00010 0.00010
H26 -0.00157 -0.00146 0.00089
H27 0.00030 0.00009 0.00019
H28 0.00188 -0.00192 -0.00048
H29 0.00013 0.00000 0.00012
H30 0.00036 -0.00753 -0.00450
H31 0.00007 -0.00001 -0.00009
H32 0.00001 0.00042 0.00044
H33 0.00004 -0.00108 -0.00007
H34 0.00006 0.00003 -0.00008
H35 -0.00030 -0.00129 -0.00141
H36 -0.00012 -0.00023 -0.00013
H37 0.00004 0.00004 -0.00003
H38 0.01155 0.07407 -0.00990
H39 0.00007 -0.00048 -0.00045
H40 -0.00018 0.00010 0.00047
H41 -0.00010 -0.00219 0.00147
H42 -0.00010 0.00019 -0.00013
Sc1 0.00040 -0.00052 -0.00094
Sc2 0.00002 -0.00073 0.00103
Sc3 -0.00050 0.00076 0.00264
Sc4 -0.00013 0.00059 -0.00003
Sc5 0.00016 -0.01408 0.00342
Sc6 -0.00073 -0.00177 -0.00054
Sc7 -0.00193 -0.01240 0.00663
Sc8 0.00082 -0.00069 0.00109
Sc9 0.00019 0.00162 -0.00029
Sc10 -0.00523 -0.01794 0.00454
Sb1 0.00035 -0.00023 0.00009
Sb2 -0.00149 0.00148 0.00094
Sb3 -0.00050 -0.00022 0.00029
Sb4 -0.00004 0.00090 -0.00046

H38 moved by -0.00010 0.00226 0.01483; energy -48076.290448
H1 -0.00079 0.00042 -0.00053
H2 -0.00024 -0.00018 -0.00104
H3 0.00062 0.00052 -0.00124
H4 -0.00004 0.00016 0.00004
H5 0.00047 0.00008 -0.00023
H6 -0.00134 -0.00193 -0.00169
H7 0.00011 0.00005 -0.00104
H8 0.00005 -0.00008 0.00021
H9 0.00011 -0.00070 -0.00181
H10 0.00065 -0.00040 0.00023
H11 0.00072 -0.00112 0.00150
H12 0.00544 -0.00201 0.00220
H13 0.00002 0.00007 -0.00022
H14 -0.00016 0.00055 -0.00003
H15 0.00163 0.00184 0.00170
H16 -0.00056 0.00040 0.00001
H17 -0.00025 0.00010 -0.00073
H18 -0.00044 0.00114 -0.00161
H19 0.00076 0.00045 0.00013
H20 -0.00008 -0.00016 -0.00001
H21 -0.00002 -0.00028 -0.00009
H22 0.00032 -0.00160 -0.00059
H23 -0.00008 -0.00546 0.00175
H24 0.00030 0.00032 -0.00100
H25 -0.00003 0.00010 0.00002
H26 -0.00070 0.00002 -0.00048
H27 0.00029 0.00006 0.00016
H28 -0.00123 0.00088 -0.00100
H29 0.00014 0.00001 0.00014
H30 0.00011 0.00600 0.00094
H31 0.00008 -0.00002 -0.00007
H32 0.00002 0.00041 0.00044
H33 -0.00024 0.00041 -0.00100
H34 0.00005 0.00002 -0.00009
H35 -0.00002 0.00185 0.00122
H36 -0.00012 -0.00022 -0.00010
H37 0.00003 0.00006 -0.00002
H38 0.00115 -0.00172 -0.03174
H39 0.00008 -0.00050 -0.00042
H40 -0.00502 -0.00229 0.00237
H41 0.00000 -0.00034 0.00017
H42 -0.00018 0.00003 -0.00012
Sc1 0.00004 -0.00072 0.00102
Sc2 -0.00026 0.00036 0.00362
Sc3 -0.00054 -0.00016 -0.00026
Sc4 0.00038 -0.00017 0.00180
Sc5 -0.00226 0.00292 0.01101
Sc6 -0.00049 0.00058 -0.01208
Sc7 -0.00003 -0.00496 0.00976
Sc8 0.00060 0.00139 0.00149
Sc9 -0.00010 0.00122 0.00180
Sc10 0.00146 0.00271 0.01190
Sb1 0.00015 -0.00050 0.00046
Sb2 -0.00206 0.00039 0.00145
Sb3 -0.00021 -0.00048 0.00032
Sb4 0.00175 0.00047 0.00124

H38 moved by 0.00010 -0.00226 -0.01483; energy -48076.290448
H1 0.00017 -0.00064 0.00046
H2 0.00001 0.00024 0.00101
H3 -0.00091 -0.00045 0.00111
H4 0.00006 -0.00020 0.00031
H5 -0.00076 -0.00001 0.00046
H6 -0.00129 -0.00188 -0.00163
H7 0.00004 0.00000 0.00093
H8 0.00007 -0.00014 0.00028
H9 0.00016 0.00046 0.00175
H10 0.00083 -0.00065 -0.00005
H11 0.00071 -0.00106 0.00144
H12 -0.00484 0.00182 -0.00198
H13 0.00001 0.00009 -0.00025
H14 0.00077 -0.00047 -0.00017
H15 0.00159 0.00179 0.00161
H16 -0.00086 0.00048 -0.00032
H17 -0.00010 -0.00025 0.00062
H18 -0.00043 0.00109 -0.00156
H19 -0.00032 -0.00033 -0.00013
H20 0.00023 -0.00016 0.00006
H21 -0.00017 0.00020 0.00005
H22 -0.00075 0.00177 0.00038
H23 -0.00022 0.00547 -0.00182
H24 -0.00014 -0.00035 0.00097
H25 -0.00009 -0.00016 0.00003
H26 0.00074 -0.00009 0.00047
H27 0.00031 0.00013 0.00024
H28 0.00099 -0.00094 0.00106
H29 0.00014 0.00002 0.00012
H30 0.00032 -0.00609 -0.00101
H31 0.00007 0.00002 -0.00009
H32 0.00001 0.00041 0.00046
H33 0.00040 -0.00019 0.00083
H34 0.00004 -0.00001 -0.00008
H35 -0.00024 -0.00200 -0.00152
H36 -0.00013 -0.00027 -0.00019
H37 0.00003 -0.00002 -0.00004
H38 -0.00115 0.00136 0.03177
H39 0.00006 -0.00048 -0.00048
H40 0.00516 0.00192 -0.00246
H41 -0.00011 0.00036 -0.00002
H42 -0.00016 0.00008 -0.00004
Sc1 0.00013 0.00085 -0.00088
Sc2 -0.00040 -0.00018 -0.00379
Sc3 0.00016 0.00060 0.00032
Sc4 -0.00011 0.00026 -0.00156
Sc5 0.00150 -0.00239 -0.01087
Sc6 0.00031 -0.00014 0.01172
Sc7 0.00020 0.00544 -0.00953
Sc8 -0.00032 -0.00124 -0.00141
Sc9 0.00044 -0.00143 -0.00162
Sc10 -0.00182 -0.00249 -0.01145
Sb1 -0.00020 0.00034 -0.00054
Sb2 0.00182 -0.00034 -0.00131
Sb3 0.00010 0.00055 -0.00037
Sb4 -0.00207 -0.00072 -0.00141

H39 moved by 0.01500 0.00001 -0.00039; energy -48076.290669
H1 -0.00031 -0.00011 -0.00004
H2 -0.00011 0.00003 -0.00001
H3 -0.00014 0.00005 -0.00006
H4 -0.00004 -0.00006 0.00039
H5 -0.00014 0.00004 0.00011
H6 -0.00147 -0.00193 -0.00177
H7 0.00007 0.00002 -0.00006
H8 0.00016 0.00010 0.00011
H9 0.00013 -0.00012 -0.00004
H10 0.00080 -0.00052 0.00014
H11 0.00074 -0.00114 0.00145
H12 0.00026 -0.00008 0.00009
H13 0.00009 0.00019 0.00001
H14 0.00034 0.00003 -0.00011
H15 0.00198 0.00167 0.00173
H16 -0.00076 0.00047 -0.00018
H17 -0.00018 -0.00007 -0.00006
H18 -0.00041 0.00115 -0.00157
H19 0.00019 0.00005 -0.00001
H20 0.00014 -0.00019 0.00000
H21 0.00004 0.00000 -0.00002
H22 -0.00021 0.00007 -0.00010
H23 -0.00015 0.00003 -0.00004
H24 0.00008 -0.00002 -0.00001
H25 -0.00010 0.00004 -0.00011
H26 0.00002 -0.00004 0.00000
H27 0.00032 0.00005 0.00035
H28 -0.00012 -0.00001 0.00003
H29 0.00025 -0.00011 -0.00015
H30 0.00021 -0.00002 -0.00007
H31 0.00007 0.00013 -0.00001
H32 0.00120 -0.01186 -0.01511
H33 0.00008 0.00011 -0.00007
H34 0.00012 -0.00021 0.00007
H35 -0.00013 -0.00011 -0.00017
H36 0.00002 0.00002 -0.00029
H37 0.00008 -0.00009 -0.00005
H38 -0.00001 0.00003 0.00002
H39 -0.00215 0.01172 0.01506
H40 0.00011 -0.00018 -0.00007
H41 -0.00008 0.00002 0.00010
H42 -0.00002 0.00003 -0.00013
Sc1 0.00007 0.00011 0.00018
Sc2 -0.00034 0.00008 -0.00006
Sc3 -0.00014 0.00021 0.00010
Sc4 0.00013 0.00005 0.00013
Sc5 -0.00038 0.00021 0.00006
Sc6 -0.00007 0.00021 -0.00014
Sc7 0.00009 0.00007 0.00014
Sc8 0.00013 0.00007 -0.00001
Sc9 0.00019 -0.00012 0.00008
Sc10 -0.00021 0.00005 0.00019
Sb1 -0.00005 -0.00006 -0.00009
Sb2 -0.00021 0.00004 0.00011
Sb3 -0.00004 0.00002 0.00002
Sb4 -0.00013 -0.00012 -0.00011

H39 moved by -0.01500 -0.00001 0.00039; energy -48076.290671
H1 -0.00031 -0.00012 -0.00002
H2 -0.00013 0.00003 -0.00001
H3 -0.00014 0.00005 -0.00005
H4 0.00006 0.00001 -0.00002
H5 -0.00015 0.00003 0.00012
H6 -0.00116 -0.00188 -0.00155
H7 0.00008 0.00002 -0.00004
H8 -0.00003 -0.00032 0.00039
H9 0.00014 -0.00011 -0.00004
H10 0.00068 -0.00053 0.00003
H11 0.00068 -0.00103 0.00150
H12 0.00026 -0.00009 0.00011
H13 -0.00006 -0.00002 -0.00049
H14 0.00028 0.00003 -0.00008
H15 0.00125 0.00196 0.00159
H16 -0.00068 0.00041 -0.00013
H17 -0.00017 -0.00008 -0.00004
H18 -0.00047 0.00108 -0.00160
H19 0.00025 0.00005 0.00002
H20 0.00000 -0.00013 0.00006
H21 -0.00023 -0.00007 -0.00002
H22 -0.00021 0.00006 -0.00011
H23 -0.00015 0.00002 -0.00004
H24 0.00008 -0.00002 -0.00001
H25 -0.00002 -0.00010 0.00016
H26 0.00002 -0.00004 -0.00001
H27 0.00028 0.00014 0.00005
H28 -0.00012 -0.00001 0.00004
H29 0.00003 0.00014 0.00041
H30 0.00022 -0.00003 -0.00006
H31 0.00008 -0.00013 -0.00015
H32 -0.00051 0.00602 0.00766
H33 0.00008 0.00011 -0.00007
H34 -0.00003 0.00022 -0.00024
H35 -0.00013 -0.00010 -0.00017
H36 -0.00025 -0.00051 0.00000
H37 -0.00002 0.00012 -0.00002
H38 0.00000 0.00004 0.00000
H39 0.00163 -0.00602 -0.00761
H40 0.00011 -0.00016 -0.00006
H41 -0.00003 0.00000 0.00005
H42 -0.00031 0.00008 -0.00003
Sc1 0.00009 0.00003 -0.00005
Sc2 -0.00031 0.00009 -0.00009
Sc3 -0.00024 0.00023 -0.00006
Sc4 0.00014 0.00005 0.00009
Sc5 -0.00034 0.00022 0.00001
Sc6 -0.00010 0.00025 0.00004
Sc7 0.00009 0.00006 0.00016
Sc8 0.00015 0.00012 0.00013
Sc9 0.00015 -0.00010 0.00007
Sc10 -0.00019 0.00006 0.00018
Sb1 -0.00001 -0.00009 0.00000
Sb2 -0.00005 0.00001 0.00004
Sb3 -0.00006 0.00006 -0.00006
Sb4 -0.00016 -0.00014 -0.00006

H39 moved by 0.00353 0.01458 -0.00017; energy -48076.289248
H1 -0.00031 -0.00012 -0.00006
H2 -0.00012 0.00003 -0.00001
H3 -0.00014 0.00004 -0.00007
H4 -0.00009 0.00005 -0.00019
H5 -0.00015 0.00004 0.00010
H6 -0.00131 -0.00159 -0.00147
H7 0.00007 0.00002 -0.00006
H8 0.00017 0.00010 -0.00001
H9 0.00012 -0.00016 -0.00003
H10 0.00073 -0.00052 0.00010
H11 0.00062 -0.00105 0.00141
H12 0.00026 -0.00008 0.00009
H13 0.00010 0.00012 0.00019
H14 0.00031 0.00003 -0.00010
H15 0.00147 0.00177 0.00157
H16 -0.00068 0.00040 -0.00021
H17 -0.00018 -0.00007 -0.00006
H18 -0.00037 0.00112 -0.00154
H19 0.00022 0.00005 0.00000
H20 0.00008 -0.00008 -0.00011
H21 0.00003 -0.00012 0.00017
H22 -0.00021 0.00006 -0.00012
H23 -0.00015 0.00002 -0.00004
H24 0.00008 -0.00002 -0.00003
H25 -0.00005 0.00009 -0.00041
H26 0.00002 -0.00002 -0.00002
H27 0.00030 0.00031 0.00055
H28 -0.00013 -0.00001 0.00003
H29 0.00011 0.00008 0.00047
H30 0.00023 -0.00005 -0.00008
H31 0.00021 0.00014 0.00022
H32 -0.00374 0.19884 0.25526
H33 0.00008 0.00011 -0.00008
H34 -0.00006 0.00014 -0.00029
H35 -0.00013 -0.00011 -0.00017
H36 0.00012 -0.00015 -0.00045
H37 0.00002 0.00000 -0.00012
H38 -0.00001 0.00003 0.00000
H39 0.00351 -0.20020 -0.25606
H40 0.00011 -0.00017 -0.00006
H41 -0.00005 0.00007 0.00004
H42 -0.00018 -0.00008 0.00007
Sc1 0.00009 0.00004 0.00007
Sc2 -0.00032 0.00006 -0.00002
Sc3 -0.00008 0.00027 0.00032
Sc4 0.00014 0.00005 0.00009
Sc5 -0.00036 0.00020 0.00008
Sc6 -0.00008 0.00021 -0.00006
Sc7 0.00008 0.00002 0.00014
Sc8 0.00006 0.00016 0.00032
Sc9 0.00016 -0.00010 0.00007
Sc10 -0.00023 0.00008 0.00015
Sb1 -0.00003 -0.00007 -0.00010
Sb2 -0.00017 0.00001 0.00012
Sb3 -0.00006 0.00003 -0.00005
Sb4 -0.00011 -0.00006 0.00033

H39 moved by -0.00353 -0.01458 0.00017; energy -48076.289254
H1 -0.00031 -0.00011 0.00000
H2 -0.00012 0.00003 -0.00001
H3 -0.00015 0.00006 -0.00004
H4 0.00011 -0.00011 0.00056
H5 -0.00014 0.00003 0.00012
H6 -0.00131 -0.00223 -0.00185
H7 0.00008 0.00003 -0.00004
H8 -0.00005 -0.00031 0.00050
H9 0.00015 -0.00007 -0.00004
H10 0.00075 -0.00053 0.00007
H11 0.00080 -0.00113 0.00153
H12 0.00026 -0.00009 0.00010
H13 -0.00007 0.00005 -0.00067
H14 0.00031 0.00003 -0.00010
H15 0.00174 0.00186 0.00175
H16 -0.00076 0.00048 -0.00010
H17 -0.00017 -0.00008 -0.00004
H18 -0.00050 0.00111 -0.00163
H19 0.00022 0.00006 0.00000
H20 0.00007 -0.00023 0.00017
H21 -0.00022 0.00005 -0.00021
H22 -0.00021 0.00007 -0.00009
H23 -0.00015 0.00003 -0.00004
H24 0.00008 -0.00002 0.00001
H25 -0.00008 -0.00016 0.00046
H26 0.00001 -0.00006 0.00001
H27 0.00029 -0.00014 -0.00016
H28 -0.00012 -0.00001 0.00005
H29 0.00017 -0.00005 -0.00020
H30 0.00020 0.00000 -0.00005
H31 -0.00006 -0.00013 -0.00039
H32 0.00062 -0.19869 -0.23948
H33 0.00008 0.00011 -0.00007
H34 0.00015 -0.00013 0.00012
H35 -0.00013 -0.00009 -0.00017
H36 -0.00037 -0.00034 0.00017
H37 0.00004 0.00002 0.00005
H38 -0.00001 0.00004 0.00002
H39 -0.00021 0.19992 0.24029
H40 0.00011 -0.00018 -0.00007
H41 -0.00006 -0.00005 0.00011
H42 -0.00016 0.00018 -0.00023
Sc1 0.00008 0.00010 0.00005
Sc2 -0.00034 0.00012 -0.00013
Sc3 -0.00030 0.00016 -0.00028
Sc4 0.00013 0.00004 0.00013
Sc5 -0.00037 0.00023 -0.00001
Sc6 -0.00008 0.00024 -0.00004
Sc7 0.00010 0.00011 0.00016
Sc8 0.00022 0.00003 -0.00021
Sc9 0.00018 -0.00012 0.00009
Sc10 -0.00017 0.00004 0.00023
Sb1 -0.00003 -0.00008 0.00001
Sb2 -0.00010 0.00003 0.00003
Sb3 -0.00005 0.00005 0.00000
Sb4 -0.00019 -0.00020 -0.00050

H39 moved by -0.00010 0.00226 0.01483; energy -48076.287592
H1 -0.00032 -0.00011 -0.00010
H2 -0.00012 0.00002 0.00001
H3 -0.00015 0.00004 -0.00007
H4 -0.00013 0.00011 -0.00002
H5 -0.00014 0.00003 0.00008
H6 -0.00143 -0.00161 -0.00150
H7 0.00007 0.00005 -0.00004
H8 -0.00002 -0.00019 0.00015
H9 0.00011 -0.00017 -0.00008
H10 0.00070 -0.00050 -0.00002
H11 0.00056 -0.00101 0.00143
H12 0.00026 -0.00010 0.00008
H13 0.00005 0.00009 -0.00018
H14 0.00033 0.00004 -0.00014
H15 0.00157 0.00181 0.00163
H16 -0.00069 0.00039 -0.00014
H17 -0.00024 -0.00008 -0.00001
H18 -0.00039 0.00106 -0.00149
H19 0.00020 0.00006 -0.00004
H20 0.00006 -0.00016 -0.00020
H21 0.00013 -0.00016 0.00036
H22 -0.00022 0.00006 -0.00017
H23 -0.00014 0.00002 -0.00003
H24 0.00009 0.00000 -0.00002
H25 0.00005 0.00007 -0.00017
H26 0.00003 0.00000 -0.00005
H27 0.00042 0.00040 0.00042
H28 -0.00012 0.00001 0.00005
H29 0.00010 0.00007 0.00020
H30 0.00023 -0.00006 -0.00013
H31 0.00026 0.00042 0.00019
H32 -0.00361 0.30337 0.37240
H33 0.00008 0.00009 -0.00007
H34 0.00013 -0.00011 -0.00022
H35 -0.00013 -0.00009 -0.00018
H36 -0.00026 -0.00051 -0.00034
H37 0.00013 -0.00017 0.00019
H38 0.00005 0.00002 0.00004
H39 0.00359 -0.30424 -0.37490
H40 0.00011 -0.00018 -0.00006
H41 -0.00004 0.00008 -0.00007
H42 -0.00035 -0.00005 0.00027
Sc1 0.00009 0.00014 0.00016
Sc2 -0.00019 -0.00007 -0.00001
Sc3 -0.00002 0.00037 0.00052
Sc4 0.00015 -0.00001 0.00011
Sc5 -0.00035 0.00027 0.00008
Sc6 -0.00008 0.00027 -0.00005
Sc7 -0.00009 -0.00010 0.00025
Sc8 0.00002 0.00026 0.00058
Sc9 0.00016 -0.00015 0.00008
Sc10 -0.00024 0.00024 0.00017
Sb1 -0.00004 -0.00002 -0.00011
Sb2 -0.00009 0.00000 -0.00003
Sb3 -0.00002 0.00004 -0.00008
Sb4 -0.00007 -0.00007 0.00115

H39 moved by 0.00010 -0.00226 -0.01483; energy -48076.287739
H1 -0.00030 -0.00012 0.00004
H2 -0.00011 0.00004 -0.00003
H3 -0.00014 0.00006 -0.00005
H4 0.00015 -0.00016 0.00037
H5 -0.00015 0.00004 0.00014
H6 -0.00119 -0.00221 -0.00183
H7 0.00008 0.00000 -0.00006
H8 0.00014 -0.00003 0.00035
H9 0.00016 -0.00005 0.00001
H10 0.00078 -0.00055 0.00020
H11 0.00087 -0.00116 0.00150
H12 0.00027 -0.00007 0.00011
H13 -0.00002 0.00007 -0.00030
H14 0.00028 0.00002 -0.00005
H15 0.00165 0.00182 0.00169
H16 -0.00074 0.00049 -0.00017
H17 -0.00010 -0.00007 -0.00009
H18 -0.00048 0.00117 -0.00167
H19 0.00024 0.00004 0.00004
H20 0.00008 -0.00015 0.00025
H21 -0.00031 0.00009 -0.00039
H22 -0.00021 0.00007 -0.00004
H23 -0.00016 0.00003 -0.00004
H24 0.00007 -0.00004 0.00000
H25 -0.00017 -0.00013 0.00021
H26 0.00001 -0.00008 0.00004
H27 0.00017 -0.00022 -0.00002
H28 -0.00012 -0.00004 0.00003
H29 0.00018 -0.00004 0.00006
H30 0.00020 0.00001 0.00000
H31 -0.00011 -0.00043 -0.00037
H32 0.00339 -0.27298 -0.34936
H33 0.00008 0.00013 -0.00007
H34 -0.00004 0.00012 0.00005
H35 -0.00013 -0.00012 -0.00016
H36 0.00003 0.00003 0.00005
H37 -0.00007 0.00021 -0.00027
H38 -0.00006 0.00005 -0.00002
H39 -0.00320 0.27373 0.35190
H40 0.00011 -0.00016 -0.00007
H41 -0.00006 -0.00006 0.00021
H42 0.00000 0.00015 -0.00042
Sc1 0.00007 0.00000 -0.00004
Sc2 -0.00046 0.00024 -0.00014
Sc3 -0.00036 0.00007 -0.00047
Sc4 0.00012 0.00010 0.00011
Sc5 -0.00037 0.00016 -0.00002
Sc6 -0.00009 0.00018 -0.00005
Sc7 0.00027 0.00023 0.00005
Sc8 0.00027 -0.00007 -0.00047
Sc9 0.00018 -0.00007 0.00007
Sc10 -0.00016 -0.00012 0.00020
Sb1 -0.00002 -0.00013 0.00002
Sb2 -0.00017 0.00005 0.00018
Sb3 -0.00008 0.00004 0.00003
Sb4 -0.00023 -0.00019 -0.00132

H40 moved by 0.01500 0.00001 -0.00039; energy -48076.289864
H1 -0.00006 -0.00023 -0.00012
H2 0.00187 0.00203 0.00084
H3 -0.00006 -0.00015 -0.00026
H4 0.00000 -0.00001 0.00018
H5 -0.00027 0.00006 0.00022
H6 -0.00132 -0.00190 -0.00165
H7 0.00014 -0.00110 0.00017
H8 0.00006 -0.00011 0.00025
H9 0.00039 0.00006 0.00073
H10 0.00014 -0.00008 0.00013
H11 0.00071 -0.00107 0.00146
H12 0.00527 -0.00036 -0.00128
H13 0.00002 0.00008 -0.00023
H14 -0.00042 -0.00023 -0.00044
H15 0.00160 0.00180 0.00166
H16 -0.00033 0.00040 0.00016
H17 0.00507 0.00038 0.00366
H18 -0.00044 0.00111 -0.00158
H19 0.00440 -0.00125 -0.00065
H20 0.00015 -0.00017 0.00002
H21 -0.00008 -0.00001 -0.00004
H22 -0.00035 0.00030 -0.00003
H23 0.00346 -0.00468 -0.00096
H24 0.00064 -0.00032 -0.00011
H25 -0.00007 -0.00005 0.00003
H26 0.00008 -0.00009 0.00000
H27 0.00031 0.00010 0.00019
H28 -0.00111 -0.00047 0.00015
H29 0.00014 0.00001 0.00014
H30 0.00036 -0.00026 -0.00080
H31 0.00007 -0.00001 -0.00011
H32 0.00001 0.00041 0.00045
H33 -0.00020 0.00029 -0.00030
H34 0.00005 0.00001 -0.00009
H35 -0.00005 0.00154 -0.00034
H36 -0.00012 -0.00025 -0.00013
H37 0.00002 0.00004 -0.00005
H38 0.00232 -0.00023 -0.00518
H39 0.00007 -0.00049 -0.00045
H40 -0.10956 0.00182 -0.00148
H41 -0.00001 0.00000 0.00006
H42 -0.00015 0.00004 -0.00006
Sc1 0.04320 0.00007 -0.02233
Sc2 -0.00005 0.00114 -0.00102
Sc3 -0.00041 0.00008 -0.00019
Sc4 0.00161 -0.00104 0.00078
Sc5 -0.00229 0.00007 0.00019
Sc6 0.03278 0.00102 0.02866
Sc7 0.00080 -0.00041 0.00013
Sc8 -0.00006 0.00011 0.00049
Sc9 0.00006 0.00059 -0.00032
Sc10 0.01008 0.00077 0.00085
Sb1 0.00260 -0.00012 -0.00126
Sb2 0.00022 0.00011 0.00038
Sb3 -0.00108 0.00079 -0.00045
Sb4 -0.00019 -0.00018 -0.00014

H40 moved by -0.01500 -0.00001 0.00039; energy -48076.289856
H1 -0.00056 0.00000 0.00005
H2 -0.00211 -0.00198 -0.00087
H3 -0.00023 0.00024 0.00013
H4 0.00002 -0.00004 0.00018
H5 -0.00002 0.00001 0.00000
H6 -0.00131 -0.00191 -0.00167
H7 0.00002 0.00116 -0.00030
H8 0.00006 -0.00011 0.00025
H9 -0.00011 -0.00029 -0.00080
H10 0.00131 -0.00095 0.00004
H11 0.00071 -0.00110 0.00148
H12 -0.00475 0.00017 0.00142
H13 0.00001 0.00009 -0.00024
H14 0.00105 0.00013 0.00005
H15 0.00161 0.00183 0.00166
H16 -0.00109 0.00048 -0.00045
H17 -0.00545 -0.00053 -0.00381
H18 -0.00043 0.00112 -0.00159
H19 -0.00398 0.00143 0.00062
H20 -0.00001 -0.00014 0.00004
H21 -0.00011 -0.00007 0.00000
H22 -0.00007 -0.00011 -0.00015
H23 -0.00376 0.00469 0.00089
H24 -0.00047 0.00028 0.00007
H25 -0.00005 -0.00001 0.00001
H26 -0.00005 0.00001 -0.00001
H27 0.00029 0.00009 0.00021
H28 0.00087 0.00039 -0.00005
H29 0.00014 0.00002 0.00013
H30 0.00006 0.00022 0.00069
H31 0.00009 0.00002 -0.00006
H32 0.00002 0.00041 0.00045
H33 0.00035 -0.00004 0.00013
H34 0.00005 0.00000 -0.00008
H35 -0.00022 -0.00172 -0.00002
H36 -0.00012 -0.00025 -0.00015
H37 0.00004 0.00000 -0.00002
H38 -0.00234 0.00032 0.00512
H39 0.00007 -0.00049 -0.00045
H40 0.11071 -0.00282 -0.00256
H41 -0.00010 0.00002 0.00010
H42 -0.00019 0.00006 -0.00009
Sc1 -0.04599 0.00035 0.02447
Sc2 -0.00064 -0.00096 0.00091
Sc3 0.00002 0.00037 0.00023
Sc4 -0.00134 0.00116 -0.00053
Sc5 0.00157 0.00036 -0.00010
Sc6 -0.03087 -0.00032 -0.02683
Sc7 -0.00060 0.00054 0.00018
Sc8 0.00037 0.00008 -0.00038
Sc9 0.00028 -0.00083 0.00052
Sc10 -0.01047 -0.00046 -0.00008
Sb1 -0.00266 -0.00009 0.00116
Sb2 -0.00049 -0.00007 -0.00023
Sb3 0.00098 -0.00066 0.00029
Sb4 -0.00011 -0.00009 -0.00001

H40 moved by 0.00353 0.01458 -0.00017; energy -48076.290359
H1 -0.00020 -0.00011 -0.00010
H2 0.00361 0.00179 0.00017
H3 -0.00017 -0.00005 -0.00014
H4 0.00001 -0.00003 0.00017
H5 -0.00012 0.00024 -0.00046
H6 -0.00128 -0.00186 -0.00161
H7 -0.00055 -0.00010 0.00038
H8 0.00007 -0.00011 0.00024
H9 0.00087 0.00018 0.00063
H10 0.00080 -0.00054 0.00012
H11 0.00068 -0.00103 0.00144
H12 0.00169 -0.00045 -0.00062
H13 0.00000 0.00008 -0.00022
H14 -0.00026 0.00497 0.00768
H15 0.00158 0.00177 0.00164
H16 -0.00086 0.00057 -0.00050
H17 -0.00099 -0.00077 -0.00060
H18 -0.00040 0.00107 -0.00155
H19 0.00132 -0.00076 -0.00033
H20 0.00011 -0.00013 0.00009
H21 -0.00009 -0.00004 -0.00001
H22 -0.00030 0.00180 0.00073
H23 -0.00322 0.00175 0.00050
H24 -0.00015 0.00023 -0.00008
H25 -0.00006 -0.00004 0.00002
H26 0.00005 0.00013 -0.00011
H27 0.00028 0.00009 0.00021
H28 -0.00038 0.00280 -0.00293
H29 0.00015 0.00002 0.00013
H30 -0.00028 0.00004 0.00024
H31 0.00000 0.00009 0.00003
H32 0.00002 0.00040 0.00045
H33 0.00034 0.00117 -0.00122
H34 0.00003 0.00001 -0.00009
H35 0.00063 0.00082 0.00028
H36 -0.00011 -0.00025 -0.00014
H37 0.00003 -0.00004 0.00004
H38 0.00150 -0.00054 -0.00319
H39 0.00006 -0.00048 -0.00046
H40 -0.02449 -0.03904 -0.03277
H41 -0.00007 0.00019 0.00023
H42 -0.00016 0.00004 -0.00006
Sc1 0.00781 0.00705 -0.00107
Sc2 0.00020 0.00064 0.00020
Sc3 -0.00055 0.00027 -0.00035
Sc4 0.00053 -0.00423 0.00103
Sc5 -0.00076 0.00142 0.00012
Sc6 0.00832 0.00621 0.01281
Sc7 -0.00006 -0.00020 0.00061
Sc8 0.00032 0.00012 -0.00012
Sc9 0.00004 0.00048 0.00067
Sc10 0.00377 0.01373 0.02195
Sb1 0.00096 -0.00138 -0.00032
Sb2 0.00002 -0.00002 -0.00014
Sb3 -0.00018 0.00280 -0.00407
Sb4 -0.00010 -0.00080 0.00038

H40 moved by -0.00353 -0.01458 0.00017; energy -48076.290362
H1 -0.00042 -0.00013 0.00004
H2 -0.00391 -0.00177 -0.00021
H3 -0.00011 0.00016 0.00003
H4 0.00001 -0.00002 0.00018
H5 -0.00017 -0.00018 0.00068
H6 -0.00135 -0.00195 -0.00170
H7 0.00067 0.00015 -0.00046
H8 0.00005 -0.00011 0.00026
H9 -0.00060 -0.00042 -0.00071
H10 0.00069 -0.00052 0.00005
H11 0.00074 -0.00114 0.00150
H12 -0.00115 0.00028 0.00082
H13 0.00002 0.00008 -0.00026
H14 0.00087 -0.00492 -0.00776
H15 0.00163 0.00186 0.00168
H16 -0.00058 0.00032 0.00018
H17 0.00070 0.00062 0.00055
H18 -0.00047 0.00116 -0.00162
H19 -0.00091 0.00083 0.00034
H20 0.00003 -0.00019 -0.00004
H21 -0.00010 -0.00004 -0.00003
H22 -0.00012 -0.00167 -0.00091
H23 0.00292 -0.00168 -0.00059
H24 0.00030 -0.00028 0.00006
H25 -0.00006 -0.00002 0.00002
H26 -0.00001 -0.00021 0.00010
H27 0.00032 0.00010 0.00020
H28 0.00012 -0.00276 0.00294
H29 0.00013 0.00001 0.00013
H30 0.00072 -0.00009 -0.00036
H31 0.00015 -0.00009 -0.00019
H32 0.00001 0.00042 0.00045
H33 -0.00018 -0.00095 0.00109
H34 0.00006 0.00000 -0.00008
H35 -0.00085 -0.00104 -0.00058
H36 -0.00013 -0.00024 -0.00015
H37 0.00004 0.00007 -0.00010
H38 -0.00152 0.00061 0.00323
H39 0.00008 -0.00049 -0.00044
H40 0.02445 0.03902 0.03368
H41 -0.00004 -0.00016 -0.00008
H42 -0.00018 0.00007 -0.00009
Sc1 -0.00736 -0.00682 0.00097
Sc2 -0.00083 -0.00046 -0.00037
Sc3 0.00017 0.00017 0.00040
Sc4 -0.00027 0.00418 -0.00084
Sc5 0.00002 -0.00100 -0.00006
Sc6 -0.00847 -0.00582 -0.01287
Sc7 0.00023 0.00034 -0.00032
Sc8 -0.00003 0.00007 0.00023
Sc9 0.00031 -0.00070 -0.00052
Sc10 -0.00418 -0.01382 -0.02256
Sb1 -0.00100 0.00122 0.00022
Sb2 -0.00028 0.00006 0.00030
Sb3 0.00008 -0.00272 0.00406
Sb4 -0.00019 0.00056 -0.00054

H40 moved by -0.00010 0.00226 0.01483; energy -48076.289860
H1 -0.00021 0.00012 -0.00046
H2 0.00160 0.00072 -0.00129
H3 -0.00020 -0.00029 -0.00121
H4 0.00001 -0.00001 0.00017
H5 0.00008 0.00051 -0.00021
H6 -0.00134 -0.00193 -0.00165
H7 0.00071 0.00061 -0.00179
H8 0.00008 -0.00010 0.00023
H9 0.00164 0.00046 0.00074
H10 0.00112 -0.00062 0.00000
H11 0.00073 -0.00110 0.00152
H12 0.00122 -0.00060 -0.00264
H13 0.00000 0.00008 -0.00022
H14 -0.00049 0.00777 0.00595
H15 0.00162 0.00182 0.00168
H16 -0.00093 0.00044 -0.00037
H17 0.00398 0.00037 0.00184
H18 -0.00047 0.00112 -0.00162
H19 0.00094 0.00335 -0.00113
H20 0.00011 0.00004 0.00018
H21 -0.00011 -0.00008 0.00002
H22 -0.00020 0.00485 0.00225
H23 -0.00204 0.00222 -0.00113
H24 0.00013 0.00047 -0.00107
H25 -0.00008 -0.00002 0.00003
H26 -0.00028 0.00045 -0.00043
H27 0.00030 0.00006 0.00019
H28 -0.00023 -0.00159 -0.00079
H29 0.00015 0.00001 0.00015
H30 -0.00092 0.00039 0.00122
H31 -0.00002 0.00018 0.00008
H32 0.00002 0.00039 0.00044
H33 0.00005 0.00217 -0.00202
H34 0.00003 0.00002 -0.00010
H35 -0.00090 0.00138 -0.00164
H36 -0.00014 -0.00024 -0.00012
H37 0.00003 -0.00012 0.00011
H38 -0.00240 0.00002 0.00214
H39 0.00007 -0.00048 -0.00045
H40 -0.00100 -0.03996 -0.10476
H41 -0.00005 0.00033 0.00057
H42 -0.00013 0.00002 -0.00004
Sc1 -0.02455 0.00506 0.02430
Sc2 -0.00022 0.00053 0.00267
Sc3 -0.00133 0.00043 -0.00080
Sc4 -0.00001 -0.00319 0.00440
Sc5 -0.00079 0.00009 0.00385
Sc6 0.02102 0.00465 0.02687
Sc7 0.00001 -0.00144 0.00279
Sc8 0.00124 0.00021 -0.00099
Sc9 0.00059 -0.00250 0.00365
Sc10 0.00185 0.01721 0.03778
Sb1 0.00109 -0.00127 -0.00074
Sb2 -0.00062 0.00028 0.00005
Sb3 -0.00106 -0.00243 0.00105
Sb4 0.00030 -0.00087 0.00067

H40 moved by 0.00010 -0.00226 -0.01483; energy -48076.289850
H1 -0.00041 -0.00036 0.00040
H2 -0.00176 -0.00063 0.00129
H3 -0.00008 0.00040 0.00111
H4 0.00001 -0.00004 0.00019
H5 -0.00037 -0.00045 0.00044
H6 -0.00129 -0.00188 -0.00167
H7 -0.00054 -0.00057 0.00169
H8 0.00004 -0.00012 0.00026
H9 -0.00140 -0.00069 -0.00081
H10 0.00038 -0.00043 0.00017
H11 0.00069 -0.00107 0.00142
H12 -0.00069 0.00043 0.00284
H13 0.00003 0.00008 -0.00026
H14 0.00109 -0.00760 -0.00611
H15 0.00159 0.00182 0.00164
H16 -0.00050 0.00044 0.00006
H17 -0.00432 -0.00053 -0.00192
H18 -0.00040 0.00110 -0.00155
H19 -0.00048 -0.00322 0.00114
H20 0.00004 -0.00036 -0.00013
H21 -0.00008 0.00000 -0.00005
H22 -0.00023 -0.00480 -0.00251
H23 0.00164 -0.00209 0.00111
H24 0.00003 -0.00052 0.00107
H25 -0.00004 -0.00004 0.00002
H26 0.00032 -0.00053 0.00043
H27 0.00030 0.00013 0.00021
H28 -0.00002 0.00159 0.00091
H29 0.00012 0.00002 0.00011
H30 0.00138 -0.00045 -0.00135
H31 0.00017 -0.00017 -0.00024
H32 0.00001 0.00044 0.00046
H33 0.00011 -0.00199 0.00191
H34 0.00006 -0.00001 -0.00007
H35 0.00060 -0.00160 0.00129
H36 -0.00011 -0.00025 -0.00016
H37 0.00004 0.00015 -0.00017
H38 0.00239 0.00004 -0.00210
H39 0.00008 -0.00050 -0.00045
H40 0.00115 0.04138 0.10688
H41 -0.00005 -0.00032 -0.00043
H42 -0.00021 0.00008 -0.00012
Sc1 0.02384 -0.00486 -0.02408
Sc2 -0.00043 -0.00037 -0.00286
Sc3 0.00097 0.00000 0.00086
Sc4 0.00028 0.00337 -0.00421
Sc5 0.00007 0.00033 -0.00387
Sc6 -0.02006 -0.00414 -0.02662
Sc7 0.00017 0.00160 -0.00253
Sc8 -0.00098 -0.00002 0.00112
Sc9 -0.00026 0.00228 -0.00351
Sc10 -0.00247 -0.01916 -0.04017
Sb1 -0.00114 0.00113 0.00067
Sb2 0.00036 -0.00023 0.00011
Sb3 0.00095 0.00253 -0.00109
Sb4 -0.00060 0.00062 -0.00085

H41 moved by 0.01500 0.00001 -0.00039; energy -48076.290252
H1 0.00195 -0.00023 -0.00013
H2 -0.00007 -0.00001 0.00003
H3 -0.00035 -0.00030 0.00032
H4 -0.00066 0.00093 -0.00003
H5 0.00231 0.00054 -0.00317
H6 -0.00130 -0.00190 -0.00168
H7 0.00023 0.00004 0.00002
H8 0.00028 -0.00011 0.00024
H9 0.00050 -0.00085 -0.00130
H10 0.00074 -0.00052 0.00009
H11 0.00070 -0.00108 0.00147
H12 0.00025 -0.00005 0.00015
H13 -0.00014 0.00006 -0.00023
H14 0.00032 0.00003 -0.00008
H15 0.00158 0.00180 0.00168
H16 -0.00072 0.00044 -0.00016
H17 -0.00012 -0.00014 -0.00006
H18 -0.00043 0.00111 -0.00159
H19 0.00022 0.00005 0.00001
H20 0.00472 -0.00037 -0.00009
H21 0.00121 -0.00001 -0.00048
H22 -0.00090 -0.00004 -0.00086
H23 -0.00019 0.00008 -0.00005
H24 0.00013 -0.00002 0.00002
H25 -0.00047 -0.00116 0.00052
H26 0.00253 -0.00087 0.00384
H27 0.00029 0.00009 0.00023
H28 -0.00023 0.00039 -0.00020
H29 0.00017 0.00001 0.00013
H30 0.00044 0.00061 0.00142
H31 0.00008 0.00001 -0.00008
H32 0.00000 0.00040 0.00043
H33 -0.00001 0.00013 -0.00018
H34 -0.00005 0.00002 -0.00007
H35 -0.00017 -0.00007 -0.00017
H36 -0.00011 -0.00023 -0.00018
H37 0.00003 0.00001 -0.00003
H38 -0.00004 0.00013 0.00005
H39 0.00005 -0.00048 -0.00044
H40 0.00015 -0.00020 -0.00008
H41 -0.05779 -0.00136 0.00058
H42 0.00128 0.00003 0.00017
Sc1 0.00006 0.00011 -0.00006
Sc2 -0.00268 0.00010 -0.00028
Sc3 0.01424 -0.00674 -0.00621
Sc4 0.00008 0.00009 0.00005
Sc5 -0.00094 -0.00012 -0.00007
Sc6 -0.00009 0.00022 -0.00010
Sc7 0.01147 -0.00031 0.00023
Sc8 0.01684 0.01062 0.00534
Sc9 0.00025 -0.00029 0.00006
Sc10 0.00035 0.00051 0.00050
Sb1 0.00003 -0.00007 -0.00005
Sb2 0.00455 -0.00274 0.00088
Sb3 -0.00013 0.00005 -0.00009
Sb4 -0.00044 0.00166 -0.00037

H41 moved by -0.01500 -0.00001 0.00039; energy -48076.290253
H1 -0.00257 0.00000 0.00008
H2 -0.00017 0.00007 -0.00006
H3 0.00005 0.00040 -0.00043
H4 0.00068 -0.00098 0.00039
H5 -0.00262 -0.00047 0.00344
H6 -0.00133 -0.00191 -0.00164
H7 -0.00008 0.00001 -0.00011
H8 -0.00016 -0.00012 0.00026
H9 -0.00020 0.00062 0.00124
H10 0.00074 -0.00053 0.00008
H11 0.00073 -0.00109 0.00147
H12 0.00027 -0.00012 0.00005
H13 0.00017 0.00010 -0.00024
H14 0.00030 0.00002 -0.00011
H15 0.00163 0.00183 0.00164
H16 -0.00072 0.00044 -0.00016
H17 -0.00023 -0.00002 -0.00004
H18 -0.00044 0.00112 -0.00158
H19 0.00021 0.00005 -0.00001
H20 -0.00457 0.00003 0.00012
H21 -0.00141 -0.00005 0.00044
H22 0.00046 0.00002 0.00031
H23 -0.00011 -0.00003 -0.00003
H24 0.00003 -0.00002 -0.00004
H25 0.00035 0.00110 -0.00047
H26 -0.00247 0.00079 -0.00379
H27 0.00031 0.00010 0.00017
H28 0.00000 -0.00041 0.00028
H29 0.00011 0.00002 0.00014
H30 -0.00004 -0.00066 -0.00152
H31 0.00008 0.00000 -0.00008
H32 0.00003 0.00042 0.00046
H33 0.00017 0.00009 0.00002
H34 0.00015 -0.00001 -0.00010
H35 -0.00009 -0.00013 -0.00017
H36 -0.00013 -0.00026 -0.00011
H37 0.00003 0.00002 -0.00004
H38 0.00001 -0.00005 -0.00003
H39 0.00009 -0.00050 -0.00046
H40 0.00007 -0.00015 -0.00007
H41 0.05776 -0.00060 -0.00105
H42 -0.00161 0.00009 -0.00033
Sc1 0.00010 0.00002 0.00017
Sc2 0.00203 0.00009 0.00012
Sc3 -0.01599 0.00822 0.00670
Sc4 0.00018 0.00001 0.00017
Sc5 0.00021 0.00054 0.00013
Sc6 -0.00007 0.00023 0.00000
Sc7 -0.01129 0.00035 0.00006
Sc8 -0.01526 -0.00935 -0.00489
Sc9 0.00009 0.00007 0.00009
Sc10 -0.00075 -0.00032 -0.00008
Sb1 -0.00009 -0.00008 -0.00004
Sb2 -0.00482 0.00283 -0.00072
Sb3 0.00003 0.00004 0.00004
Sb4 0.00016 -0.00190 0.00022

H41 moved by 0.00353 0.01458 -0.00017; energy -48076.290365
H1 0.00012 -0.00205 0.00247
H2 -0.00011 0.00003 0.00023
H3 -0.00057 -0.00030 -0.00081
H4 -0.00019 0.00136 -0.00022
H5 0.00294 -0.00050 -0.00204
H6 -0.00130 -0.00188 -0.00167
H7 0.00010 -0.00017 -0.00033
H8 0.00012 -0.00007 0.00015
H9 -0.00005 0.00080 0.00078
H10 0.00074 -0.00053 0.00010
H11 0.00071 -0.00109 0.00146
H12 0.00028 -0.00002 0.00024
H13 -0.00002 0.00020 0.00002
H14 0.00031 0.00012 -0.00010
H15 0.00159 0.00179 0.00167
H16 -0.00071 0.00043 -0.00016
H17 -0.00026 -0.00001 -0.00014
H18 -0.00043 0.00112 -0.00157
H19 0.00022 0.00014 -0.00002
H20 0.00140 -0.00036 0.00028
H21 0.00117 -0.00053 -0.00032
H22 -0.00005 0.00206 0.00859
H23 -0.00010 0.00012 0.00019
H24 0.00013 -0.00028 0.00034
H25 -0.00024 0.00076 -0.00034
H26 -0.00189 -0.00108 -0.00046
H27 0.00031 0.00011 0.00020
H28 0.00022 -0.00012 -0.00087
H29 0.00015 -0.00002 0.00016
H30 0.00073 0.00113 0.00167
H31 0.00007 0.00001 -0.00007
H32 0.00000 0.00039 0.00035
H33 0.00008 0.00005 0.00052
H34 0.00002 0.00005 -0.00013
H35 -0.00015 -0.00023 -0.00038
H36 -0.00012 -0.00026 -0.00014
H37 0.00003 0.00000 -0.00004
H38 0.00013 0.00225 -0.00066
H39 0.00008 -0.00043 -0.00039
H40 0.00012 0.00000 0.00022
H41 -0.01485 -0.04063 -0.01371
H42 -0.00075 -0.00050 -0.00005
Sc1 0.00008 0.00012 0.00003
Sc2 -0.00096 0.00079 0.00007
Sc3 -0.00273 0.01389 -0.00211
Sc4 0.00012 0.00066 0.00036
Sc5 -0.00029 -0.00044 -0.00085
Sc6 -0.00009 0.00011 0.00007
Sc7 0.00269 -0.00162 0.00506
Sc8 0.01095 0.01822 0.00190
Sc9 0.00021 0.00042 0.00041
Sc10 -0.00040 -0.00130 -0.00043
Sb1 0.00002 -0.00010 -0.00018
Sb2 -0.00052 0.00334 0.00022
Sb3 -0.00013 -0.00001 -0.00016
Sb4 0.00110 0.00407 0.00050

H41 moved by -0.00353 -0.01458 0.00017; energy -48076.290368
H1 -0.00071 0.00179 -0.00247
H2 -0.00012 0.00003 -0.00025
H3 0.00031 0.00041 0.00069
H4 0.00022 -0.00140 0.00056
H5 -0.00320 0.00057 0.00225
H6 -0.00133 -0.00193 -0.00165
H7 0.00005 0.00021 0.00023
H8 0.00000 -0.00015 0.00034
H9 0.00034 -0.00103 -0.00087
H10 0.00074 -0.00052 0.00007
H11 0.00072 -0.00108 0.00148
H12 0.00025 -0.00015 -0.00005
H13 0.00005 -0.00004 -0.00050
H14 0.00031 -0.00007 -0.00010
H15 0.00163 0.00185 0.00165
H16 -0.00073 0.00045 -0.00015
H17 -0.00009 -0.00015 0.00004
H18 -0.00044 0.00111 -0.00160
H19 0.00021 -0.00004 0.00002
H20 -0.00121 0.00004 -0.00023
H21 -0.00136 0.00045 0.00029
H22 -0.00039 -0.00205 -0.00892
H23 -0.00020 -0.00007 -0.00026
H24 0.00004 0.00024 -0.00035
H25 0.00011 -0.00083 0.00038
H26 0.00187 0.00098 0.00038
H27 0.00029 0.00008 0.00020
H28 -0.00048 0.00010 0.00095
H29 0.00013 0.00005 0.00010
H30 -0.00030 -0.00117 -0.00177
H31 0.00008 0.00000 -0.00009
H32 0.00003 0.00044 0.00055
H33 0.00008 0.00017 -0.00067
H34 0.00007 -0.00004 -0.00004
H35 -0.00011 0.00002 0.00004
H36 -0.00012 -0.00023 -0.00015
H37 0.00003 0.00003 -0.00002
H38 -0.00015 -0.00217 0.00068
H39 0.00006 -0.00055 -0.00051
H40 0.00010 -0.00034 -0.00036
H41 0.01373 0.04031 0.01332
H42 0.00043 0.00061 -0.00009
Sc1 0.00008 0.00002 0.00009
Sc2 0.00031 -0.00060 -0.00022
Sc3 0.00217 -0.01344 0.00213
Sc4 0.00014 -0.00057 -0.00014
Sc5 -0.00045 0.00085 0.00091
Sc6 -0.00008 0.00034 -0.00018
Sc7 -0.00257 0.00140 -0.00432
Sc8 -0.00946 -0.01716 -0.00156
Sc9 0.00013 -0.00063 -0.00027
Sc10 0.00001 0.00146 0.00085
Sb1 -0.00008 -0.00005 0.00009
Sb2 0.00030 -0.00332 -0.00007
Sb3 0.00003 0.00010 0.00012
Sb4 -0.00144 -0.00434 -0.00064

H41 moved by -0.00010 0.00226 0.01483; energy -48076.290312
H1 -0.00035 0.00007 -0.00131
H2 -0.00025 -0.00002 0.00000
H3 0.00032 0.00009 0.00010
H4 0.00008 -0.00172 0.00063
H5 -0.00168 0.00096 0.00031
H6 -0.00137 -0.00197 -0.00173
H7 0.00008 -0.00004 -0.00015
H8 0.00010 -0.00053 0.00078
H9 -0.00082 0.00057 -0.00026
H10 0.00076 -0.00053 0.00008
H11 0.00073 -0.00111 0.00155
H12 0.00033 -0.00012 0.00002
H13 0.00003 0.00083 0.00024
H14 0.00025 0.00003 0.00000
H15 0.00165 0.00188 0.00173
H16 -0.00072 0.00047 -0.00014
H17 -0.00026 0.00009 -0.00027
H18 -0.00046 0.00116 -0.00164
H19 0.00029 0.00006 0.00006
H20 0.00002 -0.00015 -0.00076
H21 -0.00176 0.00006 0.00057
H22 0.00059 0.00855 0.01384
H23 -0.00006 -0.00010 0.00002
H24 0.00012 -0.00012 -0.00034
H25 0.00010 -0.00185 0.00080
H26 0.00134 0.00128 0.00017
H27 0.00029 0.00001 0.00015
H28 -0.00063 -0.00003 0.00016
H29 0.00013 0.00008 -0.00002
H30 0.00111 0.00053 -0.00077
H31 0.00008 -0.00001 -0.00009
H32 -0.00001 0.00039 0.00064
H33 0.00010 -0.00014 0.00064
H34 0.00006 -0.00008 0.00001
H35 -0.00013 -0.00029 0.00007
H36 -0.00011 -0.00016 -0.00009
H37 0.00003 0.00007 0.00000
H38 0.00010 -0.00111 0.00023
H39 0.00010 -0.00052 -0.00057
H40 0.00010 0.00002 0.00045
H41 -0.00009 -0.02033 -0.04747
H42 0.00153 0.00033 0.00040
Sc1 0.00017 0.00009 0.00015
Sc2 -0.00046 -0.00020 0.00145
Sc3 -0.00761 0.00498 0.01242
Sc4 0.00059 -0.00010 0.00005
Sc5 -0.00077 0.00121 0.00026
Sc6 -0.00023 0.00026 -0.00033
Sc7 0.00047 0.00532 0.00885
Sc8 0.00647 0.00431 0.01263
Sc9 -0.00029 -0.00022 -0.00001
Sc10 0.00022 -0.00241 -0.00154
Sb1 -0.00013 0.00001 0.00009
Sb2 -0.00015 0.00072 -0.00083
Sb3 0.00002 0.00005 0.00019
Sb4 -0.00001 -0.00064 -0.00148

H41 moved by 0.00010 -0.00226 -0.01483; energy -48076.290312
H1 -0.00026 -0.00029 0.00122
H2 0.00001 0.00007 -0.00003
H3 -0.00059 0.00001 -0.00022
H4 -0.00005 0.00170 -0.00029
H5 0.00138 -0.00088 -0.00010
H6 -0.00126 -0.00184 -0.00159
H7 0.00007 0.00008 0.00005
H8 0.00002 0.00031 -0.00030
H9 0.00110 -0.00081 0.00017
H10 0.00073 -0.00052 0.00010
H11 0.00070 -0.00106 0.00139
H12 0.00020 -0.00006 0.00017
H13 0.00000 -0.00068 -0.00075
H14 0.00036 0.00003 -0.00020
H15 0.00156 0.00175 0.00158
H16 -0.00072 0.00041 -0.00017
H17 -0.00009 -0.00024 0.00017
H18 -0.00041 0.00107 -0.00153
H19 0.00015 0.00004 -0.00005
H20 0.00013 -0.00016 0.00082
H21 0.00159 -0.00012 -0.00062
H22 -0.00100 -0.00830 -0.01391
H23 -0.00024 0.00015 -0.00010
H24 0.00004 0.00008 0.00032
H25 -0.00025 0.00181 -0.00077
H26 -0.00131 -0.00135 -0.00020
H27 0.00031 0.00019 0.00026
H28 0.00038 0.00001 -0.00008
H29 0.00015 -0.00005 0.00028
H30 -0.00069 -0.00059 0.00063
H31 0.00007 0.00002 -0.00007
H32 0.00004 0.00043 0.00026
H33 0.00006 0.00036 -0.00079
H34 0.00003 0.00010 -0.00018
H35 -0.00013 0.00008 -0.00040
H36 -0.00013 -0.00033 -0.00020
H37 0.00003 -0.00003 -0.00006
H38 -0.00012 0.00114 -0.00021
H39 0.00005 -0.00046 -0.00033
H40 0.00012 -0.00036 -0.00058
H41 0.00004 0.02056 0.04716
H42 -0.00188 -0.00022 -0.00057
Sc1 -0.00001 0.00005 -0.00003
Sc2 -0.00019 0.00036 -0.00155
Sc3 0.00707 -0.00454 -0.01251
Sc4 -0.00031 0.00019 0.00017
Sc5 0.00004 -0.00076 -0.00016
Sc6 0.00006 0.00020 0.00023
Sc7 -0.00027 -0.00555 -0.00780
Sc8 -0.00610 -0.00415 -0.01270
Sc9 0.00062 0.00001 0.00016
Sc10 -0.00062 0.00255 0.00196
Sb1 0.00008 -0.00016 -0.00018
Sb2 -0.00012 -0.00067 0.00097
Sb3 -0.00012 0.00003 -0.00024
Sb4 -0.00028 0.00037 0.00131

H42 moved by 0.01500 0.00001 -0.00039; energy -48076.288213
H1 -0.00043 -0.00027 -0.00102
H2 -0.00015 0.00003 0.00001
H3 -0.00012 0.00011 -0.00002
H4 0.00007 -0.00016 -0.00024
H5 -0.00024 -0.00056 0.00030
H6 -0.00138 -0.00193 -0.00163
H7 0.00008 0.00006 -0.00011
H8 0.00016 -0.00019 0.00013
H9 0.00011 0.00045 0.00079
H10 0.00075 -0.00053 0.00009
H11 0.00075 -0.00112 0.00152
H12 0.00029 -0.00014 0.00000
H13 0.00014 -0.00010 -0.00023
H14 0.00031 0.00001 -0.00010
H15 0.00166 0.00186 0.00169
H16 -0.00072 0.00044 -0.00016
H17 -0.00008 -0.00008 -0.00010
H18 -0.00045 0.00112 -0.00160
H19 0.00022 0.00004 -0.00002
H20 0.00447 0.00070 -0.00565
H21 0.00116 0.00003 0.00000
H22 0.00026 0.00014 0.00015
H23 -0.00011 0.00000 -0.00004
H24 0.00001 0.00001 -0.00018
H25 0.31397 0.20666 0.00384
H26 0.00008 0.00013 -0.00011
H27 0.00026 -0.00004 -0.00010
H28 -0.00017 0.00005 0.00009
H29 0.00009 -0.00001 0.00007
H30 0.00031 -0.00018 -0.00031
H31 0.00007 -0.00001 -0.00007
H32 0.00016 0.00070 0.00043
H33 0.00008 0.00006 -0.00001
H34 0.00008 -0.00008 -0.00018
H35 -0.00013 -0.00013 -0.00013
H36 -0.00017 -0.00016 0.00018
H37 0.00004 0.00003 -0.00004
H38 -0.00011 -0.00001 0.00001
H39 0.00022 -0.00053 -0.00063
H40 0.00013 -0.00017 -0.00003
H41 0.00144 -0.00095 0.00195
H42 -0.32601 -0.20901 0.00766
Sc1 0.00012 0.00007 0.00011
Sc2 -0.00027 -0.00010 0.00065
Sc3 0.00520 0.00101 -0.00813
Sc4 0.00024 0.00006 0.00014
Sc5 -0.00018 0.00058 0.00046
Sc6 -0.00011 0.00027 -0.00002
Sc7 0.00017 0.00045 -0.00020
Sc8 -0.00199 0.00043 0.00122
Sc9 0.00007 -0.00014 0.00007
Sc10 -0.00054 -0.00001 0.00010
Sb1 0.00000 -0.00006 -0.00004
Sb2 0.00027 0.00039 -0.00038
Sb3 -0.00010 0.00003 -0.00006
Sb4 0.00008 0.00074 -0.00021

H42 moved by -0.01500 -0.00001 0.00039; energy -48076.288121
H1 -0.00019 0.00004 0.00095
H2 -0.00009 0.00003 -0.00004
H3 -0.00016 0.00000 -0.00010
H4 0.00000 0.00010 0.00058
H5 -0.00005 0.00061 -0.00008
H6 -0.00125 -0.00188 -0.00169
H7 0.00007 -0.00001 0.00000
H8 -0.00004 -0.00003 0.00036
H9 0.00016 -0.00068 -0.00086
H10 0.00073 -0.00052 0.00008
H11 0.00067 -0.00106 0.00142
H12 0.00023 -0.00004 0.00019
H13 -0.00012 0.00025 -0.00024
H14 0.00031 0.00005 -0.00010
H15 0.00156 0.00177 0.00163
H16 -0.00071 0.00044 -0.00015
H17 -0.00026 -0.00007 0.00000
H18 -0.00042 0.00110 -0.00156
H19 0.00021 0.00006 0.00002
H20 -0.00430 -0.00104 0.00569
H21 -0.00132 -0.00010 -0.00004
H22 -0.00067 0.00000 -0.00037
H23 -0.00019 0.00005 -0.00003
H24 0.00015 -0.00006 0.00016
H25 -0.33387 -0.23040 -0.00437
H26 -0.00004 -0.00021 0.00010
H27 0.00034 0.00023 0.00050
H28 -0.00008 -0.00007 -0.00001
H29 0.00019 0.00003 0.00020
H30 0.00012 0.00013 0.00018
H31 0.00008 0.00002 -0.00009
H32 -0.00012 0.00012 0.00045
H33 0.00009 0.00017 -0.00013
H34 0.00002 0.00009 0.00000
H35 -0.00013 -0.00008 -0.00021
H36 -0.00007 -0.00033 -0.00046
H37 0.00003 0.00001 -0.00002
H38 0.00009 0.00008 0.00001
H39 -0.00007 -0.00044 -0.00027
H40 0.00009 -0.00018 -0.00010
H41 -0.00153 0.00094 -0.00178
H42 0.34520 0.23284 -0.00696
Sc1 0.00005 0.00007 0.00002
Sc2 -0.00039 0.00028 -0.00078
Sc3 -0.00543 -0.00056 0.00795
Sc4 0.00004 0.00003 0.00008
Sc5 -0.00055 -0.00015 -0.00038
Sc6 -0.00006 0.00019 -0.00008
Sc7 0.00001 -0.00031 0.00050
Sc8 0.00223 -0.00024 -0.00112
Sc9 0.00026 -0.00007 0.00009
Sc10 0.00014 0.00013 0.00029
Sb1 -0.00005 -0.00009 -0.00005
Sb2 -0.00051 -0.00033 0.00051
Sb3 0.00000 0.00005 0.00001
Sb4 -0.00039 -0.00099 0.00002

H42 moved by 0.00353 0.01458 -0.00017; energy -48076.288749
H1 -0.00051 -0.00026 -0.00035
H2 -0.00012 -0.00001 0.00000
H3 -0.00013 0.00011 0.00001
H4 -0.00002 0.00033 -0.00004
H5 -0.00027 -0.00069 0.00018
H6 -0.00135 -0.00190 -0.00165
H7 0.00009 0.00000 -0.00007
H8 0.00000 -0.00005 0.00027
H9 0.00008 0.00004 0.00028
H10 0.00075 -0.00053 0.00009
H11 0.00072 -0.00115 0.00152
H12 0.00031 -0.00011 0.00000
H13 -0.00003 0.00009 -0.00025
H14 0.00031 0.00000 -0.00010
H15 0.00166 0.00182 0.00169
H16 -0.00072 0.00044 -0.00017
H17 -0.00004 -0.00016 -0.00018
H18 -0.00043 0.00114 -0.00160
H19 0.00022 0.00002 -0.00002
H20 0.00422 -0.00065 -0.00398
H21 0.00045 -0.00058 0.00002
H22 0.00007 0.00006 0.00007
H23 -0.00014 0.00001 -0.00003
H24 0.00003 -0.00005 -0.00005
H25 0.27555 0.19168 0.00207
H26 0.00006 0.00012 0.00001
H27 0.00024 -0.00002 -0.00006
H28 -0.00014 0.00000 0.00010
H29 0.00014 0.00001 -0.00002
H30 0.00026 -0.00009 -0.00017
H31 0.00007 -0.00002 -0.00006
H32 0.00034 0.00100 0.00032
H33 0.00007 0.00009 -0.00003
H34 0.00007 -0.00008 -0.00003
H35 -0.00013 -0.00013 -0.00014
H36 -0.00007 -0.00019 0.00030
H37 0.00004 0.00004 -0.00004
H38 -0.00015 -0.00009 0.00000
H39 0.00008 -0.00062 -0.00058
H40 0.00011 -0.00018 -0.00009
H41 0.00027 -0.00076 0.00086
H42 -0.28204 -0.19579 0.00662
Sc1 0.00013 0.00007 0.00015
Sc2 -0.00064 0.00030 0.00033
Sc3 0.00300 0.00322 -0.00706
Sc4 0.00018 0.00008 0.00011
Sc5 -0.00051 0.00052 0.00024
Sc6 -0.00012 0.00026 0.00001
Sc7 0.00056 0.00058 -0.00031
Sc8 -0.00173 -0.00003 0.00054
Sc9 0.00012 -0.00012 0.00005
Sc10 -0.00021 0.00006 0.00010
Sb1 -0.00002 -0.00007 -0.00004
Sb2 -0.00068 0.00112 0.00115
Sb3 -0.00007 0.00004 -0.00001
Sb4 0.00008 0.00103 -0.00003

H42 moved by -0.00353 -0.01458 0.00017; energy -48076.288702
H1 -0.00011 0.00003 0.00030
H2 -0.00012 0.00007 -0.00002
H3 -0.00015 -0.00001 -0.00012
H4 0.00005 -0.00037 0.00040
H5 -0.00002 0.00074 0.00004
H6 -0.00128 -0.00191 -0.00166
H7 0.00006 0.00005 -0.00003
H8 0.00012 -0.00018 0.00022
H9 0.00019 -0.00027 -0.00035
H10 0.00073 -0.00052 0.00008
H11 0.00071 -0.00103 0.00142
H12 0.00022 -0.00006 0.00019
H13 0.00005 0.00007 -0.00022
H14 0.00031 0.00006 -0.00010
H15 0.00156 0.00181 0.00163
H16 -0.00072 0.00044 -0.00015
H17 -0.00030 0.00000 0.00007
H18 -0.00044 0.00109 -0.00156
H19 0.00022 0.00008 0.00002
H20 -0.00405 0.00035 0.00402
H21 -0.00065 0.00048 -0.00005
H22 -0.00049 0.00006 -0.00027
H23 -0.00016 0.00004 -0.00004
H24 0.00013 0.00001 0.00003
H25 -0.29860 -0.19586 -0.00230
H26 -0.00003 -0.00019 -0.00002
H27 0.00036 0.00021 0.00046
H28 -0.00011 -0.00003 -0.00002
H29 0.00013 0.00002 0.00029
H30 0.00017 0.00004 0.00005
H31 0.00008 0.00002 -0.00010
H32 -0.00030 -0.00016 0.00056
H33 0.00009 0.00013 -0.00012
H34 0.00002 0.00009 -0.00015
H35 -0.00013 -0.00009 -0.00020
H36 -0.00017 -0.00030 -0.00058
H37 0.00003 0.00000 -0.00002
H38 0.00013 0.00016 0.00001
H39 0.00007 -0.00035 -0.00033
H40 0.00011 -0.00016 -0.00005
H41 -0.00038 0.00077 -0.00071
H42 0.30462 0.19989 -0.00620
Sc1 0.00003 0.00007 -0.00002
Sc2 -0.00004 -0.00011 -0.00047
Sc3 -0.00333 -0.00267 0.00686
Sc4 0.00009 0.00001 0.00011
Sc5 -0.00022 -0.00010 -0.00017
Sc6 -0.00005 0.00019 -0.00010
Sc7 -0.00036 -0.00043 0.00061
Sc8 0.00201 0.00022 -0.00044
Sc9 0.00021 -0.00010 0.00011
Sc10 -0.00019 0.00005 0.00027
Sb1 -0.00004 -0.00009 -0.00005
Sb2 0.00039 -0.00105 -0.00097
Sb3 -0.00003 0.00004 -0.00004
Sb4 -0.00039 -0.00128 -0.00018

H42 moved by -0.00010 0.00226 0.01483; energy -48076.290492
H1 -0.00025 -0.00018 -0.00006
H2 -0.00012 0.00005 0.00015
H3 -0.00014 0.00009 -0.00002
H4 -0.00017 0.00008 0.00041
H5 -0.00013 -0.00075 0.00017
H6 -0.00123 -0.00191 -0.00166
H7 0.00008 -0.00001 -0.00006
H8 -0.00001 -0.00005 0.00036
H9 0.00039 0.00108 0.00133
H10 0.00073 -0.00052 0.00007
H11 0.00072 -0.00105 0.00145
H12 0.00027 -0.00007 0.00011
H13 -0.00003 0.00020 -0.00026
H14 0.00031 0.00002 -0.00008
H15 0.00153 0.00181 0.00162
H16 -0.00072 0.00044 -0.00015
H17 -0.00011 -0.00006 -0.00013
H18 -0.00044 0.00110 -0.00157
H19 0.00022 0.00005 0.00001
H20 -0.00115 -0.00115 0.00152
H21 -0.00020 -0.00014 -0.00034
H22 -0.00005 -0.00009 0.00015
H23 -0.00013 -0.00002 0.00007
H24 0.00006 -0.00009 0.00000
H25 0.03547 0.02316 0.01471
H26 -0.00002 -0.00002 0.00007
H27 0.00001 -0.00012 0.00043
H28 -0.00014 0.00000 0.00009
H29 0.00014 0.00005 -0.00001
H30 0.00023 0.00002 -0.00004
H31 0.00009 0.00002 -0.00011
H32 -0.00005 0.00017 0.00028
H33 0.00008 0.00007 -0.00001
H34 0.00007 0.00005 0.00007
H35 -0.00013 -0.00013 -0.00017
H36 0.00030 0.00034 0.00064
H37 0.00002 0.00000 -0.00002
H38 -0.00009 0.00008 -0.00004
H39 0.00003 -0.00034 -0.00015
H40 0.00012 -0.00016 -0.00003
H41 0.00020 -0.00011 0.00062
H42 -0.02788 -0.01883 -0.02386
Sc1 0.00011 0.00007 0.00003
Sc2 -0.00054 0.00039 0.00009
Sc3 -0.00638 -0.00448 0.00434
Sc4 0.00015 0.00014 0.00007
Sc5 0.00002 0.00015 -0.00015
Sc6 -0.00010 0.00023 -0.00010
Sc7 0.00044 0.00018 0.00009
Sc8 -0.00016 -0.00040 0.00001
Sc9 0.00014 -0.00007 0.00003
Sc10 -0.00064 -0.00016 0.00007
Sb1 -0.00001 -0.00006 0.00001
Sb2 -0.00052 0.00080 0.00055
Sb3 -0.00006 0.00003 0.00000
Sb4 -0.00030 0.00005 -0.00072

H42 moved by 0.00010 -0.00226 -0.01483; energy -48076.290510
H1 -0.00037 -0.00005 -0.00002
H2 -0.00012 0.00000 -0.00017
H3 -0.00015 0.00001 -0.00009
H4 0.00018 -0.00011 -0.00006
H5 -0.00016 0.00079 0.00005
H6 -0.00140 -0.00190 -0.00166
H7 0.00007 0.00006 -0.00004
H8 0.00013 -0.00017 0.00013
H9 -0.00012 -0.00128 -0.00138
H10 0.00075 -0.00053 0.00010
H11 0.00071 -0.00113 0.00150
H12 0.00026 -0.00010 0.00009
H13 0.00006 -0.00004 -0.00022
H14 0.00031 0.00004 -0.00011
H15 0.00168 0.00182 0.00170
H16 -0.00071 0.00044 -0.00017
H17 -0.00024 -0.00009 0.00003
H18 -0.00043 0.00113 -0.00160
H19 0.00022 0.00006 -0.00001
H20 0.00137 0.00082 -0.00152
H21 0.00000 0.00005 0.00030
H22 -0.00036 0.00022 -0.00036
H23 -0.00017 0.00007 -0.00014
H24 0.00011 0.00004 -0.00002
H25 -0.02837 -0.01812 -0.01305
H26 0.00006 -0.00005 -0.00008
H27 0.00059 0.00031 -0.00004
H28 -0.00011 -0.00002 -0.00001
H29 0.00014 -0.00002 0.00027
H30 0.00020 -0.00007 -0.00008
H31 0.00007 -0.00002 -0.00006
H32 0.00008 0.00065 0.00063
H33 0.00008 0.00015 -0.00013
H34 0.00003 -0.00004 -0.00024
H35 -0.00013 -0.00008 -0.00017
H36 -0.00054 -0.00084 -0.00095
H37 0.00004 0.00004 -0.00005
H38 0.00007 -0.00002 0.00006
H39 0.00012 -0.00064 -0.00077
H40 0.00010 -0.00018 -0.00010
H41 -0.00030 0.00012 -0.00045
H42 0.02054 0.01410 0.02133
Sc1 0.00006 0.00007 0.00008
Sc2 -0.00011 -0.00022 -0.00024
Sc3 0.00578 0.00468 -0.00345
Sc4 0.00012 -0.00005 0.00014
Sc5 -0.00074 0.00028 0.00021
Sc6 -0.00007 0.00022 -0.00001
Sc7 -0.00026 -0.00004 0.00021
Sc8 0.00039 0.00059 0.00011
Sc9 0.00020 -0.00014 0.00012
Sc10 0.00023 0.00027 0.00031
Sb1 -0.00005 -0.00009 -0.00009
Sb2 0.00025 -0.00073 -0.00039
Sb3 -0.00004 0.00005 -0.00005
Sb4 -0.00002 -0.00033 0.00053

Sc1 moved by 0.01500 0.00001 -0.00039; energy -48076.288909
H1 -0.00026 -0.00085 -0.00063
H2 0.01133 -0.00069 0.00014
H3 0.00031 0.00000 -0.00067
H4 0.00004 -0.00004 0.00017
H5 -0.00017 0.00006 0.00033
H6 -0.00125 -0.00188 -0.00158
H7 0.00884 -0.00013 -0.00027
H8 0.00008 -0.00011 0.00024
H9 0.00109 -0.00006 -0.00004
H10 0.00071 0.00032 -0.00024
H11 0.00063 -0.00103 0.00142
H12 0.04430 0.00248 0.02117
H13 -0.00001 0.00009 -0.00022
H14 0.01685 0.00519 0.00268
H15 0.00155 0.00179 0.00157
H16 0.00055 -0.00050 0.00113
H17 0.00743 -0.00036 -0.00016
H18 -0.00032 0.00104 -0.00155
H19 0.01460 -0.00393 -0.00373
H20 0.00014 -0.00015 -0.00007
H21 -0.00012 -0.00003 -0.00002
H22 -0.00021 0.00109 0.00030
H23 0.00048 0.00102 -0.00005
H24 0.00167 -0.00019 0.00039
H25 -0.00012 -0.00006 0.00003
H26 -0.00026 -0.00010 -0.00012
H27 0.00022 0.00004 0.00008
H28 0.00032 0.00008 0.00088
H29 0.00016 0.00001 0.00011
H30 0.00002 -0.00007 -0.00001
H31 0.00067 -0.00044 -0.00007
H32 0.00002 0.00041 0.00043
H33 -0.00018 0.00014 -0.00063
H34 0.00003 0.00001 -0.00007
H35 0.00005 -0.00002 0.00029
H36 -0.00005 -0.00019 -0.00006
H37 0.00050 0.00034 -0.00044
H38 -0.00147 0.00004 -0.00009
H39 0.00006 -0.00048 -0.00044
H40 0.04620 -0.00356 -0.02531
H41 -0.00007 0.00002 0.00016
H42 -0.00013 0.00009 -0.00006
Sc1 -0.23688 -0.00020 0.00886
Sc2 0.00010 0.00014 -0.00027
Sc3 -0.00064 0.00028 0.00001
Sc4 -0.00061 0.01189 -0.00604
Sc5 0.00308 0.00859 0.01303
Sc6 0.06060 -0.00035 -0.00281
Sc7 0.00097 -0.00027 0.00030
Sc8 0.00046 0.00002 0.00006
Sc9 0.00487 -0.01147 0.00505
Sc10 0.00339 -0.00908 -0.01251
Sb1 0.00620 0.00339 -0.00456
Sb2 -0.00030 0.00044 0.00023
Sb3 0.00477 -0.00228 0.00378
Sb4 -0.00024 -0.00046 -0.00017

Sc1 moved by -0.01500 -0.00001 0.00039; energy -48076.288906
H1 -0.00035 0.00062 0.00057
H2 -0.01158 0.00076 -0.00017
H3 -0.00058 0.00008 0.00060
H4 -0.00002 -0.00001 0.00018
H5 -0.00011 0.00000 -0.00009
H6 -0.00138 -0.00192 -0.00174
H7 -0.00868 0.00005 0.00032
H8 0.00004 -0.00011 0.00025
H9 -0.00081 -0.00016 -0.00002
H10 0.00077 -0.00137 0.00042
H11 0.00079 -0.00114 0.00152
H12 -0.04688 -0.00293 -0.02270
H13 0.00003 0.00007 -0.00026
H14 -0.01496 -0.00434 -0.00263
H15 0.00166 0.00184 0.00175
H16 -0.00199 0.00138 -0.00143
H17 -0.00778 0.00023 0.00011
H18 -0.00055 0.00118 -0.00162
H19 -0.01542 0.00484 0.00405
H20 0.00001 -0.00017 0.00012
H21 -0.00007 -0.00005 -0.00002
H22 -0.00022 -0.00095 -0.00050
H23 -0.00079 -0.00101 -0.00007
H24 -0.00152 0.00014 -0.00042
H25 0.00000 0.00000 0.00001
H26 0.00030 0.00002 0.00012
H27 0.00039 0.00015 0.00033
H28 -0.00058 -0.00013 -0.00075
H29 0.00012 0.00002 0.00016
H30 0.00041 0.00001 -0.00013
H31 -0.00052 0.00044 -0.00010
H32 0.00001 0.00042 0.00046
H33 0.00035 0.00005 0.00048
H34 0.00006 0.00000 -0.00009
H35 -0.00032 -0.00013 -0.00067
H36 -0.00019 -0.00030 -0.00023
H37 -0.00044 -0.00030 0.00037
H38 0.00145 0.00003 0.00008
H39 0.00009 -0.00049 -0.00046
H40 -0.04296 0.00289 0.02332
H41 -0.00004 0.00000 -0.00001
H42 -0.00021 0.00001 -0.00010
Sc1 0.23710 -0.00036 -0.00564
Sc2 -0.00076 0.00002 0.00013
Sc3 0.00027 0.00016 0.00003
Sc4 0.00094 -0.01164 0.00619
Sc5 -0.00394 -0.00825 -0.01313
Sc6 -0.06079 0.00090 0.00260
Sc7 -0.00079 0.00036 0.00000
Sc8 -0.00017 0.00019 0.00007
Sc9 -0.00459 0.01144 -0.00495
Sc10 -0.00368 0.00910 0.01272
Sb1 -0.00652 -0.00376 0.00467
Sb2 0.00002 -0.00039 -0.00007
Sb3 -0.00459 0.00222 -0.00371
Sb4 -0.00004 0.00021 0.00001

Sc1 moved by 0.00353 0.01458 -0.00017; energy -48076.289422
H1 -0.00012 -0.00061 0.00012
H2 0.00280 0.01693 0.00920
H3 0.00096 0.00082 0.00038
H4 0.00003 -0.00001 0.00016
H5 -0.00014 -0.00033 0.00061
H6 -0.00137 -0.00200 -0.00185
H7 0.00210 0.02447 -0.00824
H8 0.00006 -0.00013 0.00028
H9 0.00036 0.00068 -0.00121
H10 0.00092 -0.00028 -0.00009
H11 0.00075 -0.00126 0.00156
H12 0.01087 0.00718 0.00838
H13 0.00001 0.00010 -0.00029
H14 0.01233 0.01792 0.00512
H15 0.00167 0.00196 0.00180
H16 -0.00004 0.00032 0.00060
H17 0.00145 0.00555 0.00008
H18 -0.00045 0.00127 -0.00167
H19 -0.00378 0.01633 0.00419
H20 0.00008 -0.00017 0.00011
H21 -0.00010 -0.00001 0.00000
H22 -0.00044 -0.00023 0.00010
H23 0.00032 0.00021 0.00129
H24 -0.00009 -0.00241 0.00196
H25 -0.00009 -0.00003 0.00000
H26 0.00010 -0.00035 0.00043
H27 0.00025 0.00001 -0.00006
H28 -0.00093 0.00065 0.00061
H29 0.00014 0.00004 0.00008
H30 0.00030 -0.00075 -0.00016
H31 0.00020 -0.00199 -0.00116
H32 -0.00001 0.00045 0.00039
H33 0.00071 -0.00039 0.00108
H34 0.00005 -0.00001 -0.00006
H35 -0.00003 -0.00071 0.00092
H36 -0.00006 -0.00006 0.00008
H37 -0.00007 0.00192 -0.00078
H38 -0.00028 0.00060 -0.00088
H39 0.00011 -0.00052 -0.00038
H40 0.01060 0.00597 -0.00202
H41 -0.00001 0.00005 0.00010
H42 -0.00016 0.00006 -0.00007
Sc1 -0.05564 -0.16014 0.00062
Sc2 -0.00063 -0.00008 -0.01105
Sc3 -0.00014 0.00087 0.00063
Sc4 0.00982 0.02549 -0.00549
Sc5 0.00856 0.00551 0.01143
Sc6 0.01262 -0.00620 -0.00649
Sc7 0.00012 0.00000 -0.00114
Sc8 0.00005 0.00019 -0.00002
Sc9 -0.00896 0.01450 -0.00079
Sc10 -0.00750 0.00095 0.00640
Sb1 0.00964 0.01374 -0.00816
Sb2 -0.00063 0.00063 0.00037
Sb3 -0.00659 0.01323 -0.00707
Sb4 0.00033 0.00008 -0.00005

Sc1 moved by -0.00353 -0.01458 0.00017; energy -48076.289425
H1 -0.00050 0.00036 -0.00021
H2 -0.00312 -0.01830 -0.01040
H3 -0.00121 -0.00074 -0.00045
H4 -0.00001 -0.00003 0.00019
H5 -0.00014 0.00039 -0.00038
H6 -0.00126 -0.00181 -0.00146
H7 -0.00199 -0.02240 0.00709
H8 0.00006 -0.00009 0.00022
H9 -0.00009 -0.00091 0.00110
H10 0.00056 -0.00077 0.00026
H11 0.00067 -0.00092 0.00139
H12 -0.01050 -0.00735 -0.00827
H13 0.00002 0.00006 -0.00019
H14 -0.01044 -0.01695 -0.00502
H15 0.00154 0.00167 0.00151
H16 -0.00139 0.00055 -0.00091
H17 -0.00180 -0.00567 -0.00011
H18 -0.00042 0.00095 -0.00150
H19 0.00379 -0.01597 -0.00415
H20 0.00007 -0.00015 -0.00007
H21 -0.00009 -0.00006 -0.00004
H22 0.00002 0.00034 -0.00032
H23 -0.00064 -0.00019 -0.00136
H24 0.00022 0.00237 -0.00203
H25 -0.00003 -0.00003 0.00005
H26 -0.00007 0.00026 -0.00043
H27 0.00035 0.00018 0.00047
H28 0.00065 -0.00069 -0.00048
H29 0.00014 -0.00001 0.00019
H30 0.00012 0.00070 0.00002
H31 -0.00004 0.00200 0.00097
H32 0.00004 0.00037 0.00051
H33 -0.00054 0.00058 -0.00122
H34 0.00005 0.00003 -0.00011
H35 -0.00022 0.00053 -0.00127
H36 -0.00018 -0.00043 -0.00038
H37 0.00014 -0.00186 0.00071
H38 0.00027 -0.00052 0.00089
H39 0.00003 -0.00045 -0.00053
H40 -0.01051 -0.00644 0.00203
H41 -0.00009 -0.00003 0.00004
H42 -0.00018 0.00005 -0.00009
Sc1 0.05559 0.15926 0.00114
Sc2 -0.00003 0.00035 0.01075
Sc3 -0.00024 -0.00043 -0.00057
Sc4 -0.00928 -0.02521 0.00543
Sc5 -0.00936 -0.00505 -0.01143
Sc6 -0.01280 0.00677 0.00626
Sc7 0.00006 0.00014 0.00141
Sc8 0.00024 0.00000 0.00015
Sc9 0.00913 -0.01456 0.00086
Sc10 0.00711 -0.00074 -0.00600
Sb1 -0.01020 -0.01476 0.00865
Sb2 0.00037 -0.00058 -0.00021
Sb3 0.00677 -0.01348 0.00730
Sb4 -0.00061 -0.00033 -0.00010

Sc1 moved by -0.00010 0.00226 0.01483; energy -48076.289783
H1 -0.00053 0.00011 -0.00030
H2 0.00016 0.00986 0.01542
H3 -0.00052 0.00048 0.00215
H4 0.00002 -0.00019 0.00015
H5 0.00024 -0.00011 0.00031
H6 -0.00131 -0.00208 -0.00178
H7 -0.00009 -0.00935 0.01207
H8 0.00006 -0.00017 0.00030
H9 0.00014 0.00006 0.00024
H10 0.00019 0.00021 0.00043
H11 0.00079 -0.00129 0.00167
H12 0.02110 0.00536 0.02176
H13 0.00002 0.00012 -0.00034
H14 0.00834 0.00747 0.01082
H15 0.00158 0.00200 0.00171
H16 -0.00008 0.00033 0.00044
H17 -0.00064 0.00024 -0.01001
H18 -0.00044 0.00126 -0.00180
H19 -0.00816 0.00874 0.01166
H20 0.00011 -0.00019 -0.00022
H21 -0.00013 0.00000 0.00001
H22 0.00011 -0.00054 0.00066
H23 -0.00014 -0.00082 0.00418
H24 -0.00076 -0.00016 0.00202
H25 -0.00007 -0.00016 0.00001
H26 -0.00035 -0.00023 0.00038
H27 0.00022 -0.00007 -0.00012
H28 0.00039 0.00030 0.00182
H29 0.00013 0.00005 0.00002
H30 0.00020 -0.00061 -0.00055
H31 0.00012 -0.00495 -0.00064
H32 -0.00007 0.00047 0.00037
H33 0.00091 -0.00135 0.00269
H34 0.00006 -0.00004 -0.00006
H35 0.00008 -0.00083 0.00166
H36 0.00002 0.00004 -0.00008
H37 -0.00076 0.00329 -0.00344
H38 -0.00006 0.00116 0.00065
H39 0.00020 -0.00051 -0.00034
H40 -0.02230 0.00557 0.02385
H41 -0.00015 0.00001 0.00016
H42 -0.00013 0.00012 -0.00011
Sc1 0.00582 -0.02624 -0.11713
Sc2 -0.00027 -0.01004 0.00378
Sc3 -0.00039 0.00064 0.00018
Sc4 -0.00257 0.00784 -0.01021
Sc5 0.01912 0.01170 0.00964
Sc6 -0.00314 -0.00646 -0.00862
Sc7 -0.00009 -0.00075 -0.00173
Sc8 0.00028 0.00057 0.00004
Sc9 0.00245 0.00221 -0.00772
Sc10 -0.01924 0.01310 0.01103
Sb1 -0.00758 -0.00880 0.01328
Sb2 -0.00021 0.00003 -0.00155
Sb3 0.00745 -0.00685 0.01282
Sb4 -0.00012 -0.00055 -0.00164

Sc1 moved by 0.00010 -0.00226 -0.01483; energy -48076.289763
H1 -0.00009 -0.00037 0.00023
H2 -0.00042 -0.01099 -0.01630
H3 0.00025 -0.00037 -0.00224
H4 0.00000 0.00014 0.00020
H5 -0.00053 0.00017 -0.00008
H6 -0.00132 -0.00173 -0.00154
H7 0.00023 0.00943 -0.01212
H8 0.00006 -0.00005 0.00019
H9 0.00012 -0.00032 -0.00044
H10 0.00130 -0.00127 -0.00024
H11 0.00063 -0.00089 0.00127
H12 -0.02116 -0.00558 -0.02173
H13 0.00001 0.00005 -0.00014
H14 -0.00752 -0.00742 -0.01104
H15 0.00163 0.00163 0.00161
H16 -0.00136 0.00055 -0.00075
H17 0.00028 -0.00046 0.00906
H18 -0.00043 0.00097 -0.00137
H19 0.00830 -0.00854 -0.01164
H20 0.00003 -0.00013 0.00027
H21 -0.00006 -0.00008 -0.00005
H22 -0.00053 0.00064 -0.00088
H23 -0.00015 0.00084 -0.00423
H24 0.00092 0.00010 -0.00202
H25 -0.00005 0.00010 0.00003
H26 0.00038 0.00015 -0.00038
H27 0.00038 0.00026 0.00052
H28 -0.00066 -0.00031 -0.00171
H29 0.00015 -0.00001 0.00024
H30 0.00023 0.00055 0.00043
H31 0.00004 0.00478 0.00045
H32 0.00009 0.00035 0.00053
H33 -0.00074 0.00154 -0.00281
H34 0.00004 0.00005 -0.00011
H35 -0.00034 0.00062 -0.00199
H36 -0.00026 -0.00053 -0.00020
H37 0.00080 -0.00316 0.00324
H38 0.00004 -0.00111 -0.00066
H39 -0.00005 -0.00047 -0.00056
H40 0.02336 -0.00600 -0.02430
H41 0.00005 0.00001 -0.00002
H42 -0.00021 -0.00002 -0.00004
Sc1 -0.00570 0.02861 0.12061
Sc2 -0.00039 0.01033 -0.00413
Sc3 0.00002 -0.00019 -0.00009
Sc4 0.00283 -0.00769 0.01035
Sc5 -0.02011 -0.01150 -0.00984
Sc6 0.00294 0.00689 0.00834
Sc7 0.00027 0.00089 0.00201
Sc8 0.00000 -0.00038 0.00009
Sc9 -0.00210 -0.00242 0.00782
Sc10 0.01911 -0.01321 -0.01096
Sb1 0.00740 0.00844 -0.01334
Sb2 -0.00006 0.00001 0.00172
Sb3 -0.00746 0.00679 -0.01284
Sb4 -0.00017 0.00029 0.00149

Sc2 moved by 0.01500 0.00001 -0.00039; energy -48076.288921
H1 0.00386 -0.00040 -0.00026
H2 0.00074 0.00022 0.00029
H3 0.03881 -0.00388 -0.01848
H4 -0.00063 0.00036 0.00013
H5 0.02439 0.01061 -0.01281
H6 -0.00132 -0.00191 -0.00166
H7 0.00935 -0.00008 -0.00036
H8 0.00017 -0.00011 0.00026
H9 0.00016 -0.00051 -0.00089
H10 0.00077 -0.00055 0.00009
H11 0.00070 -0.00109 0.00151
H12 0.00055 -0.00056 0.00014
H13 -0.00006 0.00010 -0.00026
H14 0.00074 0.00029 0.00002
H15 0.00161 0.00183 0.00166
H16 -0.00075 0.00044 -0.00018
H17 0.00833 -0.00005 -0.00017
H18 -0.00043 0.00112 -0.00160
H19 0.00053 -0.00030 -0.00011
H20 0.00256 -0.00038 0.00014
H21 0.00029 -0.00047 -0.00043
H22 -0.00087 -0.00002 -0.00004
H23 0.00011 -0.00017 -0.00070
H24 0.01026 -0.00024 -0.00020
H25 0.00014 0.00025 0.00039
H26 0.02068 -0.00823 0.00826
H27 0.00030 0.00009 0.00020
H28 0.04228 0.00339 0.01751
H29 0.00025 0.00002 0.00011
H30 -0.00001 0.00009 0.00060
H31 0.00007 0.00001 -0.00007
H32 0.00002 0.00043 0.00032
H33 -0.00092 0.00044 -0.00027
H34 -0.00006 0.00000 -0.00006
H35 -0.00131 -0.00013 -0.00025
H36 -0.00012 -0.00023 -0.00013
H37 0.00004 0.00002 -0.00002
H38 -0.00121 0.00000 -0.00002
H39 0.00006 -0.00048 -0.00032
H40 0.00042 0.00029 -0.00011
H41 -0.00241 -0.00006 -0.00012
H42 -0.00013 -0.00027 -0.00025
Sc1 0.00052 -0.00003 0.00001
Sc2 -0.23488 -0.00267 0.00677
Sc3 -0.00124 0.00978 -0.00368
Sc4 0.00382 0.00701 0.01275
Sc5 0.00085 0.00665 -0.00291
Sc6 0.00131 0.00042 0.00006
Sc7 0.06042 0.00027 -0.00170
Sc8 0.00445 -0.00895 0.00403
Sc9 0.00307 -0.00605 -0.01121
Sc10 0.00170 -0.00595 0.00321
Sb1 0.00071 -0.00021 -0.00009
Sb2 0.00233 -0.00037 0.00122
Sb3 -0.00073 -0.00020 -0.00010
Sb4 -0.00025 0.00043 -0.00034

Sc2 moved by -0.01500 -0.00001 0.00039; energy -48076.288932
H1 -0.00448 -0.00019 0.00029
H2 -0.00097 -0.00017 -0.00031
H3 -0.04197 0.00437 0.02004
H4 0.00065 -0.00041 0.00022
H5 -0.02282 -0.00982 0.01191
H6 -0.00131 -0.00190 -0.00166
H7 -0.00920 0.00014 0.00027
H8 -0.00005 -0.00011 0.00023
H9 0.00008 0.00024 0.00079
H10 0.00071 -0.00051 0.00008
H11 0.00072 -0.00108 0.00143
H12 -0.00001 0.00041 0.00001
H13 0.00009 0.00007 -0.00021
H14 -0.00011 -0.00024 -0.00020
H15 0.00161 0.00181 0.00166
H16 -0.00069 0.00044 -0.00014
H17 -0.00868 0.00007 -0.00006
H18 -0.00044 0.00111 -0.00156
H19 -0.00011 0.00040 0.00012
H20 -0.00241 0.00006 -0.00010
H21 -0.00047 0.00039 0.00039
H22 0.00046 0.00017 -0.00021
H23 -0.00041 0.00025 0.00062
H24 -0.01010 0.00015 0.00016
H25 -0.00026 -0.00031 -0.00035
H26 -0.02238 0.00883 -0.00922
H27 0.00030 0.00010 0.00020
H28 -0.03948 -0.00310 -0.01596
H29 0.00003 0.00001 0.00016
H30 0.00046 -0.00015 -0.00074
H31 0.00008 0.00000 -0.00009
H32 0.00001 0.00039 0.00058
H33 0.00109 -0.00017 0.00014
H34 0.00015 0.00002 -0.00011
H35 0.00104 -0.00007 -0.00007
H36 -0.00012 -0.00026 -0.00016
H37 0.00002 0.00001 -0.00004
H38 0.00120 0.00008 0.00004
H39 0.00009 -0.00050 -0.00058
H40 -0.00021 -0.00061 -0.00005
H41 0.00230 0.00012 0.00024
H42 -0.00020 0.00038 0.00010
Sc1 -0.00035 0.00023 0.00006
Sc2 0.23407 0.00084 -0.00757
Sc3 0.00100 -0.00932 0.00357
Sc4 -0.00347 -0.00689 -0.01240
Sc5 -0.00155 -0.00636 0.00311
Sc6 -0.00148 0.00007 -0.00014
Sc7 -0.06034 0.00006 0.00180
Sc8 -0.00432 0.00917 -0.00402
Sc9 -0.00279 0.00585 0.01148
Sc10 -0.00212 0.00591 -0.00275
Sb1 -0.00077 0.00007 0.00001
Sb2 -0.00279 0.00034 -0.00119
Sb3 0.00063 0.00029 0.00006
Sb4 0.00013 -0.00073 0.00009

Sc2 moved by 0.00353 0.01458 -0.00017; energy -48076.289552
H1 0.00091 0.00091 0.00288
H2 -0.00073 -0.00325 0.00116
H3 0.00629 0.00575 -0.00119
H4 -0.00034 -0.00054 -0.00021
H5 0.01936 0.01321 -0.01499
H6 -0.00131 -0.00192 -0.00166
H7 0.00207 0.00901 -0.00223
H8 0.00008 -0.00022 0.00024
H9 -0.00087 0.00010 -0.00220
H10 0.00075 -0.00053 0.00006
H11 0.00071 -0.00109 0.00151
H12 -0.00085 -0.00046 -0.00031
H13 0.00000 0.00020 -0.00025
H14 0.00046 0.00047 -0.00011
H15 0.00161 0.00184 0.00166
H16 -0.00074 0.00044 -0.00016
H17 0.00090 0.03222 -0.01185
H18 -0.00043 0.00112 -0.00160
H19 0.00021 0.00053 -0.00026
H20 0.00072 -0.00175 0.00243
H21 0.00028 -0.00001 0.00015
H22 -0.00030 0.00046 -0.00124
H23 0.00076 -0.00067 -0.00011
H24 0.00243 0.01607 0.00594
H25 0.00010 -0.00016 -0.00011
H26 -0.00846 0.00812 -0.00857
H27 0.00030 0.00009 0.00023
H28 0.01203 0.00757 0.00620
H29 0.00016 0.00019 0.00015
H30 0.00109 -0.00167 -0.00068
H31 0.00008 0.00002 -0.00007
H32 0.00003 0.00040 0.00058
H33 0.00013 0.00066 0.00071
H34 0.00004 -0.00016 -0.00006
H35 -0.00026 0.00036 -0.00048
H36 -0.00013 -0.00023 -0.00017
H37 0.00004 0.00002 -0.00001
H38 0.00000 0.00079 0.00012
H39 0.00006 -0.00051 -0.00057
H40 0.00121 0.00024 0.00030
H41 -0.00061 0.00069 -0.00037
H42 -0.00035 0.00023 0.00014
Sc1 -0.00001 -0.00021 -0.00990
Sc2 -0.05705 -0.14121 0.02004
Sc3 0.01010 0.01037 -0.00798
Sc4 0.00950 0.00373 0.01137
Sc5 0.00746 0.02616 0.00240
Sc6 0.00018 0.00026 -0.00080
Sc7 0.01456 -0.00385 0.00231
Sc8 -0.00892 0.00712 -0.00338
Sc9 -0.00667 -0.00104 0.00547
Sc10 -0.00678 0.00885 0.00111
Sb1 -0.00016 -0.00073 -0.00023
Sb2 0.00228 0.00138 0.00323
Sb3 -0.00004 -0.00096 0.00076
Sb4 -0.00185 0.00160 0.00048

Sc2 moved by -0.00353 -0.01458 0.00017; energy -48076.289543
H1 -0.00150 -0.00034 -0.00321
H2 0.00049 0.00325 -0.00117
H3 -0.00650 -0.00565 0.00101
H4 0.00036 0.00049 0.00055
H5 -0.01900 -0.01315 0.01469
H6 -0.00132 -0.00188 -0.00167
H7 -0.00191 -0.00890 0.00208
H8 0.00004 0.00001 0.00026
H9 0.00109 -0.00046 0.00214
H10 0.00073 -0.00053 0.00011
H11 0.00071 -0.00108 0.00143
H12 0.00141 0.00029 0.00045
H13 0.00003 -0.00004 -0.00022
H14 0.00017 -0.00043 -0.00008
H15 0.00161 0.00179 0.00166
H16 -0.00069 0.00044 -0.00016
H17 -0.00115 -0.03500 0.01312
H18 -0.00044 0.00111 -0.00157
H19 0.00022 -0.00045 0.00026
H20 -0.00056 0.00140 -0.00229
H21 -0.00046 -0.00007 -0.00018
H22 -0.00012 -0.00030 0.00101
H23 -0.00105 0.00073 0.00003
H24 -0.00228 -0.01506 -0.00510
H25 -0.00022 0.00010 0.00014
H26 0.00856 -0.00843 0.00860
H27 0.00030 0.00011 0.00017
H28 -0.01228 -0.00781 -0.00617
H29 0.00012 -0.00016 0.00012
H30 -0.00065 0.00160 0.00053
H31 0.00008 -0.00001 -0.00009
H32 0.00000 0.00042 0.00032
H33 0.00004 -0.00042 -0.00086
H34 0.00006 0.00017 -0.00011
H35 0.00000 -0.00056 0.00016
H36 -0.00011 -0.00026 -0.00012
H37 0.00002 0.00002 -0.00006
H38 0.00000 -0.00074 -0.00013
H39 0.00008 -0.00046 -0.00033
H40 -0.00101 -0.00058 -0.00047
H41 0.00050 -0.00065 0.00049
H42 0.00001 -0.00012 -0.00029
Sc1 0.00018 0.00031 0.01011
Sc2 0.05549 0.14338 -0.02129
Sc3 -0.01021 -0.00969 0.00769
Sc4 -0.00913 -0.00368 -0.01101
Sc5 -0.00828 -0.02576 -0.00197
Sc6 -0.00036 0.00023 0.00073
Sc7 -0.01433 0.00404 -0.00200
Sc8 0.00899 -0.00686 0.00328
Sc9 0.00698 0.00073 -0.00534
Sc10 0.00642 -0.00893 -0.00056
Sb1 0.00009 0.00059 0.00014
Sb2 -0.00284 -0.00173 -0.00337
Sb3 -0.00006 0.00105 -0.00080
Sb4 0.00171 -0.00208 -0.00075

Sc2 moved by -0.00010 0.00226 0.01483; energy -48076.289683
H1 -0.00057 0.00205 0.00614
H2 -0.00098 -0.00099 0.00213
H3 -0.01695 0.00543 0.02304
H4 0.00046 -0.00049 0.00018
H5 -0.01712 -0.01078 0.01551
H6 -0.00118 -0.00177 -0.00151
H7 0.00008 -0.00277 -0.00047
H8 0.00007 -0.00008 0.00028
H9 0.00007 0.00260 0.00460
H10 0.00064 -0.00049 0.00020
H11 0.00068 -0.00102 0.00138
H12 0.00120 0.00061 0.00277
H13 0.00001 0.00003 -0.00021
H14 -0.00175 0.00181 -0.00082
H15 0.00148 0.00168 0.00150
H16 -0.00051 0.00039 -0.00005
H17 -0.00012 -0.00643 0.01026
H18 -0.00039 0.00101 -0.00149
H19 0.00232 0.00186 -0.00084
H20 0.00008 0.00316 -0.00115
H21 -0.00043 -0.00008 0.00013
H22 -0.00022 0.00122 0.00350
H23 0.00085 -0.00222 0.00241
H24 0.00019 0.00568 0.01186
H25 -0.00076 -0.00005 0.00028
H26 0.01525 -0.00954 0.01328
H27 0.00034 0.00022 0.00037
H28 0.01412 0.00401 0.02008
H29 0.00015 -0.00009 0.00003
H30 0.00054 0.00179 0.00563
H31 0.00004 -0.00003 -0.00012
H32 -0.00001 0.00043 0.00039
H33 0.00041 -0.00161 0.00299
H34 0.00004 0.00009 -0.00014
H35 0.00006 0.00019 0.00048
H36 -0.00014 -0.00035 -0.00033
H37 0.00002 -0.00001 -0.00014
H38 0.00020 -0.00097 0.00389
H39 0.00009 -0.00044 -0.00041
H40 -0.00062 0.00040 0.00267
H41 -0.00020 0.00034 0.00147
H42 0.00051 0.00033 0.00010
Sc1 0.00000 -0.01097 0.00420
Sc2 0.00466 -0.00399 -0.13518
Sc3 -0.00573 -0.00685 0.00003
Sc4 0.01876 0.01113 0.01280
Sc5 -0.00482 0.00293 -0.01585
Sc6 -0.00007 -0.00200 -0.00323
Sc7 -0.00202 0.00113 -0.01567
Sc8 0.00463 -0.00643 0.00072
Sc9 -0.01791 0.01071 0.01425
Sc10 0.00312 -0.00261 -0.01247
Sb1 0.00010 -0.00025 0.00021
Sb2 0.00484 0.00784 0.01148
Sb3 0.00007 -0.00086 -0.00090
Sb4 -0.00356 0.00506 0.00971

Sc2 moved by 0.00010 -0.00226 -0.01483; energy -48076.289704
H1 -0.00003 -0.00240 -0.00606
H2 0.00075 0.00104 -0.00217
H3 0.01597 -0.00524 -0.02277
H4 -0.00045 0.00044 0.00016
H5 0.01743 0.01109 -0.01530
H6 -0.00145 -0.00204 -0.00182
H7 0.00012 0.00293 0.00215
H8 0.00005 -0.00014 0.00022
H9 0.00020 -0.00283 -0.00471
H10 0.00085 -0.00056 -0.00003
H11 0.00075 -0.00115 0.00156
H12 -0.00067 -0.00079 -0.00259
H13 0.00002 0.00013 -0.00027
H14 0.00238 -0.00177 0.00065
H15 0.00174 0.00195 0.00182
H16 -0.00093 0.00049 -0.00027
H17 -0.00022 0.00638 -0.01034
H18 -0.00048 0.00121 -0.00168
H19 -0.00190 -0.00177 0.00087
H20 0.00007 -0.00364 0.00129
H21 0.00025 0.00000 -0.00016
H22 -0.00021 -0.00106 -0.00375
H23 -0.00115 0.00228 -0.00249
H24 -0.00001 -0.00489 -0.01100
H25 0.00065 -0.00002 -0.00024
H26 -0.01561 0.00962 -0.01319
H27 0.00026 -0.00003 0.00003
H28 -0.01393 -0.00398 -0.01980
H29 0.00013 0.00012 0.00024
H30 -0.00010 -0.00187 -0.00577
H31 0.00011 0.00004 -0.00004
H32 0.00004 0.00039 0.00051
H33 -0.00025 0.00187 -0.00317
H34 0.00005 -0.00007 -0.00003
H35 -0.00033 -0.00040 -0.00079
H36 -0.00010 -0.00015 0.00005
H37 0.00005 0.00004 0.00007
H38 -0.00021 0.00103 -0.00390
H39 0.00006 -0.00054 -0.00049
H40 0.00084 -0.00076 -0.00282
H41 0.00009 -0.00029 -0.00135
H42 -0.00086 -0.00023 -0.00025
Sc1 0.00016 0.01114 -0.00398
Sc2 -0.00534 0.00288 0.13128
Sc3 0.00554 0.00740 0.00002
Sc4 -0.01827 -0.01092 -0.01225
Sc5 0.00412 -0.00242 0.01601
Sc6 -0.00009 0.00251 0.00312
Sc7 0.00221 -0.00100 0.01617
Sc8 -0.00451 0.00679 -0.00063
Sc9 0.01802 -0.01083 -0.01375
Sc10 -0.00354 0.00277 0.01296
Sb1 -0.00012 0.00014 -0.00025
Sb2 -0.00552 -0.00817 -0.01167
Sb3 -0.00020 0.00095 0.00085
Sb4 0.00363 -0.00569 -0.01022

Sc3 moved by 0.01500 0.00001 -0.00039; energy -48076.289192
H1 0.02241 0.00430 -0.01209
H2 0.00066 -0.00008 0.00005
H3 -0.00034 0.00022 0.00021
H4 0.00334 -0.00192 0.00189
H5 0.01151 0.00254 -0.00406
H6 -0.00131 -0.00188 -0.00167
H7 0.00013 -0.00021 0.00043
H8 0.00027 -0.00041 0.00001
H9 0.01043 0.00068 -0.00042
H10 0.00072 -0.00052 0.00009
H11 0.00070 -0.00107 0.00148
H12 -0.00004 0.00030 0.00111
H13 -0.00012 0.00029 0.00002
H14 0.00044 0.00004 -0.00017
H15 0.00159 0.00179 0.00168
H16 -0.00071 0.00042 -0.00015
H17 0.00078 -0.00081 0.00024
H18 -0.00043 0.00110 -0.00159
H19 0.00012 0.00006 0.00013
H20 0.03193 0.00938 0.01074
H21 -0.00188 0.00119 0.00034
H22 0.00561 -0.00231 0.00278
H23 -0.00025 0.00014 0.00005
H24 0.00053 -0.00057 0.00125
H25 0.00048 -0.00056 0.00654
H26 -0.00009 -0.00065 0.00146
H27 0.00031 0.00009 0.00023
H28 0.00069 -0.00013 -0.00009
H29 0.00033 -0.00039 -0.00016
H30 0.00012 -0.00062 0.00026
H31 0.00008 0.00001 -0.00008
H32 -0.00003 0.00036 0.00021
H33 0.00051 0.00066 -0.00197
H34 -0.00011 0.00038 0.00006
H35 -0.00015 0.00013 -0.00043
H36 -0.00010 -0.00022 -0.00014
H37 0.00003 0.00000 -0.00003
H38 -0.00152 0.00080 -0.00048
H39 0.00013 -0.00040 -0.00031
H40 -0.00013 -0.00049 -0.00117
H41 0.01576 -0.00662 -0.00672
H42 0.00512 0.00211 -0.00662
Sc1 -0.00038 0.00021 -0.00017
Sc2 -0.00157 0.01095 -0.00741
Sc3 -0.19842 -0.00213 0.00872
Sc4 -0.00150 0.00023 0.00020
Sc5 0.00238 -0.00691 -0.01193
Sc6 0.00051 0.00019 0.00012
Sc7 0.00808 -0.01955 0.01261
Sc8 0.06444 0.00089 -0.00638
Sc9 0.00143 -0.00037 0.00008
Sc10 0.00152 0.00749 0.01175
Sb1 0.00016 -0.00021 0.00002
Sb2 0.00766 -0.00903 0.00005
Sb3 0.00008 0.00008 -0.00022
Sb4 0.00807 0.01103 -0.00041

Sc3 moved by -0.01500 -0.00001 0.00039; energy -48076.289188
H1 -0.02502 -0.00484 0.01347
H2 -0.00089 0.00014 -0.00009
H3 0.00005 -0.00011 -0.00032
H4 -0.00329 0.00185 -0.00153
H5 -0.01180 -0.00199 0.00403
H6 -0.00132 -0.00193 -0.00165
H7 0.00002 0.00026 -0.00052
H8 -0.00015 0.00019 0.00049
H9 -0.01022 -0.00123 -0.00011
H10 0.00076 -0.00054 0.00008
H11 0.00072 -0.00111 0.00146
H12 0.00056 -0.00047 -0.00092
H13 0.00015 -0.00012 -0.00049
H14 0.00018 0.00002 -0.00002
H15 0.00162 0.00185 0.00164
H16 -0.00072 0.00046 -0.00016
H17 -0.00113 0.00066 -0.00035
H18 -0.00044 0.00113 -0.00158
H19 0.00031 0.00004 -0.00012
H20 -0.03411 -0.01054 -0.01164
H21 0.00166 -0.00124 -0.00037
H22 -0.00503 0.00227 -0.00236
H23 -0.00005 -0.00008 -0.00011
H24 -0.00036 0.00052 -0.00127
H25 -0.00049 0.00046 -0.00647
H26 0.00016 0.00052 -0.00144
H27 0.00029 0.00010 0.00017
H28 -0.00093 0.00010 0.00016
H29 -0.00005 0.00042 0.00042
H30 0.00029 0.00061 -0.00030
H31 0.00008 -0.00001 -0.00008
H32 0.00005 0.00046 0.00069
H33 -0.00035 -0.00043 0.00180
H34 0.00020 -0.00037 -0.00023
H35 -0.00011 -0.00033 0.00009
H36 -0.00014 -0.00027 -0.00015
H37 0.00003 0.00003 -0.00003
H38 0.00150 -0.00071 0.00047
H39 0.00002 -0.00058 -0.00059
H40 0.00034 0.00014 0.00102
H41 -0.01447 0.00578 0.00668
H42 -0.00558 -0.00203 0.00644
Sc1 0.00054 -0.00008 0.00031
Sc2 0.00087 -0.01078 0.00732
Sc3 0.20005 0.00423 -0.00976
Sc4 0.00176 -0.00014 0.00002
Sc5 -0.00326 0.00735 0.01211
Sc6 -0.00067 0.00025 -0.00021
Sc7 -0.00775 0.01955 -0.01210
Sc8 -0.06425 -0.00083 0.00670
Sc9 -0.00109 0.00016 0.00008
Sc10 -0.00175 -0.00728 -0.01116
Sb1 -0.00023 0.00006 -0.00011
Sb2 -0.00824 0.00935 0.00012
Sb3 -0.00018 0.00000 0.00017
Sb4 -0.00813 -0.01094 0.00025

Sc3 moved by 0.00353 0.01458 -0.00017; energy -48076.289144
H1 0.00738 0.01070 -0.00478
H2 0.00006 -0.00021 -0.00083
H3 -0.00050 0.00045 0.00085
H4 0.00115 -0.00023 0.00100
H5 0.00208 0.05386 -0.03650
H6 -0.00130 -0.00186 -0.00163
H7 0.00005 -0.00006 0.00051
H8 -0.00007 0.00024 0.00026
H9 0.00269 0.01218 0.01786
H10 0.00072 -0.00052 0.00010
H11 0.00071 -0.00108 0.00141
H12 0.00036 0.00016 0.00051
H13 0.00007 -0.00017 -0.00015
H14 0.00035 -0.00004 -0.00003
H15 0.00159 0.00177 0.00163
H16 -0.00072 0.00042 -0.00016
H17 -0.00028 0.00060 0.00056
H18 -0.00043 0.00109 -0.00154
H19 0.00020 -0.00001 0.00010
H20 0.02373 0.01561 0.00956
H21 -0.00085 0.00015 -0.00037
H22 -0.00162 0.00741 -0.00066
H23 -0.00012 0.00014 -0.00043
H24 0.00044 0.00021 0.00007
H25 0.00035 0.00084 0.00382
H26 0.00072 0.00161 0.00068
H27 0.00031 0.00016 0.00023
H28 -0.00008 0.00020 0.00128
H29 0.00013 -0.00035 0.00020
H30 0.00019 0.00164 0.00083
H31 0.00008 0.00002 -0.00007
H32 0.00004 0.00042 0.00016
H33 0.00006 0.00049 -0.00077
H34 0.00017 0.00041 -0.00006
H35 -0.00008 0.00001 -0.00016
H36 -0.00012 -0.00029 -0.00017
H37 0.00003 -0.00003 -0.00004
H38 0.00008 -0.00044 -0.00038
H39 0.00008 -0.00041 -0.00028
H40 -0.00008 -0.00015 -0.00011
H41 -0.00352 0.01391 0.00075
H42 0.00174 0.00323 -0.00660
Sc1 0.00004 0.00074 0.00031
Sc2 0.00845 0.01039 -0.00979
Sc3 -0.04914 -0.19915 0.03382
Sc4 -0.00022 -0.00118 0.00026
Sc5 -0.00417 -0.00188 0.00127
Sc6 -0.00002 0.00041 0.00006
Sc7 -0.01321 0.01428 -0.01252
Sc8 0.01158 -0.00346 -0.00361
Sc9 0.00033 -0.00067 -0.00006
Sc10 0.00455 0.00205 0.00617
Sb1 0.00005 -0.00005 -0.00027
Sb2 -0.01609 0.02699 -0.00222
Sb3 -0.00006 0.00021 -0.00014
Sb4 0.02212 0.02919 -0.00002

Sc3 moved by -0.00353 -0.01458 0.00017; energy -48076.289135
H1 -0.00816 -0.01103 0.00493
H2 -0.00029 0.00028 0.00081
H3 0.00021 -0.00033 -0.00095
H4 -0.00112 0.00018 -0.00063
H5 -0.00225 -0.05689 0.03955
H6 -0.00133 -0.00195 -0.00169
H7 0.00010 0.00011 -0.00063
H8 0.00019 -0.00045 0.00023
H9 -0.00242 -0.01245 -0.01754
H10 0.00076 -0.00054 0.00007
H11 0.00072 -0.00110 0.00153
H12 0.00016 -0.00032 -0.00030
H13 -0.00004 0.00032 -0.00032
H14 0.00026 0.00010 -0.00016
H15 0.00163 0.00186 0.00169
H16 -0.00072 0.00046 -0.00015
H17 -0.00007 -0.00075 -0.00063
H18 -0.00044 0.00114 -0.00162
H19 0.00024 0.00012 -0.00010
H20 -0.02470 -0.01590 -0.00996
H21 0.00066 -0.00022 0.00032
H22 0.00123 -0.00714 0.00046
H23 -0.00018 -0.00009 0.00036
H24 -0.00028 -0.00027 -0.00008
H25 -0.00038 -0.00084 -0.00377
H26 -0.00073 -0.00171 -0.00070
H27 0.00029 0.00003 0.00017
H28 -0.00018 -0.00022 -0.00117
H29 0.00016 0.00037 0.00007
H30 0.00027 -0.00164 -0.00096
H31 0.00008 -0.00002 -0.00010
H32 -0.00001 0.00040 0.00072
H33 0.00010 -0.00026 0.00063
H34 -0.00008 -0.00039 -0.00011
H35 -0.00018 -0.00022 -0.00019
H36 -0.00012 -0.00020 -0.00012
H37 0.00003 0.00006 -0.00002
H38 -0.00010 0.00053 0.00038
H39 0.00006 -0.00056 -0.00062
H40 0.00031 -0.00018 0.00000
H41 0.00375 -0.01405 -0.00051
H42 -0.00214 -0.00326 0.00633
Sc1 0.00013 -0.00060 -0.00020
Sc2 -0.00915 -0.01027 0.00993
Sc3 0.04883 0.20043 -0.03710
Sc4 0.00049 0.00128 -0.00005
Sc5 0.00352 0.00219 -0.00123
Sc6 -0.00015 0.00004 -0.00017
Sc7 0.01355 -0.01414 0.01291
Sc8 -0.01118 0.00347 0.00375
Sc9 0.00000 0.00045 0.00021
Sc10 -0.00495 -0.00204 -0.00569
Sb1 -0.00011 -0.00010 0.00017
Sb2 0.01501 -0.02606 0.00236
Sb3 -0.00005 -0.00013 0.00009
Sb4 -0.02122 -0.02755 -0.00029

Sc3 moved by -0.00010 0.00226 0.01483; energy -48076.289329
H1 -0.01528 -0.00142 0.02159
H2 -0.00003 -0.00043 -0.00151
H3 -0.00036 -0.00003 0.00047
H4 0.00094 -0.00047 0.00157
H5 -0.00201 -0.02713 0.02315
H6 -0.00125 -0.00173 -0.00144
H7 -0.00005 0.00024 0.00081
H8 -0.00010 0.00024 -0.00024
H9 -0.00037 0.01661 0.04719
H10 0.00074 -0.00052 0.00011
H11 0.00075 -0.00107 0.00130
H12 0.00041 -0.00023 -0.00050
H13 0.00016 -0.00029 0.00043
H14 0.00033 -0.00008 -0.00031
H15 0.00157 0.00163 0.00144
H16 -0.00072 0.00035 -0.00020
H17 -0.00003 -0.00024 0.00172
H18 -0.00043 0.00104 -0.00144
H19 0.00013 -0.00009 -0.00011
H20 0.01069 0.00691 0.02101
H21 -0.00099 0.00049 0.00007
H22 0.00123 -0.00002 0.01150
H23 -0.00038 0.00090 -0.00114
H24 -0.00026 0.00042 0.00100
H25 0.01061 0.00543 0.01003
H26 0.00081 0.00090 0.00163
H27 0.00047 0.00033 0.00009
H28 0.00046 -0.00124 0.00194
H29 0.00008 -0.00029 0.00064
H30 -0.00071 -0.00009 0.00283
H31 0.00004 0.00006 -0.00003
H32 0.00009 0.00033 -0.00018
H33 0.00063 0.00051 -0.00002
H34 0.00020 0.00048 -0.00030
H35 -0.00013 0.00008 0.00008
H36 -0.00028 -0.00055 0.00002
H37 0.00004 -0.00014 -0.00014
H38 0.00016 -0.00275 0.00007
H39 0.00016 -0.00019 0.00002
H40 -0.00013 -0.00049 -0.00080
H41 -0.00728 0.00193 0.01302
H42 -0.00797 -0.00469 0.00339
Sc1 0.00009 0.00077 0.00015
Sc2 -0.00247 -0.00591 -0.00023
Sc3 0.00563 0.00188 -0.18387
Sc4 -0.00009 -0.00208 0.00023
Sc5 -0.01096 0.00647 0.01160
Sc6 -0.00006 0.00041 0.00064
Sc7 0.00271 -0.00312 0.00065
Sc8 0.00167 -0.00205 -0.01251
Sc9 0.00051 -0.00117 -0.00012
Sc10 0.01095 0.00769 0.01159
Sb1 0.00034 -0.00015 -0.00066
Sb2 0.00029 0.00073 0.00625
Sb3 -0.00040 0.00019 -0.00021
Sb4 -0.00012 0.00161 0.00769

Sc3 moved by 0.00010 -0.00226 -0.01483; energy -48076.289346
H1 0.01378 0.00105 -0.02108
H2 -0.00020 0.00051 0.00154
H3 0.00006 0.00014 -0.00058
H4 -0.00090 0.00042 -0.00122
H5 0.00165 0.02639 -0.02297
H6 -0.00138 -0.00208 -0.00188
H7 0.00021 -0.00018 -0.00091
H8 0.00023 -0.00046 0.00075
H9 0.00072 -0.01512 -0.04317
H10 0.00075 -0.00054 0.00006
H11 0.00068 -0.00111 0.00164
H12 0.00011 0.00007 0.00070
H13 -0.00013 0.00046 -0.00091
H14 0.00029 0.00014 0.00012
H15 0.00164 0.00200 0.00188
H16 -0.00071 0.00053 -0.00011
H17 -0.00031 0.00011 -0.00179
H18 -0.00044 0.00118 -0.00173
H19 0.00030 0.00020 0.00012
H20 -0.01100 -0.00731 -0.02110
H21 0.00079 -0.00057 -0.00010
H22 -0.00124 0.00013 -0.01135
H23 0.00008 -0.00085 0.00106
H24 0.00042 -0.00046 -0.00100
H25 -0.01073 -0.00540 -0.01118
H26 -0.00078 -0.00097 -0.00164
H27 0.00013 -0.00014 0.00031
H28 -0.00069 0.00120 -0.00184
H29 0.00020 0.00032 -0.00038
H30 0.00113 0.00005 -0.00296
H31 0.00012 -0.00005 -0.00013
H32 -0.00006 0.00049 0.00108
H33 -0.00047 -0.00028 -0.00011
H34 -0.00011 -0.00047 0.00014
H35 -0.00013 -0.00028 -0.00043
H36 0.00004 0.00007 -0.00030
H37 0.00003 0.00018 0.00008
H38 -0.00018 0.00284 -0.00009
H39 -0.00002 -0.00079 -0.00092
H40 0.00036 0.00015 0.00069
H41 0.00728 -0.00186 -0.01279
H42 0.00755 0.00475 -0.00443
Sc1 0.00008 -0.00065 -0.00003
Sc2 0.00181 0.00603 0.00006
Sc3 -0.00502 -0.00208 0.18038
Sc4 0.00036 0.00220 -0.00004
Sc5 0.01014 -0.00596 -0.01118
Sc6 -0.00011 0.00003 -0.00075
Sc7 -0.00255 0.00326 -0.00031
Sc8 -0.00142 0.00226 0.01263
Sc9 -0.00018 0.00095 0.00030
Sc10 -0.01127 -0.00748 -0.01088
Sb1 -0.00041 0.00000 0.00058
Sb2 -0.00043 -0.00092 -0.00611
Sb3 0.00031 -0.00011 0.00018
Sb4 -0.00033 -0.00204 -0.00793

Sc4 moved by 0.01500 0.00001 -0.00039; energy -48076.289174
H1 -0.00016 0.00014 -0.00120
H2 0.00763 -0.00143 -0.00023
H3 -0.00034 0.00051 0.00005
H4 0.00002 -0.00009 0.00021
H5 0.00041 0.00002 0.00011
H6 -0.00115 -0.00182 -0.00153
H7 0.01737 0.00928 0.00075
H8 0.00009 -0.00013 0.00024
H9 0.00064 0.00017 -0.00002
H10 0.00146 -0.00112 -0.00001
H11 0.00063 -0.00105 0.00141
H12 -0.00028 0.00020 0.00069
H13 -0.00001 0.00010 -0.00020
H14 0.01124 0.00045 -0.00021
H15 0.00151 0.00173 0.00157
H16 -0.00111 0.00056 -0.00051
H17 0.00125 -0.00119 -0.00048
H18 -0.00035 0.00107 -0.00152
H19 -0.00150 0.00053 -0.00002
H20 0.00009 0.00007 -0.00022
H21 -0.00016 -0.00004 0.00001
H22 0.00017 -0.00079 0.00162
H23 0.00015 0.00047 0.00056
H24 0.00592 -0.00074 0.00157
H25 -0.00008 -0.00006 0.00007
H26 0.00015 -0.00027 0.00034
H27 0.00015 0.00002 0.00000
H28 0.01315 -0.00097 -0.00260
H29 0.00017 0.00001 0.00010
H30 0.00020 0.00030 0.00002
H31 0.00002 -0.00007 -0.00007
H32 0.00002 0.00041 0.00043
H33 0.02310 0.00473 -0.01024
H34 0.00002 0.00000 -0.00008
H35 0.03379 -0.01757 -0.00016
H36 0.00006 -0.00015 0.00005
H37 0.00025 0.00022 -0.00026
H38 -0.00004 0.00033 0.00017
H39 0.00006 -0.00048 -0.00044
H40 0.00156 -0.00015 -0.00033
H41 -0.00009 0.00001 0.00053
H42 -0.00007 0.00007 -0.00006
Sc1 -0.00065 0.01014 -0.00395
Sc2 0.00336 0.00861 0.01693
Sc3 -0.00182 0.00025 -0.00022
Sc4 -0.20186 0.00426 0.00864
Sc5 0.00110 -0.00854 0.00217
Sc6 0.00522 -0.01033 0.00292
Sc7 0.00085 -0.00439 -0.00742
Sc8 0.00154 0.00019 -0.00041
Sc9 0.05951 -0.00024 -0.00384
Sc10 0.00054 0.00879 -0.00460
Sb1 0.00684 -0.00560 -0.00811
Sb2 -0.00058 -0.00013 -0.00059
Sb3 0.00996 0.00422 0.00791
Sb4 0.00009 -0.00054 0.00038

Sc4 moved by -0.01500 -0.00001 0.00039; energy -48076.289179
H1 -0.00045 -0.00037 0.00116
H2 -0.00782 0.00122 0.00020
H3 0.00000 -0.00045 -0.00023
H4 0.00000 0.00004 0.00014
H5 -0.00070 0.00006 0.00012
H6 -0.00148 -0.00199 -0.00178
H7 -0.01864 -0.01023 -0.00119
H8 0.00003 -0.00009 0.00026
H9 -0.00037 -0.00039 -0.00008
H10 0.00002 0.00007 0.00018
H11 0.00079 -0.00112 0.00153
H12 0.00081 -0.00036 -0.00049
H13 0.00004 0.00007 -0.00027
H14 -0.01059 -0.00027 -0.00016
H15 0.00171 0.00190 0.00175
H16 -0.00033 0.00033 0.00019
H17 -0.00160 0.00105 0.00040
H18 -0.00052 0.00116 -0.00164
H19 0.00199 -0.00046 0.00005
H20 0.00005 -0.00039 0.00028
H21 -0.00002 -0.00004 -0.00004
H22 -0.00060 0.00092 -0.00181
H23 -0.00045 -0.00037 -0.00067
H24 -0.00669 0.00086 -0.00212
H25 -0.00004 0.00000 -0.00003
H26 -0.00011 0.00021 -0.00035
H27 0.00046 0.00017 0.00040
H28 -0.01340 0.00107 0.00289
H29 0.00011 0.00002 0.00017
H30 0.00023 -0.00035 -0.00015
H31 0.00013 0.00008 -0.00009
H32 0.00001 0.00041 0.00046
H33 -0.02127 -0.00400 0.00897
H34 0.00007 0.00001 -0.00009
H35 -0.03186 0.01574 -0.00011
H36 -0.00030 -0.00034 -0.00033
H37 -0.00018 -0.00019 0.00019
H38 0.00003 -0.00025 -0.00015
H39 0.00008 -0.00050 -0.00046
H40 -0.00135 -0.00021 0.00019
H41 -0.00002 0.00002 -0.00038
H42 -0.00027 0.00003 -0.00009
Sc1 0.00079 -0.01009 0.00405
Sc2 -0.00415 -0.00855 -0.01732
Sc3 0.00145 0.00020 0.00027
Sc4 0.20038 -0.00231 -0.00655
Sc5 -0.00190 0.00906 -0.00218
Sc6 -0.00531 0.01067 -0.00306
Sc7 -0.00064 0.00446 0.00765
Sc8 -0.00125 0.00001 0.00052
Sc9 -0.05896 -0.00003 0.00381
Sc10 -0.00088 -0.00861 0.00492
Sb1 -0.00721 0.00564 0.00838
Sb2 0.00030 0.00018 0.00076
Sb3 -0.00972 -0.00398 -0.00763
Sb4 -0.00037 0.00028 -0.00053

Sc4 moved by 0.00353 0.01458 -0.00017; energy -48076.289582
H1 -0.00037 -0.00034 0.00056
H2 0.00173 0.01288 -0.00376
H3 -0.00113 0.00195 -0.00037
H4 0.00002 -0.00007 0.00018
H5 -0.00050 0.00061 -0.00149
H6 -0.00119 -0.00172 -0.00153
H7 0.01254 0.01506 -0.00020
H8 0.00005 -0.00011 0.00021
H9 0.00021 -0.00013 0.00197
H10 0.00127 -0.00061 0.00035
H11 0.00066 -0.00094 0.00138
H12 0.00066 -0.00007 -0.00209
H13 0.00002 0.00008 -0.00018
H14 0.00336 0.00269 -0.00439
H15 0.00153 0.00163 0.00156
H16 -0.00165 0.00051 -0.00116
H17 0.00066 -0.00291 0.00149
H18 -0.00037 0.00098 -0.00147
H19 0.00034 0.00043 0.00000
H20 0.00009 0.00018 0.00022
H21 -0.00008 -0.00003 0.00003
H22 0.00016 -0.00053 0.00093
H23 0.00053 0.00074 -0.00154
H24 -0.00031 0.00857 -0.00076
H25 -0.00012 -0.00008 0.00006
H26 0.00042 0.00063 -0.00089
H27 0.00027 0.00021 0.00033
H28 0.00334 0.01304 0.01595
H29 0.00013 0.00002 0.00017
H30 0.00027 0.00057 0.00012
H31 -0.00008 0.00033 0.00011
H32 0.00001 0.00039 0.00048
H33 0.01159 0.01189 -0.00721
H34 0.00005 0.00000 -0.00010
H35 -0.01063 0.01657 -0.00165
H36 -0.00009 -0.00040 -0.00024
H37 0.00004 -0.00029 -0.00006
H38 -0.00017 -0.00040 -0.00010
H39 0.00007 -0.00048 -0.00050
H40 -0.00069 -0.00399 -0.00277
H41 -0.00003 0.00061 -0.00005
H42 -0.00013 0.00009 0.00002
Sc1 0.01132 0.02501 0.00348
Sc2 0.00749 0.00417 0.01438
Sc3 -0.00045 -0.00106 -0.00194
Sc4 -0.04431 -0.14110 -0.02302
Sc5 -0.01003 0.00433 -0.00417
Sc6 -0.01076 0.01550 0.00135
Sc7 -0.00365 -0.00212 0.00180
Sc8 0.00025 -0.00049 -0.00078
Sc9 0.01389 -0.00940 0.00146
Sc10 0.01045 0.01108 -0.00515
Sb1 -0.00699 0.00817 0.00819
Sb2 0.00016 -0.00082 0.00016
Sb3 0.01056 0.01037 0.01076
Sb4 -0.00038 -0.00121 -0.00019

Sc4 moved by -0.00353 -0.01458 0.00017; energy -48076.289581
H1 -0.00025 0.00014 -0.00064
H2 -0.00193 -0.01081 0.00311
H3 0.00083 -0.00185 0.00025
H4 0.00000 0.00002 0.00017
H5 0.00022 -0.00052 0.00171
H6 -0.00144 -0.00209 -0.00179
H7 -0.01370 -0.01583 -0.00013
H8 0.00007 -0.00011 0.00029
H9 0.00007 -0.00013 -0.00197
H10 0.00021 -0.00044 -0.00018
H11 0.00076 -0.00123 0.00156
H12 -0.00015 -0.00008 0.00229
H13 0.00001 0.00008 -0.00029
H14 -0.00283 -0.00383 0.00489
H15 0.00169 0.00200 0.00176
H16 0.00021 0.00038 0.00084
H17 -0.00102 0.00278 -0.00161
H18 -0.00050 0.00124 -0.00169
H19 0.00009 -0.00033 0.00002
H20 0.00006 -0.00050 -0.00017
H21 -0.00010 -0.00004 -0.00007
H22 -0.00058 0.00068 -0.00113
H23 -0.00082 -0.00062 0.00148
H24 0.00052 -0.00866 0.00088
H25 0.00000 0.00002 -0.00002
H26 -0.00038 -0.00069 0.00086
H27 0.00033 -0.00002 0.00007
H28 -0.00360 -0.01325 -0.01669
H29 0.00015 0.00001 0.00010
H30 0.00017 -0.00062 -0.00024
H31 0.00024 -0.00032 -0.00027
H32 0.00001 0.00043 0.00042
H33 -0.01098 -0.01147 0.00673
H34 0.00004 0.00001 -0.00007
H35 0.01060 -0.01682 0.00137
H36 -0.00015 -0.00009 -0.00005
H37 0.00003 0.00033 0.00000
H38 0.00017 0.00046 0.00012
H39 0.00007 -0.00050 -0.00040
H40 0.00091 0.00393 0.00265
H41 -0.00008 -0.00059 0.00020
H42 -0.00021 0.00002 -0.00017
Sc1 -0.01147 -0.02500 -0.00327
Sc2 -0.00820 -0.00402 -0.01468
Sc3 0.00007 0.00149 0.00199
Sc4 0.04508 0.14071 0.02401
Sc5 0.00921 -0.00378 0.00416
Sc6 0.01081 -0.01520 -0.00131
Sc7 0.00378 0.00223 -0.00147
Sc8 0.00004 0.00068 0.00092
Sc9 -0.01348 0.00908 -0.00137
Sc10 -0.01070 -0.01078 0.00529
Sb1 0.00688 -0.00829 -0.00825
Sb2 -0.00042 0.00086 0.00001
Sb3 -0.01037 -0.01003 -0.01031
Sb4 0.00008 0.00093 0.00004

Sc4 moved by -0.00010 0.00226 0.01483; energy -48076.289427
H1 -0.00010 0.00065 0.00095
H2 -0.00038 0.00263 0.00621
H3 -0.00059 0.00064 0.00313
H4 0.00003 -0.00003 0.00012
H5 0.00003 0.00061 0.00032
H6 -0.00124 -0.00179 -0.00166
H7 0.00120 0.00369 0.00987
H8 0.00005 -0.00014 0.00026
H9 0.00020 0.00083 -0.00018
H10 0.00012 -0.00032 0.00039
H11 0.00068 -0.00109 0.00137
H12 0.00006 0.00087 0.00337
H13 0.00003 0.00011 -0.00025
H14 -0.00008 -0.00520 0.01101
H15 0.00160 0.00180 0.00173
H16 0.00033 -0.00014 0.00062
H17 -0.00009 0.00023 0.00228
H18 -0.00040 0.00114 -0.00149
H19 0.00018 -0.00156 0.00211
H20 0.00002 -0.00017 0.00002
H21 -0.00010 -0.00009 -0.00002
H22 -0.00043 0.00099 0.00114
H23 -0.00014 0.00151 0.00438
H24 0.00148 -0.00029 0.01036
H25 -0.00009 -0.00003 -0.00002
H26 0.00036 0.00085 -0.00038
H27 0.00026 0.00020 0.00027
H28 -0.00158 0.01876 0.03413
H29 0.00013 0.00004 0.00011
H30 0.00028 0.00027 0.00066
H31 0.00010 0.00001 0.00016
H32 0.00000 0.00045 0.00046
H33 -0.00976 -0.00392 0.01632
H34 0.00006 -0.00003 -0.00006
H35 -0.00321 0.00227 0.00667
H36 -0.00006 -0.00030 -0.00019
H37 -0.00007 -0.00043 0.00018
H38 0.00062 -0.00006 0.00169
H39 0.00009 -0.00051 -0.00046
H40 0.00068 0.00004 0.00373
H41 -0.00011 0.00037 -0.00007
H42 -0.00014 0.00005 -0.00010
Sc1 -0.00440 -0.00060 -0.00901
Sc2 0.01332 0.00866 0.01262
Sc3 -0.00006 0.00014 -0.00014
Sc4 0.00539 -0.04808 -0.16211
Sc5 0.00286 -0.00564 -0.00170
Sc6 0.00384 -0.00266 -0.00490
Sc7 -0.00724 0.00230 0.00682
Sc8 -0.00020 0.00000 -0.00008
Sc9 0.00146 0.00013 -0.01018
Sc10 -0.00427 -0.00445 -0.00093
Sb1 -0.01694 0.01430 0.02499
Sb2 0.00031 -0.00023 0.00001
Sb3 0.01632 0.01397 0.02624
Sb4 -0.00037 -0.00079 -0.00087

Sc4 moved by 0.00010 -0.00226 -0.01483; energy -48076.289411
H1 -0.00053 -0.00087 -0.00104
H2 0.00015 -0.00270 -0.00620
H3 0.00030 -0.00053 -0.00322
H4 -0.00001 -0.00002 0.00023
H5 -0.00033 -0.00051 -0.00012
H6 -0.00139 -0.00202 -0.00166
H7 -0.00109 -0.00368 -0.01003
H8 0.00007 -0.00008 0.00023
H9 0.00007 -0.00111 0.00017
H10 0.00137 -0.00074 -0.00021
H11 0.00074 -0.00108 0.00157
H12 0.00047 -0.00103 -0.00313
H13 0.00000 0.00006 -0.00022
H14 0.00067 0.00483 -0.01107
H15 0.00162 0.00184 0.00159
H16 -0.00176 0.00102 -0.00093
H17 -0.00026 -0.00039 -0.00237
H18 -0.00047 0.00109 -0.00168
H19 0.00029 0.00165 -0.00207
H20 0.00013 -0.00015 0.00002
H21 -0.00009 0.00002 -0.00002
H22 0.00001 -0.00084 -0.00138
H23 -0.00016 -0.00145 -0.00437
H24 -0.00182 0.00035 -0.01067
H25 -0.00003 -0.00003 0.00007
H26 -0.00031 -0.00090 0.00036
H27 0.00034 0.00000 0.00014
H28 0.00145 -0.02073 -0.03689
H29 0.00015 -0.00001 0.00015
H30 0.00015 -0.00033 -0.00077
H31 0.00005 0.00000 -0.00031
H32 0.00003 0.00037 0.00044
H33 0.01067 0.00438 -0.01688
H34 0.00004 0.00005 -0.00011
H35 0.00281 -0.00242 -0.00690
H36 -0.00018 -0.00019 -0.00010
H37 0.00013 0.00045 -0.00023
H38 -0.00063 0.00011 -0.00164
H39 0.00005 -0.00047 -0.00044
H40 -0.00047 -0.00036 -0.00383
H41 0.00000 -0.00035 0.00021
H42 -0.00020 0.00005 -0.00006
Sc1 0.00460 0.00082 0.00899
Sc2 -0.01425 -0.00875 -0.01307
Sc3 -0.00032 0.00027 0.00022
Sc4 -0.00501 0.04924 0.16472
Sc5 -0.00362 0.00606 0.00172
Sc6 -0.00401 0.00325 0.00474
Sc7 0.00746 -0.00228 -0.00665
Sc8 0.00049 0.00019 0.00020
Sc9 -0.00119 -0.00047 0.01001
Sc10 0.00391 0.00459 0.00125
Sb1 0.01621 -0.01375 -0.02423
Sb2 -0.00059 0.00027 0.00016
Sb3 -0.01578 -0.01320 -0.02548
Sb4 0.00008 0.00050 0.00069

Sc5 moved by 0.01500 0.00001 -0.00039; energy -48076.288881
H1 0.00578 -0.00075 0.00056
H2 0.00494 -0.00092 0.00013
H3 0.00139 0.00050 -0.00014
H4 -0.00022 0.00015 0.00015
H5 -0.00030 0.00028 -0.00048
H6 -0.00129 -0.00190 -0.00167
H7 0.00109 -0.00118 -0.00086
H8 0.00001 -0.00008 0.00025
H9 0.04179 -0.01356 -0.01600
H10 0.00048 -0.00043 0.00025
H11 0.00069 -0.00110 0.00147
H12 0.01140 -0.00123 -0.00174
H13 0.00007 0.00003 -0.00022
H14 -0.00025 0.00087 -0.00060
H15 0.00159 0.00182 0.00168
H16 -0.00052 0.00036 0.00013
H17 0.01247 0.00539 0.00025
H18 -0.00042 0.00111 -0.00158
H19 0.00119 -0.00043 0.00042
H20 0.00077 -0.00017 -0.00001
H21 -0.00006 0.00029 -0.00035
H22 -0.00324 0.00046 0.00018
H23 0.00884 0.00088 0.00063
H24 0.01049 0.00034 -0.00104
H25 -0.00041 -0.00024 0.00020
H26 0.00182 0.00022 0.00065
H27 0.00028 0.00008 0.00017
H28 -0.00142 0.00071 0.00030
H29 0.00013 -0.00003 0.00016
H30 0.04064 0.01127 0.01597
H31 0.00008 -0.00004 -0.00010
H32 0.00001 0.00040 0.00044
H33 -0.00096 0.00012 0.00012
H34 0.00007 0.00003 -0.00007
H35 -0.00025 0.00041 0.00009
H36 -0.00011 -0.00025 -0.00015
H37 0.00002 0.00006 -0.00006
H38 0.01190 -0.00289 -0.00159
H39 0.00005 -0.00048 -0.00044
H40 -0.00182 -0.00009 -0.00060
H41 -0.00064 0.00025 -0.00039
H42 0.00001 -0.00014 0.00034
Sc1 0.00382 0.00834 0.01851
Sc2 0.00083 0.00783 -0.00530
Sc3 0.00276 -0.00461 -0.01023
Sc4 0.00172 -0.01010 0.00500
Sc5 -0.24026 0.00027 0.00000
Sc6 0.00253 -0.00725 -0.01272
Sc7 0.00069 -0.00809 0.00546
Sc8 0.00278 0.00516 0.00879
Sc9 -0.00068 0.00922 -0.00290
Sc10 0.07016 0.00014 -0.00299
Sb1 0.00117 0.00011 -0.00115
Sb2 0.00725 -0.00177 0.00268
Sb3 -0.00064 0.00040 -0.00134
Sb4 0.00178 0.00019 -0.00033

Sc5 moved by -0.01500 -0.00001 0.00039; energy -48076.288890
H1 -0.00640 0.00080 -0.00034
H2 -0.00421 0.00082 0.00037
H3 -0.00168 -0.00040 0.00001
H4 0.00024 -0.00019 0.00020
H5 -0.00001 -0.00020 0.00069
H6 -0.00134 -0.00191 -0.00165
H7 -0.00094 0.00119 0.00076
H8 0.00011 -0.00014 0.00025
H9 -0.03880 0.01225 0.01446
H10 0.00100 -0.00062 -0.00008
H11 0.00073 -0.00108 0.00147
H12 -0.01090 0.00084 0.00150
H13 -0.00005 0.00013 -0.00026
H14 0.00087 -0.00079 0.00041
H15 0.00162 0.00181 0.00164
H16 -0.00091 0.00052 -0.00044
H17 -0.01149 -0.00475 -0.00018
H18 -0.00046 0.00112 -0.00159
H19 -0.00076 0.00053 -0.00043
H20 -0.00062 -0.00014 0.00009
H21 -0.00013 -0.00037 0.00031
H22 0.00283 -0.00037 -0.00045
H23 -0.01020 -0.00104 0.00003
H24 -0.01032 -0.00025 0.00106
H25 0.00029 0.00019 -0.00016
H26 -0.00177 -0.00030 -0.00067
H27 0.00032 0.00012 0.00023
H28 0.00116 -0.00073 -0.00023
H29 0.00015 0.00006 0.00010
H30 -0.04296 -0.01215 -0.01772
H31 0.00007 0.00004 -0.00006
H32 0.00002 0.00042 0.00045
H33 0.00112 0.00008 -0.00026
H34 0.00003 -0.00002 -0.00010
H35 -0.00001 -0.00062 -0.00043
H36 -0.00014 -0.00024 -0.00014
H37 0.00004 -0.00003 0.00000
H38 -0.01335 0.00379 0.00159
H39 0.00009 -0.00050 -0.00046
H40 0.00208 -0.00022 0.00052
H41 0.00053 -0.00024 0.00052
H42 -0.00036 0.00024 -0.00050
Sc1 -0.00347 -0.00815 -0.01819
Sc2 -0.00145 -0.00761 0.00524
Sc3 -0.00296 0.00499 0.01019
Sc4 -0.00142 0.01011 -0.00474
Sc5 0.23995 0.00069 0.00166
Sc6 -0.00279 0.00773 0.01275
Sc7 -0.00057 0.00828 -0.00511
Sc8 -0.00269 -0.00498 -0.00872
Sc9 0.00098 -0.00946 0.00308
Sc10 -0.07071 -0.00010 0.00328
Sb1 -0.00123 -0.00025 0.00098
Sb2 -0.00753 0.00181 -0.00249
Sb3 0.00055 -0.00032 0.00132
Sb4 -0.00209 -0.00046 0.00014

Sc5 moved by 0.00353 0.01458 -0.00017; energy -48076.289396
H1 0.00053 0.00455 -0.00061
H2 -0.00214 0.01020 -0.00162
H3 -0.00045 -0.00561 -0.00230
H4 0.00033 0.00007 0.00051
H5 0.00067 -0.00024 0.00118
H6 -0.00129 -0.00188 -0.00166
H7 0.00081 -0.00309 0.00184
H8 0.00006 -0.00004 0.00026
H9 -0.00361 0.00771 0.00421
H10 0.00083 -0.00066 0.00014
H11 0.00069 -0.00109 0.00141
H12 0.00253 0.01521 0.01841
H13 0.00001 0.00001 -0.00022
H14 0.00074 -0.00160 0.00032
H15 0.00159 0.00180 0.00165
H16 -0.00067 0.00057 -0.00023
H17 0.01143 0.01564 0.00007
H18 -0.00042 0.00111 -0.00155
H19 -0.00019 -0.00186 -0.00070
H20 0.00019 0.00053 -0.00273
H21 -0.00043 0.00019 -0.00013
H22 -0.00020 0.00066 0.00136
H23 0.00540 0.01059 -0.00181
H24 0.00195 0.02541 -0.00580
H25 -0.00045 -0.00004 0.00037
H26 -0.00026 -0.00061 0.00179
H27 0.00025 0.00009 0.00012
H28 0.00033 -0.00141 -0.00009
H29 0.00015 -0.00012 0.00011
H30 0.02287 0.01145 0.01064
H31 0.00003 -0.00006 -0.00015
H32 0.00002 0.00045 0.00041
H33 0.00022 -0.00004 -0.00033
H34 0.00004 0.00012 -0.00005
H35 -0.00032 -0.00165 0.00022
H36 -0.00006 -0.00022 -0.00008
H37 0.00002 0.00009 -0.00006
H38 -0.00792 0.01612 -0.00044
H39 0.00007 -0.00050 -0.00039
H40 -0.00048 0.00108 -0.00053
H41 -0.00048 -0.00049 0.00101
H42 0.00022 0.00023 -0.00008
Sc1 0.00936 0.00535 0.01537
Sc2 0.00643 0.02633 -0.00234
Sc3 -0.00620 -0.00126 0.00373
Sc4 -0.00823 0.00372 -0.00545
Sc5 -0.05764 -0.16317 -0.02981
Sc6 -0.00613 -0.00035 0.00444
Sc7 -0.00425 0.00726 -0.00384
Sc8 0.00802 0.00046 0.00664
Sc9 0.00882 0.00935 -0.00610
Sc10 0.01548 -0.00562 -0.00342
Sb1 0.00004 0.00141 0.00112
Sb2 0.00127 0.00980 -0.00547
Sb3 -0.00014 0.00175 -0.00045
Sb4 0.00061 0.00225 0.00103

Sc5 moved by -0.00353 -0.01458 0.00017; energy -48076.289383
H1 -0.00119 -0.00535 0.00013
H2 0.00187 -0.01008 0.00155
H3 0.00016 0.00543 0.00211
H4 -0.00031 -0.00011 -0.00016
H5 -0.00096 0.00029 -0.00097
H6 -0.00134 -0.00193 -0.00166
H7 -0.00065 0.00308 -0.00189
H8 0.00006 -0.00018 0.00024
H9 0.00363 -0.00784 -0.00420
H10 0.00065 -0.00039 0.00003
H11 0.00073 -0.00109 0.00153
H12 -0.00199 -0.01501 -0.01723
H13 0.00001 0.00015 -0.00026
H14 -0.00011 0.00166 -0.00051
H15 0.00163 0.00183 0.00167
H16 -0.00077 0.00031 -0.00008
H17 -0.01043 -0.01491 0.00002
H18 -0.00045 0.00111 -0.00162
H19 0.00063 0.00200 0.00072
H20 -0.00004 -0.00086 0.00279
H21 0.00024 -0.00027 0.00009
H22 -0.00023 -0.00058 -0.00160
H23 -0.00587 -0.01068 0.00193
H24 -0.00179 -0.02796 0.00670
H25 0.00034 -0.00001 -0.00033
H26 0.00029 0.00054 -0.00180
H27 0.00035 0.00010 0.00028
H28 -0.00059 0.00140 0.00017
H29 0.00013 0.00015 0.00015
H30 -0.02309 -0.01144 -0.01129
H31 0.00013 0.00007 -0.00001
H32 0.00001 0.00038 0.00049
H33 -0.00003 0.00024 0.00015
H34 0.00005 -0.00011 -0.00012
H35 0.00005 0.00145 -0.00056
H36 -0.00018 -0.00027 -0.00021
H37 0.00005 -0.00006 -0.00001
H38 0.00745 -0.01591 0.00048
H39 0.00008 -0.00047 -0.00051
H40 0.00073 -0.00143 0.00040
H41 0.00037 0.00051 -0.00089
H42 -0.00056 -0.00013 -0.00008
Sc1 -0.00914 -0.00516 -0.01506
Sc2 -0.00671 -0.02611 0.00206
Sc3 0.00588 0.00169 -0.00357
Sc4 0.00852 -0.00375 0.00573
Sc5 0.05693 0.16540 0.02849
Sc6 0.00600 0.00080 -0.00454
Sc7 0.00423 -0.00691 0.00405
Sc8 -0.00787 -0.00027 -0.00653
Sc9 -0.00851 -0.00975 0.00649
Sc10 -0.01590 0.00575 0.00380
Sb1 -0.00012 -0.00156 -0.00128
Sb2 -0.00149 -0.00960 0.00543
Sb3 0.00002 -0.00168 0.00041
Sb4 -0.00092 -0.00248 -0.00120

Sc5 moved by -0.00010 0.00226 0.01483; energy -48076.289239
H1 -0.00039 -0.00159 0.00279
H2 0.00371 0.00037 0.01261
H3 0.00006 0.00065 0.00511
H4 0.00026 -0.00005 0.00050
H5 0.00046 -0.00218 0.00249
H6 -0.00125 -0.00178 -0.00157
H7 0.00031 0.00079 0.00384
H8 0.00013 -0.00012 0.00041
H9 -0.02074 0.01151 0.02106
H10 0.00091 -0.00057 0.00006
H11 0.00072 -0.00102 0.00140
H12 -0.00003 0.02679 0.03971
H13 -0.00002 0.00006 -0.00035
H14 0.00072 -0.00183 0.00063
H15 0.00156 0.00172 0.00158
H16 -0.00070 0.00054 -0.00038
H17 -0.00085 -0.00043 0.01031
H18 -0.00044 0.00104 -0.00151
H19 -0.00044 -0.00224 -0.00085
H20 0.00016 0.00004 -0.00228
H21 -0.00058 0.00007 -0.00018
H22 -0.00021 -0.00081 0.00369
H23 -0.00469 0.00026 0.01289
H24 -0.00063 -0.00225 0.01030
H25 -0.00039 -0.00004 0.00034
H26 -0.00114 -0.00228 0.00366
H27 0.00042 0.00031 0.00045
H28 -0.00040 0.00086 0.00399
H29 0.00018 -0.00005 -0.00002
H30 0.02308 0.01049 0.02195
H31 0.00006 0.00016 -0.00012
H32 -0.00001 0.00045 0.00037
H33 0.00081 -0.00007 0.00285
H34 -0.00002 0.00003 0.00004
H35 -0.00010 -0.00067 0.00108
H36 -0.00022 -0.00042 -0.00039
H37 -0.00001 -0.00019 -0.00005
H38 -0.00046 -0.00097 0.01154
H39 0.00010 -0.00045 -0.00040
H40 0.00035 0.00010 0.00375
H41 -0.00018 -0.00095 0.00058
H42 0.00029 0.00020 -0.00029
Sc1 0.01464 0.00923 0.01027
Sc2 -0.00276 0.00661 -0.01655
Sc3 -0.01275 0.00430 0.01153
Sc4 0.00089 -0.00372 -0.00197
Sc5 -0.00434 -0.05641 -0.18698
Sc6 -0.01121 0.00778 0.00960
Sc7 0.00329 0.00145 -0.00934
Sc8 0.01371 0.00265 0.01110
Sc9 -0.00071 -0.00398 -0.00118
Sc10 -0.00226 -0.00431 -0.01875
Sb1 -0.00054 0.00107 -0.00171
Sb2 0.00221 -0.00261 0.01689
Sb3 0.00080 0.00118 0.00171
Sb4 -0.00135 0.00129 0.00369

Sc5 moved by 0.00010 -0.00226 -0.01483; energy -48076.289245
H1 -0.00025 0.00076 -0.00360
H2 -0.00339 -0.00038 -0.01227
H3 -0.00035 -0.00054 -0.00520
H4 -0.00024 0.00000 -0.00015
H5 -0.00077 0.00227 -0.00228
H6 -0.00138 -0.00203 -0.00175
H7 -0.00016 -0.00075 -0.00390
H8 -0.00001 -0.00010 0.00008
H9 0.02172 -0.01208 -0.02132
H10 0.00057 -0.00047 0.00011
H11 0.00070 -0.00115 0.00155
H12 0.00050 -0.02479 -0.03655
H13 0.00005 0.00011 -0.00012
H14 -0.00011 0.00189 -0.00082
H15 0.00166 0.00191 0.00174
H16 -0.00073 0.00034 0.00007
H17 0.00047 0.00029 -0.01030
H18 -0.00043 0.00119 -0.00167
H19 0.00087 0.00239 0.00090
H20 -0.00001 -0.00038 0.00231
H21 0.00039 -0.00014 0.00014
H22 -0.00019 0.00095 -0.00392
H23 0.00378 -0.00028 -0.01240
H24 0.00078 0.00231 -0.01041
H25 0.00027 -0.00002 -0.00030
H26 0.00119 0.00219 -0.00369
H27 0.00018 -0.00011 -0.00005
H28 0.00015 -0.00086 -0.00390
H29 0.00011 0.00009 0.00028
H30 -0.02330 -0.01078 -0.02221
H31 0.00010 -0.00014 -0.00004
H32 0.00004 0.00037 0.00053
H33 -0.00064 0.00030 -0.00301
H34 0.00011 -0.00002 -0.00021
H35 -0.00017 0.00048 -0.00141
H36 -0.00003 -0.00008 0.00010
H37 0.00008 0.00022 -0.00001
H38 0.00048 0.00103 -0.01147
H39 0.00005 -0.00053 -0.00050
H40 -0.00012 -0.00045 -0.00386
H41 0.00008 0.00098 -0.00044
H42 -0.00064 -0.00009 0.00013
Sc1 -0.01423 -0.00879 -0.00994
Sc2 0.00211 -0.00656 0.01648
Sc3 0.01262 -0.00408 -0.01183
Sc4 -0.00063 0.00377 0.00212
Sc5 0.00360 0.05553 0.18539
Sc6 0.01095 -0.00712 -0.00951
Sc7 -0.00311 -0.00143 0.00976
Sc8 -0.01371 -0.00268 -0.01137
Sc9 0.00105 0.00366 0.00131
Sc10 0.00184 0.00446 0.01921
Sb1 0.00049 -0.00116 0.00144
Sb2 -0.00250 0.00314 -0.01781
Sb3 -0.00092 -0.00112 -0.00167
Sb4 0.00109 -0.00154 -0.00387

Sc6 moved by 0.01500 0.00001 -0.00039; energy -48076.289290
H1 -0.00048 0.00076 0.00071
H2 -0.00028 0.00090 -0.00022
H3 0.00035 0.00004 0.00097
H4 -0.00002 0.00000 0.00017
H5 -0.00026 -0.00004 -0.00007
H6 -0.00142 -0.00196 -0.00178
H7 -0.00067 0.00021 0.00017
H8 0.00004 -0.00010 0.00026
H9 -0.00071 -0.00011 -0.00009
H10 0.00403 0.00091 0.00703
H11 0.00084 -0.00116 0.00158
H12 0.03123 -0.00076 -0.02235
H13 0.00004 0.00007 -0.00027
H14 0.00901 -0.00074 -0.00328
H15 0.00167 0.00187 0.00175
H16 0.00271 -0.00206 -0.00665
H17 -0.00318 0.00018 -0.00004
H18 -0.00058 0.00120 -0.00167
H19 0.00844 -0.00054 0.00263
H20 0.00002 -0.00016 0.00012
H21 -0.00008 -0.00005 -0.00001
H22 -0.00037 -0.00116 -0.00067
H23 0.00794 -0.00114 -0.00030
H24 0.00010 0.00026 -0.00055
H25 -0.00002 0.00000 0.00001
H26 0.00021 0.00002 0.00012
H27 0.00041 0.00018 0.00033
H28 0.00024 -0.00004 -0.00108
H29 0.00011 0.00002 0.00017
H30 0.00096 -0.00005 -0.00010
H31 -0.00002 0.00023 -0.00019
H32 0.00000 0.00042 0.00046
H33 0.00207 -0.00017 0.00054
H34 0.00007 0.00000 -0.00010
H35 0.01126 -0.00014 -0.00103
H36 -0.00022 -0.00030 -0.00027
H37 0.00027 -0.00025 0.00010
H38 0.00284 0.00001 -0.00004
H39 0.00009 -0.00049 -0.00044
H40 0.03065 0.00059 0.01932
H41 -0.00007 0.00000 -0.00006
H42 -0.00020 0.00002 -0.00009
Sc1 0.06080 -0.00142 -0.00234
Sc2 0.00107 0.00004 0.00006
Sc3 0.00040 0.00015 0.00005
Sc4 0.00545 -0.01223 0.00611
Sc5 0.00242 -0.00695 -0.01034
Sc6 -0.18594 0.00512 0.00597
Sc7 -0.00041 0.00045 -0.00006
Sc8 -0.00049 0.00017 0.00010
Sc9 -0.00336 0.01219 -0.00553
Sc10 0.00212 0.00787 0.00990
Sb1 0.00613 0.00188 0.00240
Sb2 -0.00001 -0.00021 0.00015
Sb3 0.00497 -0.00364 -0.00142
Sb4 -0.00013 0.00007 -0.00019

Sc6 moved by -0.01500 -0.00001 0.00039; energy -48076.289291
H1 -0.00015 -0.00098 -0.00077
H2 0.00004 -0.00089 0.00016
H3 -0.00065 0.00005 -0.00107
H4 0.00004 -0.00004 0.00018
H5 -0.00003 0.00011 0.00030
H6 -0.00121 -0.00184 -0.00153
H7 0.00082 -0.00012 -0.00031
H8 0.00008 -0.00012 0.00024
H9 0.00098 -0.00013 0.00000
H10 -0.00269 -0.00191 -0.00685
H11 0.00059 -0.00101 0.00136
H12 -0.02864 0.00038 0.02087
H13 -0.00001 0.00009 -0.00021
H14 -0.00979 0.00162 0.00317
H15 0.00154 0.00176 0.00157
H16 -0.00400 0.00297 0.00637
H17 0.00282 -0.00034 -0.00009
H18 -0.00029 0.00102 -0.00150
H19 -0.00678 0.00135 -0.00262
H20 0.00012 -0.00015 -0.00007
H21 -0.00011 -0.00003 -0.00002
H22 -0.00005 0.00130 0.00046
H23 -0.00825 0.00130 0.00026
H24 0.00007 -0.00031 0.00050
H25 -0.00010 -0.00006 0.00003
H26 -0.00018 -0.00010 -0.00013
H27 0.00019 0.00002 0.00008
H28 -0.00047 0.00000 0.00118
H29 0.00017 0.00001 0.00009
H30 -0.00053 0.00000 0.00000
H31 0.00018 -0.00021 0.00003
H32 0.00002 0.00041 0.00044
H33 -0.00191 0.00039 -0.00071
H34 0.00003 0.00001 -0.00007
H35 -0.01151 -0.00023 0.00088
H36 -0.00003 -0.00019 -0.00002
H37 -0.00020 0.00028 -0.00016
H38 -0.00286 0.00008 0.00009
H39 0.00005 -0.00048 -0.00046
H40 -0.03262 -0.00119 -0.02103
H41 -0.00004 0.00002 0.00021
H42 -0.00014 0.00008 -0.00007
Sc1 -0.06062 0.00151 0.00209
Sc2 -0.00172 0.00011 -0.00016
Sc3 -0.00078 0.00030 0.00001
Sc4 -0.00524 0.01246 -0.00591
Sc5 -0.00303 0.00733 0.01034
Sc6 0.18608 -0.00555 -0.00277
Sc7 0.00059 -0.00033 0.00038
Sc8 0.00078 0.00002 0.00001
Sc9 0.00373 -0.01235 0.00566
Sc10 -0.00263 -0.00779 -0.00958
Sb1 -0.00576 -0.00219 -0.00244
Sb2 -0.00025 0.00026 0.00000
Sb3 -0.00544 0.00360 0.00144
Sb4 -0.00016 -0.00032 0.00003

Sc6 moved by 0.00353 0.01458 -0.00017; energy -48076.289668
H1 -0.00038 -0.00034 0.00014
H2 0.00024 -0.00005 0.00109
H3 -0.00047 0.00107 0.00112
H4 0.00002 -0.00003 0.00018
H5 -0.00023 -0.00022 0.00041
H6 -0.00140 -0.00201 -0.00199
H7 -0.00006 0.00000 0.00212
H8 0.00007 -0.00013 0.00029
H9 -0.00011 -0.00070 -0.00023
H10 0.00432 -0.00113 0.00119
H11 0.00073 -0.00135 0.00153
H12 0.00727 0.00522 -0.00232
H13 0.00000 0.00009 -0.00029
H14 -0.00095 0.01152 0.00253
H15 0.00172 0.00203 0.00179
H16 -0.00354 0.00427 0.00344
H17 -0.00088 0.00040 0.00004
H18 -0.00049 0.00135 -0.00171
H19 0.00421 0.00964 0.00334
H20 0.00007 -0.00027 -0.00004
H21 -0.00011 -0.00002 -0.00004
H22 -0.00021 -0.00100 -0.00016
H23 0.00127 0.00237 -0.00302
H24 0.00137 -0.00105 0.00150
H25 -0.00008 -0.00003 0.00003
H26 -0.00001 -0.00044 0.00038
H27 0.00032 0.00003 0.00001
H28 0.00044 0.00077 0.00054
H29 0.00015 0.00002 0.00009
H30 0.00024 0.00054 -0.00177
H31 -0.00005 -0.00035 -0.00050
H32 0.00002 0.00044 0.00042
H33 -0.00046 -0.00205 0.00231
H34 0.00004 -0.00001 -0.00006
H35 0.00200 0.03490 -0.01495
H36 -0.00013 -0.00011 0.00000
H37 0.00013 0.00067 0.00007
H38 0.00070 0.00203 0.00009
H39 0.00006 -0.00050 -0.00041
H40 0.00809 0.00585 0.00790
H41 -0.00006 -0.00011 0.00009
H42 -0.00014 0.00007 -0.00008
Sc1 0.01358 -0.00658 -0.00608
Sc2 0.00012 0.00004 -0.00225
Sc3 -0.00007 0.00040 0.00019
Sc4 -0.00904 0.01500 -0.00422
Sc5 -0.00675 -0.00025 0.00467
Sc6 -0.03842 -0.13081 0.01286
Sc7 -0.00005 0.00018 -0.00314
Sc8 0.00012 0.00071 0.00088
Sc9 0.00921 0.02844 -0.00767
Sc10 0.00797 0.00457 0.00831
Sb1 -0.00441 0.01104 -0.00444
Sb2 -0.00021 -0.00016 0.00014
Sb3 0.00433 0.00604 -0.00452
Sb4 -0.00007 -0.00004 0.00013

Sc6 moved by -0.00353 -0.01458 0.00017; energy -48076.289674
H1 -0.00024 0.00010 -0.00021
H2 -0.00049 0.00010 -0.00111
H3 0.00015 -0.00099 -0.00120
H4 0.00000 -0.00002 0.00017
H5 -0.00006 0.00028 -0.00017
H6 -0.00123 -0.00179 -0.00132
H7 0.00022 0.00006 -0.00222
H8 0.00005 -0.00009 0.00021
H9 0.00038 0.00046 0.00014
H10 -0.00290 0.00011 -0.00098
H11 0.00070 -0.00082 0.00140
H12 -0.00691 -0.00553 0.00267
H13 0.00003 0.00007 -0.00018
H14 0.00141 -0.01131 -0.00281
H15 0.00149 0.00159 0.00152
H16 0.00217 -0.00342 -0.00360
H17 0.00054 -0.00055 -0.00015
H18 -0.00038 0.00087 -0.00145
H19 -0.00288 -0.00875 -0.00334
H20 0.00008 -0.00005 0.00008
H21 -0.00008 -0.00005 0.00000
H22 -0.00021 0.00111 -0.00006
H23 -0.00162 -0.00305 0.00238
H24 -0.00118 0.00097 -0.00153
H25 -0.00004 -0.00003 0.00001
H26 0.00004 0.00035 -0.00038
H27 0.00028 0.00016 0.00039
H28 -0.00066 -0.00081 -0.00042
H29 0.00013 0.00001 0.00018
H30 0.00019 -0.00060 0.00162
H31 0.00020 0.00035 0.00034
H32 0.00001 0.00038 0.00048
H33 0.00059 0.00227 -0.00248
H34 0.00006 0.00002 -0.00011
H35 -0.00228 -0.03220 0.01330
H36 -0.00011 -0.00038 -0.00029
H37 -0.00005 -0.00064 -0.00014
H38 -0.00072 -0.00194 -0.00010
H39 0.00009 -0.00048 -0.00049
H40 -0.00794 -0.00625 -0.00816
H41 -0.00005 0.00012 0.00006
H42 -0.00020 0.00004 -0.00008
Sc1 -0.01349 0.00678 0.00607
Sc2 -0.00077 0.00012 0.00208
Sc3 -0.00030 0.00004 -0.00013
Sc4 0.00921 -0.01476 0.00427
Sc5 0.00603 0.00074 -0.00455
Sc6 0.03798 0.12891 -0.01105
Sc7 0.00022 -0.00003 0.00342
Sc8 0.00016 -0.00051 -0.00074
Sc9 -0.00865 -0.02852 0.00745
Sc10 -0.00841 -0.00439 -0.00795
Sb1 0.00469 -0.01148 0.00454
Sb2 -0.00004 0.00020 0.00001
Sb3 -0.00493 -0.00659 0.00486
Sb4 -0.00024 -0.00021 -0.00030

Sc6 moved by -0.00010 0.00226 0.01483; energy -48076.289749
H1 -0.00015 -0.00098 -0.00012
H2 -0.00010 -0.00177 0.00250
H3 -0.00031 0.00064 0.00152
H4 0.00006 -0.00013 0.00022
H5 -0.00043 -0.00007 0.00044
H6 -0.00139 -0.00200 -0.00195
H7 0.00042 -0.00054 0.00349
H8 0.00009 -0.00016 0.00032
H9 0.00004 -0.00071 -0.00051
H10 0.00947 -0.00134 0.01271
H11 0.00070 -0.00153 0.00153
H12 -0.02675 0.00649 0.02826
H13 -0.00003 0.00011 -0.00035
H14 -0.00022 0.00257 0.01291
H15 0.00174 0.00213 0.00185
H16 -0.00924 0.00854 0.00968
H17 0.00006 0.00047 0.00101
H18 -0.00051 0.00151 -0.00190
H19 0.00098 0.00100 0.01187
H20 0.00015 -0.00035 -0.00041
H21 -0.00018 0.00008 -0.00006
H22 -0.00037 -0.00048 0.00017
H23 -0.00038 -0.00521 0.00375
H24 0.00126 -0.00166 0.00208
H25 -0.00008 -0.00011 0.00002
H26 0.00020 -0.00034 0.00034
H27 0.00033 -0.00002 0.00009
H28 -0.00007 0.00063 0.00187
H29 0.00019 0.00001 0.00002
H30 0.00010 -0.00053 -0.00232
H31 -0.00008 0.00012 0.00029
H32 0.00007 0.00045 0.00047
H33 -0.00105 -0.00146 0.00308
H34 0.00001 -0.00003 -0.00002
H35 -0.00082 -0.01521 0.00977
H36 -0.00015 -0.00010 -0.00004
H37 0.00007 0.00037 0.00049
H38 -0.00046 0.00088 -0.01173
H39 -0.00002 -0.00048 -0.00045
H40 0.02751 0.00723 0.02609
H41 -0.00011 0.00013 -0.00022
H42 -0.00013 0.00010 -0.00013
Sc1 -0.00333 -0.00678 -0.00837
Sc2 -0.00030 -0.00074 -0.00344
Sc3 -0.00002 0.00033 0.00073
Sc4 0.00136 0.00346 -0.00567
Sc5 -0.01370 0.00796 0.00940
Sc6 0.00299 -0.00953 -0.12511
Sc7 0.00027 -0.00513 0.00075
Sc8 0.00005 0.00056 0.00150
Sc9 -0.00129 0.00805 -0.00990
Sc10 0.01344 0.00768 0.00697
Sb1 0.00285 -0.00134 0.00859
Sb2 0.00104 -0.00010 -0.00058
Sb3 -0.00247 -0.00237 0.00908
Sb4 -0.00126 -0.00031 -0.00065

Sc6 moved by 0.00010 -0.00226 -0.01483; energy -48076.289755
H1 -0.00048 0.00075 0.00005
H2 -0.00014 0.00182 -0.00254
H3 0.00000 -0.00055 -0.00164
H4 -0.00004 0.00009 0.00013
H5 0.00015 0.00014 -0.00021
H6 -0.00123 -0.00180 -0.00136
H7 -0.00027 0.00060 -0.00361
H8 0.00002 -0.00006 0.00018
H9 0.00023 0.00047 0.00043
H10 -0.00810 0.00079 -0.01128
H11 0.00073 -0.00064 0.00141
H12 0.02871 -0.00682 -0.02870
H13 0.00006 0.00005 -0.00013
H14 0.00076 -0.00246 -0.01304
H15 0.00147 0.00150 0.00147
H16 0.00798 -0.00729 -0.00874
H17 -0.00040 -0.00062 -0.00113
H18 -0.00036 0.00072 -0.00127
H19 -0.00051 -0.00088 -0.01182
H20 0.00000 0.00003 0.00046
H21 -0.00001 -0.00016 0.00003
H22 -0.00004 0.00060 -0.00039
H23 0.00008 0.00466 -0.00460
H24 -0.00109 0.00161 -0.00213
H25 -0.00004 0.00005 0.00003
H26 -0.00018 0.00026 -0.00036
H27 0.00027 0.00022 0.00031
H28 -0.00015 -0.00067 -0.00179
H29 0.00009 0.00002 0.00024
H30 0.00033 0.00050 0.00215
H31 0.00023 -0.00010 -0.00044
H32 -0.00004 0.00037 0.00043
H33 0.00120 0.00169 -0.00326
H34 0.00008 0.00004 -0.00015
H35 0.00055 0.01515 -0.00992
H36 -0.00009 -0.00039 -0.00025
H37 0.00000 -0.00034 -0.00055
H38 0.00046 -0.00082 0.01223
H39 0.00016 -0.00050 -0.00045
H40 -0.02845 -0.00772 -0.02656
H41 0.00000 -0.00011 0.00037
H42 -0.00020 0.00000 -0.00003
Sc1 0.00346 0.00693 0.00854
Sc2 -0.00036 0.00091 0.00335
Sc3 -0.00037 0.00010 -0.00069
Sc4 -0.00101 -0.00344 0.00595
Sc5 0.01331 -0.00784 -0.00954
Sc6 -0.00341 0.01040 0.12369
Sc7 -0.00009 0.00541 -0.00047
Sc8 0.00024 -0.00036 -0.00137
Sc9 0.00155 -0.00832 0.01010
Sc10 -0.01416 -0.00786 -0.00674
Sb1 -0.00293 0.00124 -0.00863
Sb2 -0.00133 0.00015 0.00073
Sb3 0.00235 0.00239 -0.00908
Sb4 0.00100 0.00006 0.00049

Sc7 moved by 0.01500 0.00001 -0.00039; energy -48076.288980
H1 -0.00174 0.00056 0.00011
H2 -0.00012 0.00040 0.00011
H3 0.01483 0.00035 0.00668
H4 0.00074 -0.00048 0.00020
H5 0.04028 -0.01700 0.01087
H6 -0.00131 -0.00190 -0.00167
H7 -0.00214 0.00011 0.00001
H8 -0.00012 -0.00009 0.00022
H9 0.00076 -0.00110 0.00036
H10 0.00072 -0.00055 0.00007
H11 0.00073 -0.00109 0.00141
H12 0.00085 0.00011 0.00013
H13 0.00018 0.00005 -0.00020
H14 0.00026 -0.00028 -0.00001
H15 0.00160 0.00181 0.00166
H16 -0.00074 0.00047 -0.00016
H17 -0.00122 -0.00020 -0.00011
H18 -0.00044 0.00111 -0.00155
H19 0.00023 0.00042 -0.00013
H20 -0.00162 0.00054 -0.00014
H21 -0.00066 0.00054 0.00047
H22 0.00728 -0.00051 -0.00012
H23 0.00044 -0.00032 -0.00005
H24 -0.00086 0.00029 -0.00001
H25 -0.00033 -0.00045 -0.00039
H26 0.04349 0.01893 -0.01381
H27 0.00030 0.00009 0.00020
H28 0.01334 -0.00025 -0.00744
H29 -0.00002 0.00000 0.00017
H30 0.00144 0.00108 -0.00073
H31 0.00007 0.00000 -0.00009
H32 0.00003 0.00039 0.00063
H33 0.00450 -0.00020 0.00027
H34 0.00024 0.00003 -0.00013
H35 0.00161 -0.00012 -0.00013
H36 -0.00012 -0.00025 -0.00016
H37 0.00003 0.00001 -0.00005
H38 0.00918 0.00018 -0.00038
H39 0.00007 -0.00050 -0.00064
H40 0.00081 -0.00050 -0.00015
H41 0.01134 -0.00014 0.00033
H42 -0.00008 0.00051 0.00021
Sc1 0.00096 -0.00006 -0.00007
Sc2 0.06010 0.00031 -0.00133
Sc3 0.00747 -0.01501 0.00500
Sc4 0.00086 -0.00408 -0.00686
Sc5 0.00025 -0.00420 0.00420
Sc6 -0.00058 0.00030 0.00008
Sc7 -0.22744 0.00022 0.00679
Sc8 -0.00084 0.01318 -0.00534
Sc9 0.00014 0.00370 0.00637
Sc10 0.00092 0.00418 -0.00359
Sb1 -0.00091 0.00031 0.00001
Sb2 0.00751 -0.00175 -0.00252
Sb3 0.00095 0.00007 0.00026
Sb4 0.00679 0.00077 0.00102

Sc7 moved by -0.01500 -0.00001 0.00039; energy -48076.288977
H1 0.00114 -0.00068 -0.00019
H2 -0.00012 -0.00035 -0.00012
H3 -0.01391 -0.00004 -0.00591
H4 -0.00072 0.00045 0.00016
H5 -0.04394 0.01853 -0.01151
H6 -0.00132 -0.00190 -0.00165
H7 0.00229 -0.00006 -0.00008
H8 0.00024 -0.00012 0.00027
H9 -0.00048 0.00088 -0.00044
H10 0.00076 -0.00051 0.00010
H11 0.00070 -0.00108 0.00153
H12 -0.00033 -0.00028 0.00008
H13 -0.00016 0.00011 -0.00027
H14 0.00036 0.00034 -0.00018
H15 0.00162 0.00183 0.00165
H16 -0.00069 0.00041 -0.00015
H17 0.00088 0.00002 0.00002
H18 -0.00043 0.00111 -0.00161
H19 0.00021 -0.00032 0.00014
H20 0.00177 -0.00083 0.00019
H21 0.00047 -0.00062 -0.00050
H22 -0.00767 0.00040 -0.00012
H23 -0.00074 0.00039 -0.00002
H24 0.00103 -0.00030 0.00003
H25 0.00021 0.00039 0.00043
H26 -0.04027 -0.01748 0.01272
H27 0.00030 0.00010 0.00021
H28 -0.01482 0.00040 0.00847
H29 0.00030 0.00003 0.00009
H30 -0.00103 -0.00113 0.00060
H31 0.00008 0.00001 -0.00007
H32 0.00000 0.00043 0.00026
H33 -0.00434 0.00042 -0.00039
H34 -0.00015 -0.00002 -0.00004
H35 -0.00188 -0.00011 -0.00024
H36 -0.00013 -0.00024 -0.00013
H37 0.00004 0.00002 -0.00002
H38 -0.00919 0.00016 0.00024
H39 0.00007 -0.00047 -0.00026
H40 -0.00059 0.00016 0.00004
H41 -0.01144 0.00020 -0.00020
H42 -0.00027 -0.00041 -0.00036
Sc1 -0.00079 0.00024 0.00014
Sc2 -0.06068 -0.00005 0.00133
Sc3 -0.00798 0.01544 -0.00503
Sc4 -0.00067 0.00418 0.00708
Sc5 -0.00094 0.00448 -0.00410
Sc6 0.00041 0.00016 -0.00022
Sc7 0.22762 -0.00336 -0.00608
Sc8 0.00122 -0.01296 0.00542
Sc9 0.00027 -0.00393 -0.00624
Sc10 -0.00136 -0.00417 0.00402
Sb1 0.00087 -0.00046 -0.00009
Sb2 -0.00731 0.00166 0.00251
Sb3 -0.00107 0.00002 -0.00030
Sb4 -0.00749 -0.00113 -0.00128

Sc7 moved by 0.00353 0.01458 -0.00017; energy -48076.289473
H1 -0.00042 0.00012 -0.00206
H2 0.00050 -0.00042 0.00015
H3 0.00639 0.00623 0.00448
H4 0.00013 -0.00116 0.00025
H5 -0.00502 0.00979 -0.00361
H6 -0.00130 -0.00192 -0.00165
H7 -0.00047 0.00053 -0.00014
H8 0.00005 -0.00050 0.00015
H9 0.00066 -0.00235 -0.00259
H10 0.00067 -0.00044 0.00015
H11 0.00071 -0.00107 0.00151
H12 0.00085 0.00052 0.00002
H13 0.00003 0.00045 -0.00014
H14 0.00021 0.00005 -0.00006
H15 0.00160 0.00183 0.00165
H16 -0.00064 0.00042 -0.00004
H17 -0.00007 0.00028 -0.00027
H18 -0.00043 0.00110 -0.00160
H19 0.00034 0.00021 0.00017
H20 -0.00022 0.00126 -0.00006
H21 -0.00073 0.00055 0.00034
H22 0.00122 0.02691 -0.00346
H23 -0.00064 -0.00254 0.00092
H24 0.00017 -0.00004 0.00005
H25 0.00006 -0.00114 0.00000
H26 0.02592 0.02024 -0.01132
H27 0.00029 0.00006 0.00021
H28 0.00043 0.00659 0.00100
H29 0.00013 0.00019 0.00007
H30 -0.00008 0.00082 -0.00277
H31 0.00007 0.00002 -0.00009
H32 0.00001 0.00041 0.00070
H33 0.00022 -0.00206 -0.00828
H34 0.00007 -0.00019 -0.00001
H35 0.00033 0.00087 -0.00010
H36 -0.00011 -0.00021 -0.00015
H37 0.00003 0.00002 -0.00002
H38 0.00135 0.01258 -0.00674
H39 0.00007 -0.00054 -0.00065
H40 -0.00022 -0.00043 -0.00157
H41 0.00249 -0.00125 0.00559
H42 0.00023 0.00058 0.00004
Sc1 -0.00004 0.00006 -0.00077
Sc2 0.01403 -0.00380 0.00134
Sc3 -0.01772 0.01552 -0.00510
Sc4 -0.00393 -0.00211 0.00082
Sc5 -0.00821 0.00814 0.00109
Sc6 0.00004 0.00025 -0.00520
Sc7 -0.05170 -0.15389 0.02882
Sc8 0.01813 0.02073 -0.00945
Sc9 0.00405 0.00109 0.00280
Sc10 0.00819 0.01916 0.00293
Sb1 -0.00005 -0.00026 0.00030
Sb2 -0.00792 0.01064 0.00632
Sb3 0.00022 -0.00036 -0.00087
Sb4 0.01006 0.00843 0.00682

Sc7 moved by -0.00353 -0.01458 0.00017; energy -48076.289480
H1 -0.00019 -0.00027 0.00202
H2 -0.00073 0.00046 -0.00018
H3 -0.00665 -0.00620 -0.00463
H4 -0.00010 0.00113 0.00010
H5 0.00495 -0.00988 0.00390
H6 -0.00133 -0.00189 -0.00167
H7 0.00062 -0.00047 0.00008
H8 0.00007 0.00028 0.00034
H9 -0.00032 0.00208 0.00249
H10 0.00081 -0.00062 0.00002
H11 0.00072 -0.00110 0.00143
H12 -0.00034 -0.00069 0.00018
H13 -0.00001 -0.00029 -0.00033
H14 0.00041 0.00001 -0.00012
H15 0.00162 0.00180 0.00167
H16 -0.00080 0.00046 -0.00027
H17 -0.00029 -0.00045 0.00017
H18 -0.00044 0.00112 -0.00157
H19 0.00009 -0.00011 -0.00016
H20 0.00037 -0.00157 0.00010
H21 0.00053 -0.00062 -0.00038
H22 -0.00163 -0.02389 0.00269
H23 0.00033 0.00256 -0.00099
H24 0.00000 0.00000 -0.00006
H25 -0.00018 0.00108 0.00004
H26 -0.02460 -0.01985 0.01078
H27 0.00031 0.00013 0.00019
H28 -0.00064 -0.00666 -0.00093
H29 0.00015 -0.00016 0.00019
H30 0.00048 -0.00093 0.00267
H31 0.00008 -0.00001 -0.00007
H32 0.00001 0.00042 0.00020
H33 -0.00003 0.00234 0.00792
H34 0.00002 0.00020 -0.00016
H35 -0.00059 -0.00105 -0.00024
H36 -0.00014 -0.00029 -0.00013
H37 0.00004 0.00001 -0.00004
H38 -0.00139 -0.01413 0.00783
H39 0.00007 -0.00044 -0.00025
H40 0.00045 0.00007 0.00145
H41 -0.00251 0.00168 -0.00556
H42 -0.00056 -0.00048 -0.00019
Sc1 0.00021 0.00011 0.00087
Sc2 -0.01469 0.00406 -0.00151
Sc3 0.01713 -0.01503 0.00483
Sc4 0.00412 0.00210 -0.00062
Sc5 0.00748 -0.00790 -0.00092
Sc6 -0.00022 0.00021 0.00509
Sc7 0.05028 0.15238 -0.02732
Sc8 -0.01749 -0.02024 0.00925
Sc9 -0.00360 -0.00138 -0.00264
Sc10 -0.00860 -0.01897 -0.00238
Sb1 0.00000 0.00011 -0.00038
Sb2 0.00794 -0.01068 -0.00635
Sb3 -0.00034 0.00045 0.00081
Sb4 -0.01093 -0.00903 -0.00737

Sc7 moved by -0.00010 0.00226 0.01483; energy -48076.289936
H1 -0.00021 -0.00002 0.00293
H2 0.00051 -0.00127 0.00144
H3 0.01679 0.00243 0.02150
H4 -0.00011 0.00067 0.00011
H5 0.00727 -0.00618 0.01023
H6 -0.00121 -0.00180 -0.00151
H7 0.00005 0.00021 0.00115
H8 0.00009 0.00000 0.00066
H9 0.00000 0.00118 0.00379
H10 0.00076 -0.00056 0.00011
H11 0.00068 -0.00102 0.00140
H12 0.00033 0.00026 0.00209
H13 -0.00001 0.00000 -0.00038
H14 0.00101 0.00104 -0.00026
H15 0.00151 0.00172 0.00150
H16 -0.00072 0.00036 -0.00018
H17 0.00004 0.00004 0.00193
H18 -0.00039 0.00102 -0.00151
H19 -0.00052 0.00124 -0.00019
H20 0.00020 0.00045 -0.00022
H21 0.00024 -0.00048 -0.00014
H22 0.00023 0.01084 0.00617
H23 -0.00074 -0.00043 0.00181
H24 -0.00011 -0.00088 0.00199
H25 -0.00006 0.00035 -0.00011
H26 -0.00928 -0.00795 0.01192
H27 0.00032 0.00020 0.00034
H28 -0.01642 0.00201 0.02337
H29 0.00016 0.00000 0.00012
H30 0.00057 0.00210 0.00410
H31 0.00005 0.00003 -0.00007
H32 0.00003 0.00050 0.00041
H33 -0.00054 -0.00686 -0.00689
H34 0.00002 -0.00003 0.00004
H35 -0.00023 -0.00041 -0.00348
H36 -0.00013 -0.00033 -0.00028
H37 0.00003 -0.00006 -0.00009
H38 -0.00029 -0.00509 0.00967
H39 0.00007 -0.00050 -0.00037
H40 0.00008 0.00030 0.00231
H41 0.00011 0.00490 0.00806
H42 -0.00046 -0.00027 -0.00008
Sc1 0.00013 -0.00126 -0.00176
Sc2 -0.00288 0.00201 -0.01619
Sc3 0.00910 -0.01266 0.00200
Sc4 -0.00800 0.00343 0.00676
Sc5 0.00335 -0.00367 -0.00872
Sc6 -0.00022 -0.00311 0.00023
Sc7 0.00564 0.00287 -0.10172
Sc8 -0.00928 -0.00886 0.00259
Sc9 0.00775 0.00214 0.00622
Sc10 -0.00429 -0.00106 -0.01216
Sb1 -0.00032 -0.00085 0.00016
Sb2 -0.00916 0.01363 0.01024
Sb3 0.00044 -0.00139 -0.00098
Sb4 0.00802 0.01105 0.00985

Sc7 moved by 0.00010 -0.00226 -0.01483; energy -48076.289932
H1 -0.00041 -0.00015 -0.00296
H2 -0.00073 0.00130 -0.00145
H3 -0.01594 -0.00219 -0.02088
H4 0.00013 -0.00071 0.00024
H5 -0.00749 0.00621 -0.00988
H6 -0.00142 -0.00200 -0.00181
H7 0.00010 -0.00015 -0.00117
H8 0.00003 -0.00022 -0.00017
H9 0.00031 -0.00141 -0.00387
H10 0.00072 -0.00049 0.00006
H11 0.00075 -0.00115 0.00154
H12 0.00018 -0.00042 -0.00186
H13 0.00003 0.00015 -0.00011
H14 -0.00035 -0.00096 0.00006
H15 0.00171 0.00191 0.00181
H16 -0.00071 0.00052 -0.00013
H17 -0.00038 -0.00021 -0.00200
H18 -0.00048 0.00120 -0.00165
H19 0.00092 -0.00112 0.00019
H20 -0.00005 -0.00076 0.00027
H21 -0.00043 0.00040 0.00011
H22 -0.00065 -0.01090 -0.00657
H23 0.00043 0.00045 -0.00185
H24 0.00028 0.00084 -0.00196
H25 -0.00006 -0.00041 0.00015
H26 0.00937 0.00791 -0.01184
H27 0.00028 0.00000 0.00006
H28 0.01492 -0.00195 -0.02240
H29 0.00011 0.00003 0.00014
H30 -0.00016 -0.00216 -0.00419
H31 0.00010 -0.00003 -0.00010
H32 0.00000 0.00033 0.00049
H33 0.00067 0.00696 0.00665
H34 0.00008 0.00005 -0.00021
H35 -0.00005 0.00015 0.00289
H36 -0.00011 -0.00016 -0.00001
H37 0.00003 0.00009 0.00002
H38 0.00026 0.00470 -0.00952
H39 0.00008 -0.00048 -0.00053
H40 0.00016 -0.00064 -0.00241
H41 -0.00023 -0.00424 -0.00885
H42 0.00012 0.00038 -0.00008
Sc1 0.00003 0.00142 0.00182
Sc2 0.00221 -0.00181 0.01591
Sc3 -0.00945 0.01305 -0.00200
Sc4 0.00792 -0.00327 -0.00639
Sc5 -0.00417 0.00413 0.00874
Sc6 0.00006 0.00346 -0.00039
Sc7 -0.00549 -0.00236 0.10169
Sc8 0.00955 0.00901 -0.00247
Sc9 -0.00709 -0.00229 -0.00595
Sc10 0.00397 0.00140 0.01245
Sb1 0.00028 0.00068 -0.00024
Sb2 0.00942 -0.01393 -0.01030
Sb3 -0.00056 0.00146 0.00095
Sb4 -0.00874 -0.01162 -0.01018

Sc8 moved by 0.01500 0.00001 -0.00039; energy -48076.289264
H1 0.02245 -0.00450 0.01026
H2 -0.00038 0.00023 -0.00003
H3 0.00071 0.00001 -0.00023
H4 0.00025 0.00080 -0.00590
H5 -0.00057 0.00127 0.00049
H6 -0.00131 -0.00192 -0.00167
H7 0.00003 0.00028 -0.00055
H8 -0.00013 0.00020 0.00047
H9 -0.00090 0.00035 -0.00004
H10 0.00076 -0.00053 0.00008
H11 0.00072 -0.00110 0.00146
H12 0.00000 -0.00040 -0.00087
H13 0.00016 -0.00015 -0.00049
H14 0.00018 0.00003 -0.00002
H15 0.00161 0.00183 0.00165
H16 -0.00071 0.00046 -0.00016
H17 -0.00151 0.00065 -0.00035
H18 -0.00043 0.00113 -0.00158
H19 0.00033 0.00003 -0.00011
H20 0.03526 -0.01357 -0.01414
H21 0.00542 -0.00245 0.00584
H22 0.00545 0.00148 -0.00213
H23 0.00053 -0.00016 -0.00013
H24 0.00092 0.00049 -0.00153
H25 0.00331 0.00178 -0.00213
H26 0.01266 -0.00276 0.00178
H27 0.00028 0.00010 0.00019
H28 -0.00032 0.00002 0.00021
H29 0.00002 0.00043 0.00043
H30 0.01056 -0.00072 -0.00003
H31 0.00008 0.00000 -0.00009
H32 0.00007 0.00045 0.00067
H33 0.00062 -0.00040 0.00197
H34 0.00024 -0.00038 -0.00023
H35 -0.00007 -0.00032 0.00013
H36 -0.00012 -0.00025 -0.00015
H37 0.00003 0.00003 -0.00003
H38 0.00058 -0.00078 0.00055
H39 0.00006 -0.00058 -0.00058
H40 -0.00008 0.00008 0.00104
H41 0.01533 0.00619 0.00518
H42 -0.00229 -0.00135 -0.00015
Sc1 0.00040 -0.00010 0.00023
Sc2 0.00413 -0.01003 0.00611
Sc3 0.06445 -0.00363 0.00306
Sc4 0.00153 -0.00016 -0.00020
Sc5 0.00254 0.00767 0.01257
Sc6 -0.00073 0.00034 -0.00021
Sc7 -0.00117 0.01870 -0.01223
Sc8 -0.19003 0.01124 0.00396
Sc9 -0.00148 0.00012 0.00011
Sc10 0.00138 -0.00782 -0.01171
Sb1 -0.00003 0.00002 -0.00015
Sb2 0.00457 0.00258 -0.00264
Sb3 -0.00006 0.00006 0.00024
Sb4 0.00469 -0.00499 0.00171

Sc8 moved by -0.01500 -0.00001 0.00039; energy -48076.289271
H1 -0.02112 0.00389 -0.00911
H2 0.00015 -0.00017 0.00002
H3 -0.00100 0.00009 0.00013
H4 -0.00034 -0.00086 0.00627
H5 0.00027 -0.00128 -0.00027
H6 -0.00132 -0.00189 -0.00165
H7 0.00013 -0.00022 0.00046
H8 0.00025 -0.00043 0.00002
H9 0.00121 -0.00052 0.00004
H10 0.00072 -0.00052 0.00009
H11 0.00070 -0.00107 0.00148
H12 0.00052 0.00022 0.00106
H13 -0.00013 0.00031 0.00002
H14 0.00044 0.00003 -0.00017
H15 0.00160 0.00181 0.00167
H16 -0.00072 0.00042 -0.00015
H17 0.00116 -0.00080 0.00025
H18 -0.00044 0.00110 -0.00159
H19 0.00010 0.00007 0.00011
H20 -0.03272 0.01223 0.01313
H21 -0.00548 0.00234 -0.00591
H22 -0.00682 -0.00156 0.00260
H23 -0.00083 0.00021 0.00006
H24 -0.00076 -0.00053 0.00151
H25 -0.00347 -0.00187 0.00219
H26 -0.01265 0.00307 -0.00199
H27 0.00032 0.00009 0.00021
H28 0.00008 -0.00003 -0.00011
H29 0.00026 -0.00040 -0.00016
H30 -0.01010 0.00029 -0.00055
H31 0.00007 0.00001 -0.00008
H32 -0.00004 0.00037 0.00022
H33 -0.00047 0.00063 -0.00214
H34 -0.00015 0.00039 0.00007
H35 -0.00019 0.00011 -0.00047
H36 -0.00012 -0.00024 -0.00013
H37 0.00003 0.00000 -0.00003
H38 -0.00059 0.00085 -0.00055
H39 0.00008 -0.00040 -0.00032
H40 0.00031 -0.00042 -0.00118
H41 -0.01677 -0.00710 -0.00508
H42 0.00200 0.00149 0.00000
Sc1 -0.00024 0.00024 -0.00012
Sc2 -0.00475 0.01020 -0.00624
Sc3 -0.06473 0.00393 -0.00277
Sc4 -0.00127 0.00025 0.00040
Sc5 -0.00312 -0.00725 -0.01235
Sc6 0.00056 0.00012 0.00011
Sc7 0.00127 -0.01875 0.01268
Sc8 0.18814 -0.00865 -0.00489
Sc9 0.00182 -0.00035 0.00004
Sc10 -0.00194 0.00799 0.01232
Sb1 -0.00003 -0.00017 0.00006
Sb2 -0.00448 -0.00227 0.00282
Sb3 -0.00005 0.00003 -0.00029
Sb4 -0.00536 0.00495 -0.00182

Sc8 moved by 0.00353 0.01458 -0.00017; energy -48076.289426
H1 0.00133 0.00770 0.00087
H2 -0.00011 0.00039 -0.00051
H3 0.00013 0.00018 0.00119
H4 0.00032 0.00100 0.00221
H5 -0.00051 0.00160 0.00068
H6 -0.00130 -0.00187 -0.00164
H7 0.00015 -0.00008 0.00014
H8 0.00015 0.00042 0.00034
H9 0.00027 0.00167 0.00159
H10 0.00075 -0.00052 0.00007
H11 0.00071 -0.00108 0.00141
H12 0.00018 -0.00012 0.00020
H13 -0.00002 -0.00033 -0.00025
H14 0.00026 -0.00005 -0.00007
H15 0.00160 0.00179 0.00163
H16 -0.00073 0.00044 -0.00018
H17 -0.00029 -0.00048 -0.00051
H18 -0.00043 0.00110 -0.00155
H19 0.00026 -0.00008 0.00005
H20 -0.01264 0.01180 0.00648
H21 -0.00017 0.00290 -0.00430
H22 0.00476 0.00902 -0.00301
H23 -0.00016 -0.00029 -0.00086
H24 0.00009 0.00027 -0.00021
H25 0.00036 0.00078 -0.00005
H26 0.00183 0.04682 -0.03055
H27 0.00030 0.00014 0.00022
H28 0.00045 0.00040 0.00101
H29 0.00017 -0.00014 0.00031
H30 0.00351 0.01437 0.02542
H31 0.00008 0.00002 -0.00007
H32 0.00002 0.00042 0.00023
H33 0.00032 0.00030 -0.00006
H34 -0.00006 0.00025 -0.00012
H35 -0.00020 0.00000 0.00007
H36 -0.00012 -0.00029 -0.00016
H37 0.00004 -0.00001 -0.00004
H38 -0.00016 0.00070 0.00132
H39 0.00005 -0.00043 -0.00033
H40 0.00007 -0.00009 0.00032
H41 0.01270 0.01640 0.00311
H42 -0.00034 -0.00048 -0.00055
Sc1 0.00008 0.00015 0.00055
Sc2 -0.00832 0.00686 -0.00655
Sc3 0.01582 -0.00441 -0.00076
Sc4 0.00056 -0.00061 0.00003
Sc5 0.00522 0.00108 0.00574
Sc6 -0.00016 0.00084 0.00025
Sc7 0.01208 0.02169 -0.01392
Sc8 -0.03346 -0.16410 0.01135
Sc9 -0.00015 -0.00106 -0.00009
Sc10 -0.00428 -0.00145 0.00171
Sb1 0.00010 -0.00002 -0.00016
Sb2 0.01058 0.01296 -0.00062
Sb3 -0.00022 0.00015 0.00010
Sb4 -0.01142 0.01339 -0.00158

Sc8 moved by -0.00353 -0.01458 0.00017; energy -48076.289406
H1 -0.00206 -0.00799 -0.00091
H2 -0.00012 -0.00033 0.00048
H3 -0.00042 -0.00008 -0.00128
H4 -0.00038 -0.00099 -0.00185
H5 0.00022 -0.00157 -0.00046
H6 -0.00133 -0.00194 -0.00168
H7 0.00000 0.00013 -0.00025
H8 -0.00004 -0.00064 0.00016
H9 0.00004 -0.00184 -0.00167
H10 0.00073 -0.00053 0.00010
H11 0.00071 -0.00109 0.00153
H12 0.00036 -0.00005 0.00001
H13 0.00005 0.00049 -0.00022
H14 0.00036 0.00011 -0.00012
H15 0.00162 0.00184 0.00169
H16 -0.00070 0.00044 -0.00013
H17 -0.00007 0.00034 0.00039
H18 -0.00044 0.00113 -0.00162
H19 0.00018 0.00019 -0.00004
H20 0.01289 -0.01180 -0.00640
H21 -0.00002 -0.00309 0.00417
H22 -0.00536 -0.00895 0.00290
H23 -0.00013 0.00035 0.00082
H24 0.00007 -0.00032 0.00020
H25 -0.00051 -0.00085 0.00012
H26 -0.00160 -0.04974 0.03303
H27 0.00030 0.00004 0.00019
H28 -0.00069 -0.00041 -0.00091
H29 0.00011 0.00017 -0.00004
H30 -0.00313 -0.01453 -0.02488
H31 0.00008 -0.00001 -0.00009
H32 0.00001 0.00040 0.00066
H33 -0.00015 -0.00007 -0.00008
H34 0.00016 -0.00023 -0.00006
H35 -0.00006 -0.00021 -0.00041
H36 -0.00012 -0.00020 -0.00013
H37 0.00003 0.00004 -0.00003
H38 0.00014 -0.00060 -0.00125
H39 0.00010 -0.00054 -0.00057
H40 0.00014 -0.00025 -0.00043
H41 -0.01428 -0.01743 -0.00294
H42 0.00005 0.00060 0.00039
Sc1 0.00008 -0.00001 -0.00042
Sc2 0.00767 -0.00659 0.00645
Sc3 -0.01622 0.00468 0.00084
Sc4 -0.00028 0.00069 0.00018
Sc5 -0.00602 -0.00076 -0.00556
Sc6 -0.00001 -0.00039 -0.00038
Sc7 -0.01221 -0.02190 0.01466
Sc8 0.03530 0.16735 -0.01509
Sc9 0.00047 0.00086 0.00024
Sc10 0.00396 0.00146 -0.00139
Sb1 -0.00015 -0.00013 0.00006
Sb2 -0.01004 -0.01191 0.00068
Sb3 0.00011 -0.00007 -0.00016
Sb4 0.01061 -0.01328 0.00144

Sc8 moved by -0.00010 0.00226 0.01483; energy -48076.289168
H1 0.01296 -0.00111 0.02068
H2 0.00012 0.00089 -0.00077
H3 -0.00075 -0.00109 0.00130
H4 -0.00901 0.00673 0.01313
H5 -0.00074 0.00084 0.00194
H6 -0.00103 -0.00165 -0.00176
H7 0.00023 0.00002 0.00052
H8 0.00016 0.00021 -0.00029
H9 0.00150 -0.00049 0.00251
H10 0.00073 -0.00053 0.00007
H11 0.00059 -0.00103 0.00128
H12 -0.00017 -0.00022 -0.00035
H13 -0.00008 -0.00024 0.00046
H14 0.00037 -0.00013 -0.00033
H15 0.00126 0.00149 0.00170
H16 -0.00074 0.00035 -0.00024
H17 -0.00058 -0.00132 0.00042
H18 -0.00033 0.00104 -0.00144
H19 0.00015 -0.00008 -0.00019
H20 -0.01277 0.00938 0.02413
H21 0.00689 -0.00540 0.00393
H22 -0.00164 0.00056 0.01303
H23 -0.00037 -0.00013 -0.00149
H24 0.00064 0.00049 0.00115
H25 -0.00116 -0.00043 0.00165
H26 0.00179 -0.02374 0.01997
H27 0.00033 0.00027 0.00047
H28 0.00028 -0.00049 0.00019
H29 0.00021 -0.00031 0.00063
H30 0.00282 0.02409 0.06074
H31 0.00007 0.00008 -0.00008
H32 -0.00009 0.00033 -0.00018
H33 -0.00069 0.00054 -0.00023
H34 -0.00010 0.00051 -0.00023
H35 -0.00007 0.00009 0.00013
H36 -0.00009 -0.00041 -0.00041
H37 0.00001 -0.00015 -0.00011
H38 0.00036 -0.00096 0.00182
H39 0.00001 -0.00018 0.00005
H40 0.00052 -0.00045 -0.00106
H41 0.00670 0.00299 0.01300
H42 0.00107 0.00025 -0.00022
Sc1 0.00006 0.00001 0.00011
Sc2 0.00223 -0.00276 0.00000
Sc3 -0.00727 -0.00256 -0.01253
Sc4 -0.00031 -0.00081 0.00009
Sc5 0.00936 0.00475 0.01114
Sc6 0.00001 0.00113 0.00131
Sc7 -0.00317 -0.00559 0.00224
Sc8 0.00161 -0.01542 -0.20306
Sc9 0.00037 -0.00161 0.00022
Sc10 -0.00973 0.00763 0.01492
Sb1 0.00002 -0.00013 -0.00030
Sb2 0.00080 0.00127 0.00573
Sb3 -0.00012 0.00008 -0.00020
Sb4 -0.00319 0.00340 0.00469

Sc8 moved by 0.00010 -0.00226 -0.01483; energy -48076.289186
H1 -0.01285 0.00077 -0.02030
H2 -0.00036 -0.00083 0.00073
H3 0.00046 0.00118 -0.00138
H4 0.00896 -0.00665 -0.01411
H5 0.00045 -0.00079 -0.00172
H6 -0.00160 -0.00216 -0.00156
H7 -0.00008 0.00004 -0.00063
H8 -0.00004 -0.00043 0.00079
H9 -0.00123 0.00028 -0.00259
H10 0.00076 -0.00053 0.00011
H11 0.00083 -0.00114 0.00167
H12 0.00070 0.00005 0.00056
H13 0.00010 0.00041 -0.00094
H14 0.00024 0.00019 0.00014
H15 0.00196 0.00215 0.00163
H16 -0.00069 0.00053 -0.00007
H17 0.00024 0.00119 -0.00054
H18 -0.00055 0.00119 -0.00173
H19 0.00028 0.00019 0.00019
H20 0.01364 -0.00989 -0.02434
H21 -0.00704 0.00530 -0.00489
H22 0.00063 -0.00049 -0.01265
H23 0.00007 0.00019 0.00146
H24 -0.00048 -0.00053 -0.00116
H25 0.00101 0.00036 -0.00161
H26 -0.00168 0.02294 -0.01993
H27 0.00027 -0.00008 -0.00007
H28 -0.00051 0.00048 -0.00009
H29 0.00007 0.00034 -0.00037
H30 -0.00222 -0.02205 -0.05638
H31 0.00009 -0.00007 -0.00009
H32 0.00012 0.00049 0.00107
H33 0.00085 -0.00031 0.00011
H34 0.00020 -0.00050 0.00006
H35 -0.00019 -0.00029 -0.00047
H36 -0.00015 -0.00008 0.00012
H37 0.00005 0.00018 0.00004
H38 -0.00038 0.00106 -0.00179
H39 0.00013 -0.00079 -0.00096
H40 -0.00030 0.00012 0.00094
H41 -0.00686 -0.00288 -0.01273
H42 -0.00137 -0.00014 0.00007
Sc1 0.00011 0.00013 0.00001
Sc2 -0.00295 0.00298 -0.00017
Sc3 0.00694 0.00302 0.01253
Sc4 0.00059 0.00089 0.00014
Sc5 -0.01000 -0.00422 -0.01071
Sc6 -0.00018 -0.00069 -0.00143
Sc7 0.00340 0.00569 -0.00191
Sc8 -0.00236 0.01435 0.19936
Sc9 -0.00005 0.00141 -0.00011
Sc10 0.00925 -0.00742 -0.01415
Sb1 -0.00007 -0.00002 0.00021
Sb2 -0.00121 -0.00128 -0.00565
Sb3 0.00001 0.00001 0.00016
Sb4 0.00304 -0.00386 -0.00494

Sc9 moved by 0.01500 0.00001 -0.00039; energy -48076.289292
H1 -0.00022 -0.00039 0.00124
H2 0.00015 0.00059 -0.00029
H3 0.01382 0.00074 0.00165
H4 0.00000 0.00004 0.00015
H5 0.00000 0.00029 -0.00008
H6 -0.00151 -0.00200 -0.00192
H7 0.01507 -0.00824 -0.00198
H8 0.00003 -0.00009 0.00026
H9 0.00000 -0.00065 0.00003
H10 0.00037 0.00024 0.00029
H11 0.00079 -0.00114 0.00153
H12 0.00218 -0.00031 -0.00063
H13 0.00005 0.00007 -0.00028
H14 -0.00160 0.00049 -0.00075
H15 0.00181 0.00197 0.00191
H16 0.00005 0.00040 -0.00004
H17 -0.00006 0.00133 0.00043
H18 -0.00054 0.00120 -0.00166
H19 0.01187 -0.00102 0.00037
H20 0.00004 -0.00043 0.00030
H21 -0.00002 -0.00004 -0.00003
H22 -0.00005 0.00094 -0.00191
H23 0.00691 0.00054 -0.00055
H24 0.00703 0.00084 -0.00231
H25 -0.00002 0.00000 -0.00003
H26 0.00064 -0.00006 -0.00002
H27 0.00052 0.00017 0.00044
H28 -0.00076 -0.00031 -0.00011
H29 0.00010 0.00002 0.00019
H30 0.00070 -0.00020 -0.00030
H31 0.00033 0.00004 -0.00013
H32 0.00000 0.00042 0.00046
H33 0.02180 -0.00318 0.00800
H34 0.00008 0.00001 -0.00009
H35 0.03103 0.01616 -0.00017
H36 -0.00033 -0.00035 -0.00037
H37 -0.00014 -0.00016 0.00016
H38 0.00136 -0.00033 -0.00023
H39 0.00009 -0.00050 -0.00046
H40 0.00002 -0.00029 0.00029
H41 0.00001 0.00003 -0.00039
H42 -0.00027 0.00003 -0.00011
Sc1 0.00480 -0.01039 0.00415
Sc2 0.00250 -0.00800 -0.01745
Sc3 0.00108 0.00009 0.00041
Sc4 0.05941 -0.00030 0.00205
Sc5 -0.00115 0.00951 -0.00228
Sc6 -0.00358 0.01043 -0.00282
Sc7 0.00003 0.00401 0.00689
Sc8 -0.00150 0.00018 0.00025
Sc9 -0.18576 -0.00623 -0.00073
Sc10 0.00180 -0.00902 0.00522
Sb1 0.00715 -0.00057 0.00166
Sb2 0.00036 -0.00002 0.00088
Sb3 0.00385 0.00291 -0.00064
Sb4 -0.00031 0.00050 -0.00053

Sc9 moved by -0.01500 -0.00001 0.00039; energy -48076.289277
H1 -0.00041 0.00017 -0.00129
H2 -0.00039 -0.00048 0.00027
H3 -0.01411 -0.00056 -0.00163
H4 0.00002 -0.00008 0.00020
H5 -0.00029 -0.00020 0.00030
H6 -0.00112 -0.00181 -0.00140
H7 -0.01365 0.00740 0.00144
H8 0.00009 -0.00013 0.00024
H9 0.00028 0.00041 -0.00010
H10 0.00111 -0.00129 -0.00011
H11 0.00063 -0.00103 0.00141
H12 -0.00165 0.00012 0.00080
H13 -0.00002 0.00010 -0.00020
H14 0.00217 -0.00047 0.00060
H15 0.00141 0.00166 0.00140
H16 -0.00148 0.00047 -0.00027
H17 -0.00029 -0.00146 -0.00051
H18 -0.00033 0.00103 -0.00151
H19 -0.01151 0.00123 -0.00055
H20 0.00011 0.00011 -0.00024
H21 -0.00017 -0.00004 -0.00001
H22 -0.00036 -0.00081 0.00171
H23 -0.00726 -0.00076 0.00047
H24 -0.00598 -0.00076 0.00169
H25 -0.00009 -0.00006 0.00007
H26 -0.00061 -0.00001 0.00001
H27 0.00008 0.00002 -0.00003
H28 0.00054 0.00025 0.00013
H29 0.00018 0.00001 0.00008
H30 -0.00027 0.00016 0.00016
H31 -0.00018 -0.00004 -0.00003
H32 0.00003 0.00041 0.00043
H33 -0.02334 0.00385 -0.00925
H34 0.00001 0.00000 -0.00007
H35 -0.03346 -0.01802 -0.00011
H36 0.00009 -0.00014 0.00008
H37 0.00021 0.00019 -0.00022
H38 -0.00138 0.00040 0.00027
H39 0.00005 -0.00048 -0.00044
H40 0.00020 -0.00003 -0.00042
H41 -0.00012 0.00000 0.00053
H42 -0.00007 0.00008 -0.00005
Sc1 -0.00461 0.01033 -0.00409
Sc2 -0.00306 0.00808 0.01710
Sc3 -0.00146 0.00035 -0.00037
Sc4 -0.05936 0.00031 -0.00207
Sc5 0.00047 -0.00899 0.00227
Sc6 0.00336 -0.01000 0.00268
Sc7 0.00014 -0.00390 -0.00660
Sc8 0.00179 0.00001 -0.00012
Sc9 0.18814 0.00812 0.00325
Sc10 -0.00225 0.00916 -0.00491
Sb1 -0.00678 0.00057 -0.00154
Sb2 -0.00061 0.00006 -0.00072
Sb3 -0.00440 -0.00273 0.00078
Sb4 0.00001 -0.00076 0.00038

Sc9 moved by 0.00353 0.01458 -0.00017; energy -48076.289562
H1 -0.00029 -0.00039 0.00088
H2 -0.00017 0.00045 -0.00138
H3 0.00336 0.01369 0.01478
H4 0.00004 -0.00003 0.00018
H5 -0.00029 0.00071 -0.00083
H6 -0.00133 -0.00182 -0.00159
H7 -0.00458 0.01126 -0.00030
H8 0.00005 -0.00010 0.00022
H9 0.00029 0.00040 0.00016
H10 0.00115 -0.00006 -0.00056
H11 0.00070 -0.00098 0.00144
H12 0.00054 -0.00350 -0.00294
H13 0.00002 0.00007 -0.00022
H14 -0.00030 -0.00028 -0.00013
H15 0.00164 0.00171 0.00163
H16 -0.00112 -0.00008 -0.00011
H17 -0.00054 -0.00038 -0.00013
H18 -0.00042 0.00099 -0.00155
H19 0.00242 0.00424 -0.00531
H20 0.00015 0.00004 0.00024
H21 -0.00007 -0.00005 0.00003
H22 -0.00023 0.00006 0.00030
H23 0.00076 0.01412 -0.00471
H24 0.00296 0.00915 -0.00225
H25 -0.00007 -0.00003 0.00001
H26 0.00027 0.00051 -0.00161
H27 0.00036 0.00023 0.00040
H28 0.00076 0.00167 -0.00038
H29 0.00013 0.00001 0.00018
H30 0.00028 0.00008 0.00116
H31 0.00033 0.00050 0.00010
H32 0.00002 0.00039 0.00047
H33 0.00021 0.01061 -0.00324
H34 0.00005 0.00000 -0.00010
H35 0.02608 0.02561 -0.00222
H36 -0.00017 -0.00044 -0.00036
H37 -0.00002 -0.00044 0.00008
H38 0.00047 -0.00180 0.00151
H39 0.00007 -0.00048 -0.00049
H40 0.00071 0.00022 -0.00241
H41 -0.00022 0.00057 -0.00023
H42 -0.00023 0.00005 -0.00005
Sc1 -0.00990 0.01479 0.00067
Sc2 -0.00514 -0.00127 0.00624
Sc3 -0.00017 -0.00031 -0.00085
Sc4 0.01407 -0.00927 0.00235
Sc5 0.00846 0.00983 -0.00544
Sc6 0.01099 0.02826 0.00367
Sc7 0.00383 0.00134 0.00387
Sc8 -0.00005 -0.00091 -0.00122
Sc9 -0.05007 -0.14198 -0.00587
Sc10 -0.00960 0.00406 -0.00494
Sb1 0.00550 0.00479 0.00567
Sb2 -0.00013 -0.00068 -0.00015
Sb3 -0.00135 0.00562 0.00536
Sb4 -0.00019 -0.00080 -0.00011

Sc9 moved by -0.00353 -0.01458 0.00017; energy -48076.289560
H1 -0.00033 0.00018 -0.00094
H2 -0.00005 -0.00034 0.00136
H3 -0.00369 -0.01383 -0.01581
H4 -0.00002 -0.00002 0.00018
H5 -0.00001 -0.00063 0.00105
H6 -0.00130 -0.00199 -0.00173
H7 0.00491 -0.01124 0.00017
H8 0.00007 -0.00012 0.00027
H9 -0.00001 -0.00063 -0.00023
H10 0.00033 -0.00099 0.00074
H11 0.00072 -0.00120 0.00150
H12 0.00000 0.00364 0.00315
H13 0.00001 0.00009 -0.00026
H14 0.00090 0.00030 -0.00003
H15 0.00158 0.00192 0.00169
H16 -0.00031 0.00096 -0.00019
H17 0.00020 0.00022 0.00004
H18 -0.00045 0.00123 -0.00162
H19 -0.00205 -0.00546 0.00605
H20 0.00000 -0.00036 -0.00019
H21 -0.00012 -0.00003 -0.00006
H22 -0.00019 0.00009 -0.00052
H23 -0.00103 -0.01216 0.00390
H24 -0.00256 -0.00904 0.00205
H25 -0.00005 -0.00003 0.00003
H26 -0.00024 -0.00057 0.00159
H27 0.00024 -0.00003 0.00000
H28 -0.00102 -0.00170 0.00047
H29 0.00015 0.00002 0.00009
H30 0.00016 -0.00014 -0.00125
H31 -0.00018 -0.00049 -0.00027
H32 0.00001 0.00043 0.00042
H33 0.00006 -0.01043 0.00322
H34 0.00004 0.00001 -0.00007
H35 -0.02834 -0.02711 0.00206
H36 -0.00008 -0.00006 0.00007
H37 0.00009 0.00047 -0.00014
H38 -0.00050 0.00187 -0.00149
H39 0.00008 -0.00050 -0.00041
H40 -0.00051 -0.00053 0.00228
H41 0.00011 -0.00056 0.00038
H42 -0.00011 0.00006 -0.00011
Sc1 0.01026 -0.01481 -0.00049
Sc2 0.00446 0.00146 -0.00643
Sc3 -0.00021 0.00075 0.00091
Sc4 -0.01380 0.00931 -0.00213
Sc5 -0.00909 -0.00924 0.00525
Sc6 -0.01148 -0.02785 -0.00359
Sc7 -0.00360 -0.00121 -0.00354
Sc8 0.00033 0.00110 0.00136
Sc9 0.05188 0.14212 0.00651
Sc10 0.00910 -0.00385 0.00520
Sb1 -0.00527 -0.00483 -0.00554
Sb2 -0.00013 0.00070 0.00031
Sb3 0.00117 -0.00550 -0.00532
Sb4 -0.00010 0.00053 -0.00004

Sc9 moved by -0.00010 0.00226 0.01483; energy -48076.289612
H1 -0.00077 0.00071 0.00092
H2 0.00007 0.00181 0.00289
H3 0.00183 0.01538 0.03064
H4 0.00001 -0.00005 0.00013
H5 -0.00050 0.00113 -0.00052
H6 -0.00134 -0.00189 -0.00167
H7 -0.00209 0.00354 0.00963
H8 0.00008 -0.00014 0.00026
H9 0.00024 0.00050 0.00067
H10 0.00034 -0.00090 0.00090
H11 0.00071 -0.00109 0.00142
H12 0.00049 0.00016 0.00396
H13 0.00000 0.00011 -0.00026
H14 0.00021 -0.00154 0.00198
H15 0.00166 0.00178 0.00160
H16 -0.00066 -0.00016 -0.00007
H17 -0.00040 -0.00021 0.00212
H18 -0.00042 0.00112 -0.00152
H19 0.00104 -0.00505 0.01159
H20 0.00017 -0.00026 0.00004
H21 -0.00010 -0.00012 -0.00004
H22 0.00037 0.00100 0.00119
H23 0.00005 0.00291 0.00874
H24 -0.00203 -0.00071 0.01166
H25 -0.00005 0.00000 -0.00002
H26 -0.00016 0.00093 -0.00010
H27 0.00031 0.00018 0.00027
H28 0.00027 0.00028 0.00268
H29 0.00016 0.00003 0.00011
H30 0.00003 0.00030 0.00024
H31 0.00006 0.00008 0.00017
H32 0.00001 0.00044 0.00045
H33 0.01093 -0.00339 0.01634
H34 0.00003 -0.00003 -0.00005
H35 0.00328 0.00139 0.00653
H36 -0.00009 -0.00029 -0.00020
H37 0.00011 -0.00049 0.00022
H38 -0.00047 0.00027 0.00189
H39 0.00008 -0.00050 -0.00045
H40 -0.00012 0.00062 0.00305
H41 -0.00010 0.00045 -0.00009
H42 -0.00019 0.00002 -0.00011
Sc1 0.00306 0.00080 -0.00752
Sc2 -0.01198 0.00840 0.01416
Sc3 -0.00025 0.00000 -0.00033
Sc4 -0.00432 0.00088 -0.01025
Sc5 -0.00191 -0.00440 -0.00115
Sc6 -0.00396 -0.00219 -0.00852
Sc7 0.00706 0.00134 0.00632
Sc8 0.00023 -0.00025 0.00007
Sc9 -0.00542 -0.02764 -0.14001
Sc10 0.00203 -0.00584 -0.00090
Sb1 0.00841 0.00668 0.01570
Sb2 0.00047 -0.00079 -0.00092
Sb3 -0.00587 0.00530 0.01626
Sb4 -0.00062 -0.00061 -0.00019

Sc9 moved by 0.00010 -0.00226 -0.01483; energy -48076.289590
H1 0.00016 -0.00093 -0.00101
H2 -0.00030 -0.00175 -0.00286
H3 -0.00237 -0.01709 -0.03362
H4 0.00001 0.00000 0.00022
H5 0.00020 -0.00104 0.00073
H6 -0.00129 -0.00192 -0.00165
H7 0.00236 -0.00362 -0.00984
H8 0.00004 -0.00008 0.00023
H9 0.00003 -0.00073 -0.00073
H10 0.00114 -0.00016 -0.00071
H11 0.00072 -0.00108 0.00152
H12 0.00005 -0.00029 -0.00372
H13 0.00002 0.00006 -0.00021
H14 0.00038 0.00158 -0.00213
H15 0.00156 0.00185 0.00171
H16 -0.00079 0.00103 -0.00024
H17 0.00006 0.00003 -0.00220
H18 -0.00045 0.00110 -0.00165
H19 -0.00056 0.00477 -0.01149
H20 -0.00003 -0.00006 0.00000
H21 -0.00009 0.00004 0.00000
H22 -0.00081 -0.00084 -0.00142
H23 -0.00034 -0.00297 -0.00877
H24 0.00284 0.00080 -0.01218
H25 -0.00007 -0.00006 0.00006
H26 0.00020 -0.00099 0.00006
H27 0.00030 0.00001 0.00013
H28 -0.00051 -0.00030 -0.00259
H29 0.00012 0.00000 0.00015
H30 0.00041 -0.00038 -0.00031
H31 0.00009 -0.00007 -0.00033
H32 0.00002 0.00038 0.00045
H33 -0.01146 0.00382 -0.01686
H34 0.00006 0.00004 -0.00012
H35 -0.00337 -0.00155 -0.00678
H36 -0.00015 -0.00020 -0.00009
H37 -0.00005 0.00052 -0.00028
H38 0.00045 -0.00021 -0.00185
H39 0.00007 -0.00048 -0.00045
H40 0.00033 -0.00096 -0.00313
H41 -0.00001 -0.00042 0.00024
H42 -0.00015 0.00008 -0.00004
Sc1 -0.00293 -0.00053 0.00751
Sc2 0.01156 -0.00846 -0.01464
Sc3 -0.00014 0.00043 0.00036
Sc4 0.00461 -0.00087 0.01019
Sc5 0.00123 0.00484 0.00111
Sc6 0.00380 0.00280 0.00826
Sc7 -0.00688 -0.00130 -0.00612
Sc8 0.00007 0.00042 0.00010
Sc9 0.00541 0.02906 0.14395
Sc10 -0.00249 0.00595 0.00119
Sb1 -0.00794 -0.00655 -0.01546
Sb2 -0.00075 0.00082 0.00106
Sb3 0.00530 -0.00495 -0.01587
Sb4 0.00034 0.00035 0.00004

Sc10 moved by 0.01500 0.00001 -0.00039; energy -48076.288970
H1 -0.00304 0.00069 -0.00087
H2 0.00293 0.00063 0.00053
H3 -0.00105 -0.00056 -0.00002
H4 0.00036 -0.00035 0.00029
H5 0.00100 -0.00039 0.00082
H6 -0.00132 -0.00190 -0.00164
H7 0.00020 0.00137 0.00062
H8 0.00001 -0.00014 0.00024
H9 0.03591 0.00990 0.01087
H10 0.00087 -0.00061 -0.00012
H11 0.00072 -0.00107 0.00145
H12 -0.00169 -0.00013 0.00088
H13 0.00007 0.00012 -0.00024
H14 0.00114 -0.00096 0.00037
H15 0.00161 0.00181 0.00164
H16 -0.00101 0.00052 -0.00038
H17 0.01081 -0.00456 -0.00070
H18 -0.00044 0.00111 -0.00158
H19 -0.00058 0.00067 -0.00044
H20 -0.00093 -0.00009 0.00008
H21 -0.00036 -0.00018 0.00040
H22 0.00676 -0.00036 -0.00015
H23 0.00876 -0.00095 -0.00101
H24 -0.00098 0.00064 0.00012
H25 0.00032 0.00028 -0.00028
H26 -0.00084 -0.00010 -0.00086
H27 0.00030 0.00010 0.00021
H28 0.00154 -0.00065 -0.00030
H29 0.00014 0.00005 0.00010
H30 0.04035 -0.01052 -0.01897
H31 0.00007 0.00002 -0.00006
H32 0.00003 0.00043 0.00051
H33 0.00977 -0.00049 0.00042
H34 0.00007 -0.00001 -0.00011
H35 0.00079 -0.00072 -0.00042
H36 -0.00012 -0.00022 -0.00012
H37 0.00004 -0.00001 0.00000
H38 0.01174 0.00244 0.00109
H39 0.00006 -0.00052 -0.00049
H40 0.01041 0.00074 0.00078
H41 0.00050 -0.00031 0.00061
H42 -0.00052 0.00013 -0.00053
Sc1 0.00339 -0.00861 -0.01816
Sc2 0.00161 -0.00709 0.00475
Sc3 0.00134 0.00466 0.01024
Sc4 0.00081 0.01079 -0.00561
Sc5 0.07020 -0.00062 -0.00099
Sc6 0.00242 0.00800 0.01263
Sc7 0.00123 0.00829 -0.00492
Sc8 0.00196 -0.00472 -0.00920
Sc9 0.00218 -0.01004 0.00394
Sc10 -0.22832 0.00294 0.01442
Sb1 -0.00097 -0.00034 0.00147
Sb2 0.00207 -0.00010 0.00036
Sb3 0.00087 -0.00022 0.00104
Sb4 0.00683 0.00115 -0.00279

Sc10 moved by -0.01500 -0.00001 0.00039; energy -48076.288979
H1 0.00242 -0.00096 0.00075
H2 -0.00406 -0.00071 -0.00004
H3 0.00077 0.00067 -0.00010
H4 -0.00034 0.00031 0.00007
H5 -0.00128 0.00045 -0.00061
H6 -0.00131 -0.00191 -0.00168
H7 -0.00004 -0.00133 -0.00073
H8 0.00011 -0.00008 0.00026
H9 -0.03832 -0.01111 -0.01219
H10 0.00061 -0.00045 0.00029
H11 0.00070 -0.00110 0.00149
H12 0.00219 -0.00002 -0.00062
H13 -0.00004 0.00004 -0.00023
H14 -0.00052 0.00102 -0.00057
H15 0.00160 0.00183 0.00168
H16 -0.00042 0.00036 0.00007
H17 -0.01244 0.00520 0.00084
H18 -0.00043 0.00112 -0.00159
H19 0.00103 -0.00056 0.00044
H20 0.00108 -0.00023 -0.00003
H21 0.00017 0.00010 -0.00044
H22 -0.00719 0.00091 0.00022
H23 -0.00798 0.00081 0.00157
H24 0.00113 -0.00070 -0.00014
H25 -0.00044 -0.00034 0.00032
H26 0.00087 0.00003 0.00084
H27 0.00030 0.00009 0.00019
H28 -0.00178 0.00063 0.00036
H29 0.00014 -0.00002 0.00016
H30 -0.03730 0.00970 0.01713
H31 0.00009 -0.00002 -0.00010
H32 -0.00001 0.00039 0.00038
H33 -0.00962 0.00089 -0.00055
H34 0.00003 0.00002 -0.00006
H35 -0.00105 0.00051 0.00008
H36 -0.00012 -0.00027 -0.00017
H37 0.00003 0.00004 -0.00006
H38 -0.01039 -0.00160 -0.00116
H39 0.00008 -0.00046 -0.00041
H40 -0.01019 -0.00132 -0.00140
H41 -0.00061 0.00035 -0.00044
H42 0.00018 -0.00002 0.00037
Sc1 -0.00339 0.00881 0.01847
Sc2 -0.00231 0.00734 -0.00488
Sc3 -0.00188 -0.00426 -0.01030
Sc4 -0.00056 -0.01079 0.00589
Sc5 -0.07079 0.00104 0.00095
Sc6 -0.00248 -0.00753 -0.01260
Sc7 -0.00099 -0.00819 0.00529
Sc8 -0.00149 0.00490 0.00925
Sc9 -0.00181 0.00979 -0.00372
Sc10 0.22754 -0.00260 -0.01240
Sb1 0.00090 0.00019 -0.00153
Sb2 -0.00232 0.00014 -0.00022
Sb3 -0.00096 0.00033 -0.00114
Sb4 -0.00709 -0.00140 0.00267

Sc10 moved by 0.00353 0.01458 -0.00017; energy -48076.289443
H1 -0.00117 0.00060 0.00123
H2 0.00347 0.00967 -0.00178
H3 0.00038 -0.00129 -0.00062
H4 0.00010 0.00029 0.00049
H5 -0.00054 -0.00082 0.00183
H6 -0.00137 -0.00193 -0.00173
H7 -0.00034 -0.00090 0.00035
H8 0.00003 0.00002 0.00032
H9 0.01962 0.01238 0.00853
H10 0.00061 -0.00052 0.00000
H11 0.00073 -0.00111 0.00145
H12 0.00010 0.00113 -0.00006
H13 0.00005 -0.00001 -0.00031
H14 0.00023 -0.00234 -0.00096
H15 0.00166 0.00187 0.00171
H16 -0.00074 0.00048 -0.00012
H17 -0.00557 0.01411 0.00028
H18 -0.00045 0.00115 -0.00158
H19 0.00026 -0.00188 0.00040
H20 -0.00029 -0.00107 -0.00027
H21 -0.00015 -0.00008 -0.00011
H22 0.00177 0.01381 0.00687
H23 -0.00188 0.00932 -0.00252
H24 0.00004 -0.00005 -0.00001
H25 0.00008 0.00040 0.00018
H26 0.00047 -0.00083 0.00076
H27 0.00033 0.00013 0.00021
H28 -0.00093 -0.00586 -0.00209
H29 0.00012 -0.00005 0.00014
H30 -0.00205 0.00609 0.00253
H31 0.00012 -0.00006 -0.00018
H32 0.00002 0.00047 0.00029
H33 0.00215 0.02131 -0.00568
H34 0.00007 0.00008 -0.00004
H35 0.00024 -0.00375 0.00164
H36 -0.00015 -0.00026 -0.00015
H37 0.00003 0.00009 -0.00006
H38 0.01276 0.01626 0.00047
H39 0.00007 -0.00048 -0.00029
H40 0.00358 0.01389 0.01628
H41 0.00042 -0.00155 -0.00201
H42 -0.00033 0.00009 -0.00040
Sc1 -0.00755 0.00103 0.00811
Sc2 -0.00589 0.00877 -0.00318
Sc3 0.00744 0.00157 0.00982
Sc4 0.00859 0.01135 -0.00685
Sc5 0.01628 -0.00569 -0.00355
Sc6 0.00823 0.00471 0.01021
Sc7 0.00444 0.02007 -0.00503
Sc8 -0.00685 -0.00062 0.00511
Sc9 -0.00840 0.00359 -0.00577
Sc10 -0.05178 -0.15803 -0.03124
Sb1 0.00021 0.00192 -0.00011
Sb2 0.00062 0.00099 0.00138
Sb3 0.00001 0.00153 0.00163
Sb4 0.00114 0.01001 -0.00557

Sc10 moved by -0.00353 -0.01458 0.00017; energy -48076.289433
H1 0.00051 -0.00087 -0.00131
H2 -0.00385 -0.00973 0.00186
H3 -0.00066 0.00143 0.00052
H4 -0.00008 -0.00033 -0.00013
H5 0.00025 0.00089 -0.00160
H6 -0.00126 -0.00187 -0.00159
H7 0.00049 0.00096 -0.00043
H8 0.00009 -0.00024 0.00018
H9 -0.02017 -0.01276 -0.00912
H10 0.00087 -0.00053 0.00017
H11 0.00069 -0.00106 0.00149
H12 0.00043 -0.00130 0.00025
H13 -0.00002 0.00017 -0.00016
H14 0.00038 0.00244 0.00079
H15 0.00155 0.00176 0.00161
H16 -0.00069 0.00040 -0.00019
H17 0.00484 -0.01414 -0.00028
H18 -0.00042 0.00108 -0.00158
H19 0.00019 0.00199 -0.00040
H20 0.00043 0.00077 0.00030
H21 -0.00004 0.00000 0.00007
H22 -0.00223 -0.01467 -0.00791
H23 0.00150 -0.00922 0.00243
H24 0.00014 -0.00001 -0.00002
H25 -0.00019 -0.00046 -0.00014
H26 -0.00043 0.00074 -0.00078
H27 0.00027 0.00006 0.00020
H28 0.00072 0.00554 0.00212
H29 0.00016 0.00008 0.00013
H30 0.00214 -0.00602 -0.00251
H31 0.00003 0.00006 0.00001
H32 0.00001 0.00035 0.00061
H33 -0.00199 -0.02322 0.00659
H34 0.00002 -0.00007 -0.00013
H35 -0.00050 0.00351 -0.00196
H36 -0.00009 -0.00023 -0.00014
H37 0.00003 -0.00005 0.00000
H38 -0.01130 -0.01514 -0.00054
H39 0.00007 -0.00050 -0.00061
H40 -0.00324 -0.01379 -0.01541
H41 -0.00053 0.00157 0.00214
H42 -0.00001 0.00001 0.00024
Sc1 0.00776 -0.00087 -0.00799
Sc2 0.00498 -0.00835 0.00292
Sc3 -0.00794 -0.00118 -0.00980
Sc4 -0.00839 -0.01148 0.00731
Sc5 -0.01698 0.00613 0.00357
Sc6 -0.00841 -0.00424 -0.01023
Sc7 -0.00402 -0.01989 0.00510
Sc8 0.00721 0.00079 -0.00496
Sc9 0.00875 -0.00393 0.00599
Sc10 0.05168 0.15998 0.03094
Sb1 -0.00026 -0.00209 0.00003
Sb2 -0.00087 -0.00092 -0.00122
Sb3 -0.00012 -0.00144 -0.00176
Sb4 -0.00144 -0.01012 0.00522

Sc10 moved by -0.00010 0.00226 0.01483; energy -48076.289201
H1 -0.00027 -0.00066 0.00361
H2 -0.00199 0.00065 0.01176
H3 0.00009 0.00145 0.00428
H4 0.00018 0.00032 0.00012
H5 -0.00089 -0.00203 0.00340
H6 -0.00114 -0.00170 -0.00146
H7 -0.00029 0.00045 0.00365
H8 0.00001 -0.00006 0.00040
H9 0.01625 0.00979 0.01742
H10 0.00060 -0.00038 0.00008
H11 0.00063 -0.00096 0.00131
H12 0.00051 0.00043 0.00424
H13 0.00005 0.00001 -0.00034
H14 0.00089 -0.00202 -0.00097
H15 0.00145 0.00163 0.00147
H16 -0.00074 0.00035 -0.00009
H17 0.00042 0.00070 0.01049
H18 -0.00033 0.00096 -0.00144
H19 -0.00030 -0.00158 0.00091
H20 -0.00030 -0.00132 -0.00113
H21 0.00003 -0.00009 -0.00023
H22 -0.00008 0.00523 0.01066
H23 0.00317 0.00060 0.01236
H24 -0.00006 0.00051 0.00348
H25 -0.00015 0.00017 -0.00013
H26 0.00137 -0.00247 0.00229
H27 0.00030 0.00024 0.00033
H28 -0.00001 0.00055 0.00500
H29 0.00008 -0.00003 0.00001
H30 -0.02147 0.01067 0.02260
H31 0.00007 0.00006 -0.00010
H32 0.00000 0.00054 0.00052
H33 0.00020 -0.00425 0.00996
H34 0.00011 0.00004 0.00003
H35 0.00001 -0.00024 0.00108
H36 -0.00009 -0.00035 -0.00026
H37 0.00004 -0.00010 -0.00007
H38 0.00012 -0.00156 0.01233
H39 0.00008 -0.00053 -0.00043
H40 0.00166 0.02576 0.03932
H41 0.00024 -0.00097 -0.00193
H42 -0.00028 -0.00001 -0.00022
Sc1 -0.01362 0.01014 0.01171
Sc2 0.00137 0.00175 -0.01347
Sc3 0.01243 0.00349 0.01177
Sc4 -0.00332 -0.00287 -0.00125
Sc5 -0.00441 -0.00369 -0.01905
Sc6 0.01094 0.00667 0.00708
Sc7 -0.00340 0.00632 -0.01327
Sc8 -0.01244 0.00460 0.01482
Sc9 0.00379 -0.00552 -0.00107
Sc10 0.00996 -0.06093 -0.19135
Sb1 -0.00059 0.00065 0.00098
Sb2 0.00116 0.00061 0.00388
Sb3 0.00006 0.00152 -0.00108
Sb4 -0.00210 -0.00254 0.01590

Sc10 moved by 0.00010 -0.00226 -0.01483; energy -48076.289200
H1 -0.00035 0.00043 -0.00366
H2 0.00121 -0.00067 -0.01135
H3 -0.00038 -0.00132 -0.00437
H4 -0.00017 -0.00036 0.00024
H5 0.00060 0.00207 -0.00319
H6 -0.00149 -0.00211 -0.00186
H7 0.00043 -0.00038 -0.00372
H8 0.00011 -0.00016 0.00009
H9 -0.01638 -0.01027 -0.01755
H10 0.00087 -0.00066 0.00009
H11 0.00079 -0.00121 0.00162
H12 0.00000 -0.00061 -0.00401
H13 -0.00002 0.00015 -0.00014
H14 -0.00027 0.00212 0.00081
H15 0.00176 0.00199 0.00185
H16 -0.00069 0.00052 -0.00022
H17 -0.00080 -0.00083 -0.01045
H18 -0.00054 0.00126 -0.00173
H19 0.00074 0.00168 -0.00090
H20 0.00045 0.00101 0.00118
H21 -0.00022 0.00002 0.00018
H22 -0.00035 -0.00618 -0.01188
H23 -0.00300 -0.00059 -0.01202
H24 0.00022 -0.00052 -0.00348
H25 0.00004 -0.00022 0.00017
H26 -0.00133 0.00241 -0.00230
H27 0.00030 -0.00005 0.00007
H28 -0.00024 -0.00056 -0.00489
H29 0.00019 0.00006 0.00025
H30 0.02277 -0.01105 -0.02306
H31 0.00009 -0.00004 -0.00006
H32 0.00002 0.00029 0.00039
H33 -0.00006 0.00445 -0.01021
H34 -0.00001 -0.00002 -0.00020
H35 -0.00027 0.00003 -0.00139
H36 -0.00014 -0.00014 -0.00003
H37 0.00003 0.00014 0.00001
H38 -0.00017 0.00159 -0.01227
H39 0.00007 -0.00045 -0.00047
H40 -0.00123 -0.02397 -0.03660
H41 -0.00035 0.00095 0.00203
H42 -0.00006 0.00011 0.00006
Sc1 0.01353 -0.00968 -0.01136
Sc2 -0.00202 -0.00166 0.01332
Sc3 -0.01304 -0.00326 -0.01200
Sc4 0.00355 0.00287 0.00142
Sc5 0.00370 0.00412 0.01909
Sc6 -0.01101 -0.00600 -0.00703
Sc7 0.00359 -0.00625 0.01363
Sc8 0.01297 -0.00466 -0.01508
Sc9 -0.00341 0.00521 0.00117
Sc10 -0.01073 0.06044 0.19059
Sb1 0.00056 -0.00082 -0.00098
Sb2 -0.00147 -0.00058 -0.00373
Sb3 -0.00019 -0.00138 0.00087
Sb4 0.00180 0.00273 -0.01708

Sb1 moved by 0.01500 0.00001 -0.00039; energy -48076.290011
H1 -0.00016 -0.00010 0.00000
H2 0.00121 0.00036 -0.00200
H3 -0.00067 0.00088 0.00198
H4 0.00003 -0.00001 0.00018
H5 -0.00011 0.00005 -0.00007
H6 -0.00120 -0.00181 -0.00156
H7 -0.00063 0.00158 0.00038
H8 0.00007 -0.00013 0.00026
H9 0.00011 0.00003 0.00000
H10 0.00118 -0.00033 0.00062
H11 0.00069 -0.00100 0.00135
H12 -0.00076 -0.00016 0.00136
H13 0.00000 0.00010 -0.00024
H14 0.00326 -0.00147 0.00084
H15 0.00160 0.00166 0.00155
H16 -0.00014 -0.00105 -0.00036
H17 -0.00020 -0.00011 0.00012
H18 -0.00040 0.00106 -0.00150
H19 -0.00093 0.00175 0.00047
H20 0.00004 -0.00017 -0.00008
H21 -0.00010 -0.00003 -0.00002
H22 -0.00044 0.00006 -0.00019
H23 0.00174 -0.00062 0.00412
H24 -0.00072 0.00021 0.00050
H25 -0.00011 -0.00002 0.00002
H26 -0.00007 0.00002 0.00013
H27 0.00024 0.00013 0.00020
H28 -0.00074 -0.00043 -0.00136
H29 0.00016 0.00001 0.00017
H30 0.00029 -0.00031 0.00056
H31 -0.00001 0.00028 0.00002
H32 0.00004 0.00042 0.00046
H33 0.00304 -0.00005 0.00066
H34 0.00004 0.00000 -0.00008
H35 0.00178 -0.00161 0.00017
H36 0.00005 -0.00005 0.00021
H37 0.00037 -0.00007 0.00003
H38 0.00030 -0.00043 0.00025
H39 0.00005 -0.00049 -0.00046
H40 0.00278 0.00021 0.00105
H41 0.00000 0.00005 -0.00004
H42 -0.00014 0.00006 -0.00006
Sc1 0.00644 0.00901 -0.00925
Sc2 0.00041 -0.00022 0.00007
Sc3 0.00002 0.00026 0.00041
Sc4 0.00712 -0.00928 -0.01601
Sc5 0.00083 -0.00003 -0.00042
Sc6 0.00575 -0.00561 0.00349
Sc7 -0.00081 0.00024 -0.00018
Sc8 0.00015 0.00023 0.00010
Sc9 0.00712 0.00357 0.00726
Sc10 -0.00117 0.00054 -0.00051
Sb1 -0.09043 0.00249 0.01038
Sb2 -0.00117 -0.00002 0.00055
Sb3 0.05368 0.00074 -0.00580
Sb4 0.00053 -0.00041 0.00020

Sb1 moved by -0.01500 -0.00001 0.00039; energy -48076.290032
H1 -0.00046 -0.00013 -0.00005
H2 -0.00146 -0.00032 0.00204
H3 0.00040 -0.00080 -0.00213
H4 -0.00001 -0.00004 0.00018
H5 -0.00019 0.00002 0.00029
H6 -0.00142 -0.00200 -0.00176
H7 0.00078 -0.00152 -0.00044
H8 0.00005 -0.00009 0.00024
H9 0.00016 -0.00026 -0.00007
H10 0.00029 -0.00071 -0.00045
H11 0.00073 -0.00118 0.00159
H12 0.00131 -0.00007 -0.00111
H13 0.00003 0.00006 -0.00024
H14 -0.00266 0.00153 -0.00101
H15 0.00162 0.00197 0.00176
H16 -0.00130 0.00194 0.00005
H17 -0.00016 -0.00005 -0.00020
H18 -0.00046 0.00117 -0.00166
H19 0.00139 -0.00168 -0.00044
H20 0.00010 -0.00015 0.00013
H21 -0.00008 -0.00005 -0.00002
H22 0.00001 0.00008 -0.00003
H23 -0.00203 0.00067 -0.00421
H24 0.00090 -0.00023 -0.00048
H25 -0.00001 -0.00004 0.00002
H26 0.00011 -0.00009 -0.00015
H27 0.00036 0.00007 0.00020
H28 0.00047 0.00042 0.00145
H29 0.00012 0.00002 0.00009
H30 0.00014 0.00026 -0.00068
H31 0.00017 -0.00026 -0.00018
H32 -0.00001 0.00040 0.00044
H33 -0.00290 0.00027 -0.00079
H34 0.00005 0.00001 -0.00008
H35 -0.00206 0.00147 -0.00052
H36 -0.00029 -0.00044 -0.00050
H37 -0.00030 0.00009 -0.00010
H38 -0.00031 0.00049 -0.00021
H39 0.00009 -0.00049 -0.00044
H40 -0.00259 -0.00054 -0.00115
H41 -0.00011 -0.00003 0.00019
H42 -0.00019 0.00005 -0.00010
Sc1 -0.00603 -0.00861 0.00919
Sc2 -0.00108 0.00039 -0.00024
Sc3 -0.00039 0.00018 -0.00036
Sc4 -0.00654 0.00909 0.01587
Sc5 -0.00159 0.00046 0.00045
Sc6 -0.00621 0.00631 -0.00380
Sc7 0.00100 -0.00011 0.00050
Sc8 0.00014 -0.00003 0.00003
Sc9 -0.00710 -0.00396 -0.00742
Sc10 0.00080 -0.00042 0.00085
Sb1 0.08618 -0.00271 -0.00955
Sb2 0.00089 0.00005 -0.00039
Sb3 -0.04950 -0.00066 0.00566
Sb4 -0.00081 0.00015 -0.00035

Sb1 moved by 0.00353 0.01458 -0.00017; energy -48076.290210
H1 -0.00024 -0.00038 -0.00003
H2 0.00095 -0.00124 -0.00155
H3 0.00002 0.00090 0.00085
H4 0.00002 -0.00004 0.00019
H5 -0.00013 -0.00010 0.00018
H6 -0.00130 -0.00187 -0.00166
H7 -0.00042 0.00247 0.00112
H8 0.00006 -0.00012 0.00025
H9 0.00008 -0.00009 -0.00022
H10 0.00019 0.00027 -0.00025
H11 0.00073 -0.00097 0.00136
H12 -0.00043 0.00266 -0.00248
H13 0.00001 0.00010 -0.00023
H14 -0.00086 0.00349 0.00056
H15 0.00161 0.00183 0.00165
H16 -0.00114 0.00195 0.00009
H17 0.00017 0.00021 -0.00103
H18 -0.00046 0.00103 -0.00146
H19 0.00086 0.00575 -0.00165
H20 0.00007 -0.00010 0.00002
H21 -0.00011 -0.00002 -0.00001
H22 -0.00027 -0.00026 0.00007
H23 -0.00010 -0.00136 0.00032
H24 0.00012 0.00045 0.00125
H25 -0.00007 -0.00004 0.00003
H26 -0.00002 -0.00015 0.00006
H27 0.00021 0.00014 0.00016
H28 0.00000 0.00074 0.00100
H29 0.00014 0.00004 0.00018
H30 0.00023 -0.00011 -0.00005
H31 0.00007 0.00237 -0.00019
H32 0.00003 0.00039 0.00045
H33 0.00077 -0.00166 0.00138
H34 0.00005 0.00000 -0.00011
H35 -0.00063 0.00210 -0.00055
H36 0.00024 0.00012 0.00064
H37 0.00045 -0.00022 0.00035
H38 -0.00004 0.00010 -0.00038
H39 0.00008 -0.00048 -0.00040
H40 0.00072 -0.00139 -0.00079
H41 -0.00003 -0.00001 0.00013
H42 -0.00015 0.00006 -0.00006
Sc1 0.00507 0.01592 -0.01302
Sc2 -0.00029 -0.00062 -0.00014
Sc3 -0.00028 0.00028 0.00004
Sc4 -0.00331 0.00744 0.00844
Sc5 0.00011 0.00160 0.00080
Sc6 0.00306 0.00964 -0.00223
Sc7 0.00023 -0.00017 -0.00064
Sc8 0.00024 0.00016 0.00001
Sc9 0.00129 0.00571 0.00730
Sc10 -0.00067 0.00224 0.00044
Sb1 -0.01849 -0.06087 -0.00229
Sb2 -0.00036 0.00006 0.00011
Sb3 0.01203 0.00216 0.00193
Sb4 -0.00007 -0.00012 -0.00001

Sb1 moved by -0.00353 -0.01458 0.00017; energy -48076.290217
H1 -0.00038 0.00015 -0.00004
H2 -0.00122 0.00129 0.00154
H3 -0.00030 -0.00081 -0.00097
H4 0.00000 -0.00001 0.00017
H5 -0.00016 0.00017 0.00004
H6 -0.00134 -0.00194 -0.00167
H7 0.00057 -0.00242 -0.00124
H8 0.00006 -0.00010 0.00025
H9 0.00020 -0.00014 0.00015
H10 0.00128 -0.00130 0.00044
H11 0.00069 -0.00120 0.00158
H12 0.00094 -0.00283 0.00268
H13 0.00002 0.00007 -0.00025
H14 0.00152 -0.00342 -0.00076
H15 0.00161 0.00180 0.00167
H16 -0.00031 -0.00104 -0.00040
H17 -0.00053 -0.00036 0.00092
H18 -0.00041 0.00120 -0.00171
H19 -0.00046 -0.00563 0.00164
H20 0.00007 -0.00022 0.00003
H21 -0.00008 -0.00005 -0.00003
H22 -0.00015 0.00040 -0.00029
H23 -0.00018 0.00144 -0.00043
H24 0.00006 -0.00049 -0.00125
H25 -0.00004 -0.00002 0.00002
H26 0.00005 0.00007 -0.00007
H27 0.00039 0.00005 0.00024
H28 -0.00025 -0.00076 -0.00090
H29 0.00014 -0.00001 0.00009
H30 0.00020 0.00006 -0.00008
H31 0.00009 -0.00241 0.00005
H32 0.00000 0.00043 0.00044
H33 -0.00064 0.00189 -0.00154
H34 0.00004 0.00001 -0.00006
H35 0.00036 -0.00230 0.00021
H36 -0.00047 -0.00061 -0.00092
H37 -0.00038 0.00028 -0.00039
H38 0.00003 -0.00003 0.00040
H39 0.00006 -0.00049 -0.00050
H40 -0.00048 0.00104 0.00065
H41 -0.00007 0.00002 0.00001
H42 -0.00019 0.00004 -0.00010
Sc1 -0.00430 -0.01501 0.01245
Sc2 -0.00036 0.00077 -0.00001
Sc3 -0.00010 0.00016 0.00001
Sc4 0.00369 -0.00737 -0.00838
Sc5 -0.00086 -0.00116 -0.00078
Sc6 -0.00352 -0.00913 0.00195
Sc7 -0.00005 0.00031 0.00094
Sc8 0.00005 0.00004 0.00012
Sc9 -0.00122 -0.00596 -0.00747
Sc10 0.00030 -0.00212 -0.00005
Sb1 0.01827 0.05987 0.00348
Sb2 0.00009 -0.00003 0.00005
Sb3 -0.01209 -0.00209 -0.00187
Sb4 -0.00023 -0.00013 -0.00014

Sb1 moved by -0.00010 0.00226 0.01483; energy -48076.290279
H1 -0.00041 -0.00008 0.00024
H2 -0.00434 -0.00143 0.00370
H3 0.00039 0.00002 -0.00032
H4 -0.00001 -0.00002 0.00019
H5 -0.00016 0.00000 0.00007
H6 -0.00132 -0.00194 -0.00167
H7 0.00075 0.00036 0.00066
H8 0.00006 -0.00010 0.00023
H9 0.00027 -0.00045 0.00047
H10 0.00189 -0.00140 -0.00048
H11 0.00067 -0.00121 0.00155
H12 0.00057 -0.00342 0.00174
H13 -0.00001 0.00009 -0.00023
H14 0.00025 0.00105 -0.00152
H15 0.00163 0.00199 0.00180
H16 -0.00257 0.00223 -0.00063
H17 -0.00131 -0.00054 0.00058
H18 -0.00040 0.00116 -0.00165
H19 0.00040 0.00144 -0.00165
H20 0.00009 -0.00013 0.00026
H21 -0.00011 -0.00003 -0.00002
H22 -0.00020 0.00006 -0.00027
H23 0.00183 -0.00064 0.00016
H24 0.00052 0.00123 0.00176
H25 0.00000 -0.00004 0.00005
H26 0.00013 0.00005 -0.00016
H27 -0.00002 -0.00003 0.00026
H28 0.00009 0.00012 0.00048
H29 0.00017 0.00003 -0.00012
H30 0.00000 -0.00007 -0.00003
H31 0.00000 -0.00055 0.00009
H32 0.00004 0.00047 0.00045
H33 -0.00075 -0.00047 0.00000
H34 0.00005 0.00002 -0.00001
H35 -0.00097 0.00245 -0.00153
H36 0.00080 0.00086 0.00167
H37 0.00043 0.00051 0.00011
H38 0.00026 -0.00014 0.00048
H39 0.00003 -0.00053 -0.00050
H40 -0.00114 -0.00037 -0.00095
H41 -0.00006 -0.00013 0.00024
H42 -0.00016 0.00006 -0.00002
Sc1 -0.00360 -0.00523 0.01295
Sc2 -0.00039 -0.00018 0.00016
Sc3 -0.00016 -0.00002 -0.00058
Sc4 -0.00795 0.01176 0.02474
Sc5 -0.00143 0.00190 -0.00164
Sc6 0.00275 -0.00320 0.00896
Sc7 0.00021 0.00036 0.00021
Sc8 0.00005 0.00001 -0.00019
Sc9 0.00178 0.00593 0.01567
Sc10 0.00127 -0.00005 0.00130
Sb1 0.00918 -0.01472 -0.05239
Sb2 -0.00009 -0.00036 0.00083
Sb3 0.00095 0.00335 -0.01592
Sb4 0.00010 -0.00002 0.00032

Sb1 moved by 0.00010 -0.00226 -0.01483; energy -48076.290277
H1 -0.00021 -0.00014 -0.00031
H2 0.00414 0.00150 -0.00375
H3 -0.00067 0.00005 0.00016
H4 0.00004 -0.00002 0.00017
H5 -0.00013 0.00008 0.00014
H6 -0.00131 -0.00186 -0.00165
H7 -0.00060 -0.00033 -0.00077
H8 0.00006 -0.00012 0.00027
H9 -0.00001 0.00023 -0.00055
H10 -0.00039 0.00034 0.00065
H11 0.00075 -0.00097 0.00139
H12 -0.00003 0.00328 -0.00158
H13 0.00004 0.00007 -0.00025
H14 0.00037 -0.00103 0.00132
H15 0.00159 0.00164 0.00152
H16 0.00111 -0.00132 0.00031
H17 0.00096 0.00038 -0.00068
H18 -0.00048 0.00106 -0.00152
H19 0.00005 -0.00138 0.00167
H20 0.00006 -0.00019 -0.00021
H21 -0.00008 -0.00004 -0.00002
H22 -0.00022 0.00007 0.00006
H23 -0.00212 0.00070 -0.00021
H24 -0.00034 -0.00131 -0.00183
H25 -0.00012 -0.00002 0.00000
H26 -0.00010 -0.00013 0.00014
H27 0.00064 0.00023 0.00018
H28 -0.00034 -0.00014 -0.00041
H29 0.00011 0.00000 0.00038
H30 0.00043 0.00002 -0.00009
H31 0.00016 0.00057 -0.00025
H32 -0.00001 0.00035 0.00045
H33 0.00092 0.00072 -0.00016
H34 0.00005 -0.00001 -0.00016
H35 0.00073 -0.00268 0.00118
H36 -0.00102 -0.00132 -0.00190
H37 -0.00036 -0.00047 -0.00017
H38 -0.00028 0.00020 -0.00045
H39 0.00012 -0.00045 -0.00040
H40 0.00135 0.00002 0.00080
H41 -0.00005 0.00016 -0.00010
H42 -0.00018 0.00005 -0.00013
Sc1 0.00387 0.00547 -0.01272
Sc2 -0.00026 0.00037 -0.00031
Sc3 -0.00022 0.00045 0.00062
Sc4 0.00889 -0.01227 -0.02521
Sc5 0.00072 -0.00148 0.00169
Sc6 -0.00304 0.00355 -0.00889
Sc7 -0.00002 -0.00022 0.00012
Sc8 0.00024 0.00018 0.00031
Sc9 -0.00192 -0.00635 -0.01554
Sc10 -0.00169 0.00017 -0.00095
Sb1 -0.00983 0.01546 0.05292
Sb2 -0.00017 0.00042 -0.00070
Sb3 -0.00077 -0.00331 0.01582
Sb4 -0.00039 -0.00025 -0.00048

Sb2 moved by 0.01500 0.00001 -0.00039; energy -48076.289974
H1 -0.00088 0.00109 -0.00123
H2 -0.00043 -0.00005 0.00043
H3 -0.00134 -0.00032 -0.00086
H4 0.00077 0.00034 0.00053
H5 0.00090 -0.00148 0.00065
H6 -0.00131 -0.00191 -0.00165
H7 0.00010 0.00012 0.00022
H8 0.00018 -0.00015 0.00018
H9 0.00073 -0.00185 0.00248
H10 0.00077 -0.00057 0.00007
H11 0.00070 -0.00110 0.00149
H12 0.00023 -0.00013 -0.00035
H13 0.00014 0.00002 -0.00009
H14 0.00041 -0.00003 -0.00014
H15 0.00161 0.00184 0.00166
H16 -0.00074 0.00046 -0.00017
H17 0.00100 -0.00071 0.00048
H18 -0.00041 0.00112 -0.00160
H19 0.00012 -0.00001 -0.00006
H20 -0.00094 0.00072 -0.00023
H21 -0.00041 0.00055 0.00016
H22 0.00104 -0.00048 -0.00033
H23 -0.00061 0.00036 -0.00093
H24 -0.00043 0.00069 0.00005
H25 0.00024 0.00013 -0.00014
H26 -0.00211 0.00235 -0.00070
H27 0.00028 0.00008 0.00017
H28 0.00151 -0.00017 -0.00074
H29 0.00040 0.00008 -0.00002
H30 0.00064 0.00124 -0.00317
H31 0.00008 -0.00002 -0.00009
H32 0.00005 0.00045 0.00042
H33 -0.00018 0.00006 -0.00078
H34 -0.00009 0.00014 -0.00014
H35 -0.00017 -0.00018 -0.00027
H36 -0.00011 -0.00024 -0.00012
H37 0.00003 0.00005 -0.00003
H38 0.00217 0.00089 -0.00209
H39 -0.00001 -0.00051 -0.00040
H40 0.00045 -0.00010 -0.00056
H41 0.00460 -0.00152 0.00034
H42 0.00023 -0.00063 -0.00038
Sc1 -0.00008 -0.00039 0.00009
Sc2 0.00238 0.00208 0.00459
Sc3 0.00797 -0.01774 0.00298
Sc4 -0.00028 0.00043 0.00047
Sc5 0.00699 0.00002 0.00202
Sc6 0.00007 0.00012 0.00116
Sc7 0.00723 -0.00996 -0.00773
Sc8 0.00457 0.00944 -0.00049
Sc9 0.00065 -0.00022 0.00071
Sc10 0.00205 0.00027 0.00136
Sb1 -0.00105 -0.00006 -0.00003
Sb2 -0.09548 0.01601 0.00330
Sb3 0.00065 0.00006 -0.00061
Sb4 0.05517 -0.00074 0.00003

Sb2 moved by -0.01500 -0.00001 0.00039; energy -48076.289999
H1 0.00029 -0.00122 0.00115
H2 0.00018 0.00011 -0.00044
H3 0.00106 0.00041 0.00077
H4 -0.00075 -0.00039 -0.00019
H5 -0.00122 0.00154 -0.00043
H6 -0.00132 -0.00189 -0.00167
H7 0.00005 -0.00007 -0.00030
H8 -0.00005 -0.00007 0.00031
H9 -0.00045 0.00162 -0.00255
H10 0.00071 -0.00049 0.00011
H11 0.00072 -0.00107 0.00145
H12 0.00030 -0.00004 0.00055
H13 -0.00012 0.00015 -0.00039
H14 0.00021 0.00009 -0.00005
H15 0.00160 0.00179 0.00166
H16 -0.00069 0.00041 -0.00014
H17 -0.00136 0.00056 -0.00058
H18 -0.00046 0.00111 -0.00157
H19 0.00031 0.00011 0.00007
H20 0.00113 -0.00100 0.00027
H21 0.00022 -0.00063 -0.00019
H22 -0.00148 0.00063 0.00011
H23 0.00032 -0.00031 0.00090
H24 0.00059 -0.00072 -0.00005
H25 -0.00037 -0.00018 0.00018
H26 0.00218 -0.00253 0.00069
H27 0.00032 0.00011 0.00023
H28 -0.00177 0.00015 0.00084
H29 -0.00012 -0.00005 0.00028
H30 -0.00019 -0.00135 0.00314
H31 0.00007 0.00003 -0.00007
H32 -0.00002 0.00038 0.00048
H33 0.00034 0.00016 0.00066
H34 0.00018 -0.00013 -0.00003
H35 -0.00009 -0.00003 -0.00006
H36 -0.00013 -0.00026 -0.00017
H37 0.00004 -0.00002 -0.00003
H38 -0.00216 -0.00083 0.00215
H39 0.00015 -0.00047 -0.00050
H40 -0.00023 -0.00025 0.00044
H41 -0.00474 0.00158 -0.00020
H42 -0.00056 0.00073 0.00022
Sc1 0.00024 0.00057 0.00001
Sc2 -0.00291 -0.00184 -0.00473
Sc3 -0.00810 0.01791 -0.00297
Sc4 0.00055 -0.00037 -0.00031
Sc5 -0.00776 0.00040 -0.00200
Sc6 -0.00024 0.00034 -0.00131
Sc7 -0.00731 0.01038 0.00837
Sc8 -0.00458 -0.00958 0.00060
Sc9 -0.00031 -0.00002 -0.00062
Sc10 -0.00240 -0.00015 -0.00107
Sb1 0.00104 -0.00009 -0.00005
Sb2 0.09083 -0.01557 -0.00354
Sb3 -0.00079 0.00002 0.00058
Sb4 -0.05096 0.00030 -0.00013

Sb2 moved by 0.00353 0.01458 -0.00017; energy -48076.289983
H1 -0.00057 0.00647 -0.00362
H2 -0.00042 -0.00002 -0.00048
H3 -0.00032 0.00064 0.00037
H4 0.00047 0.00052 0.00036
H5 -0.00088 0.00134 -0.00230
H6 -0.00134 -0.00192 -0.00168
H7 0.00018 0.00032 0.00067
H8 0.00012 -0.00006 0.00029
H9 -0.00069 0.00134 -0.00216
H10 0.00076 -0.00055 0.00007
H11 0.00072 -0.00110 0.00150
H12 0.00032 -0.00077 -0.00086
H13 -0.00015 0.00023 -0.00050
H14 0.00041 -0.00001 -0.00006
H15 0.00163 0.00184 0.00167
H16 -0.00073 0.00047 -0.00016
H17 0.00081 -0.00064 0.00061
H18 -0.00044 0.00114 -0.00159
H19 0.00015 -0.00013 -0.00002
H20 0.00130 0.00337 -0.00097
H21 -0.00018 0.00037 0.00002
H22 -0.00183 0.00126 -0.00037
H23 0.00027 0.00037 -0.00039
H24 -0.00022 0.00086 -0.00033
H25 -0.00094 0.00040 0.00047
H26 -0.00144 0.01121 0.00566
H27 0.00029 0.00007 0.00018
H28 0.00023 -0.00040 -0.00024
H29 0.00046 0.00029 -0.00031
H30 0.00074 0.00051 -0.00199
H31 0.00008 -0.00002 -0.00009
H32 0.00001 0.00041 0.00043
H33 0.00000 0.00040 -0.00017
H34 -0.00006 0.00010 -0.00013
H35 -0.00026 -0.00003 -0.00018
H36 -0.00011 -0.00023 -0.00012
H37 0.00003 0.00005 -0.00002
H38 0.00039 -0.00118 0.00006
H39 0.00007 -0.00050 -0.00046
H40 0.00028 -0.00021 0.00007
H41 -0.00168 0.00362 0.00021
H42 0.00029 0.00089 0.00045
Sc1 0.00044 0.00047 0.00003
Sc2 0.00028 0.00240 0.00871
Sc3 -0.00703 0.02422 -0.00291
Sc4 -0.00012 -0.00067 0.00007
Sc5 -0.00053 0.01023 -0.00389
Sc6 -0.00028 0.00008 0.00014
Sc7 0.00031 0.00881 0.01019
Sc8 0.00327 0.01376 -0.00064
Sc9 0.00022 -0.00081 -0.00045
Sc10 0.00020 0.00108 0.00090
Sb1 -0.00032 -0.00002 -0.00044
Sb2 -0.00692 -0.09457 -0.01298
Sb3 0.00027 0.00019 -0.00009
Sb4 0.01246 0.00408 0.00741

Sb2 moved by -0.00353 -0.01458 0.00017; energy -48076.289975
H1 -0.00005 -0.00683 0.00361
H2 0.00019 0.00008 0.00044
H3 0.00001 -0.00054 -0.00048
H4 -0.00048 -0.00059 -0.00002
H5 0.00062 -0.00129 0.00254
H6 -0.00129 -0.00189 -0.00164
H7 -0.00003 -0.00027 -0.00075
H8 -0.00001 -0.00016 0.00020
H9 0.00095 -0.00153 0.00207
H10 0.00072 -0.00051 0.00010
H11 0.00070 -0.00107 0.00144
H12 0.00021 0.00060 0.00105
H13 0.00018 -0.00007 0.00003
H14 0.00021 0.00006 -0.00013
H15 0.00159 0.00179 0.00165
H16 -0.00070 0.00041 -0.00015
H17 -0.00121 0.00047 -0.00074
H18 -0.00043 0.00109 -0.00158
H19 0.00028 0.00023 0.00003
H20 -0.00112 -0.00365 0.00102
H21 -0.00001 -0.00047 -0.00007
H22 0.00138 -0.00109 0.00019
H23 -0.00057 -0.00032 0.00032
H24 0.00038 -0.00088 0.00033
H25 0.00083 -0.00047 -0.00044
H26 0.00144 -0.01122 -0.00549
H27 0.00031 0.00012 0.00023
H28 -0.00045 0.00038 0.00031
H29 -0.00018 -0.00026 0.00056
H30 -0.00029 -0.00056 0.00189
H31 0.00007 0.00002 -0.00008
H32 0.00001 0.00041 0.00047
H33 0.00016 -0.00018 0.00002
H34 0.00016 -0.00008 -0.00005
H35 -0.00001 -0.00018 -0.00015
H36 -0.00013 -0.00027 -0.00016
H37 0.00004 -0.00002 -0.00004
H38 -0.00039 0.00126 -0.00007
H39 0.00008 -0.00047 -0.00044
H40 -0.00006 -0.00013 -0.00021
H41 0.00155 -0.00362 -0.00004
H42 -0.00063 -0.00079 -0.00061
Sc1 -0.00028 -0.00032 0.00012
Sc2 -0.00066 -0.00185 -0.00858
Sc3 0.00730 -0.02475 0.00301
Sc4 0.00038 0.00075 0.00014
Sc5 -0.00025 -0.00993 0.00412
Sc6 0.00011 0.00038 -0.00024
Sc7 -0.00042 -0.00858 -0.00961
Sc8 -0.00359 -0.01444 0.00076
Sc9 0.00011 0.00060 0.00060
Sc10 -0.00062 -0.00099 -0.00050
Sb1 0.00026 -0.00013 0.00034
Sb2 0.00677 0.09619 0.01230
Sb3 -0.00037 -0.00010 0.00004
Sb4 -0.01279 -0.00437 -0.00774

Sb2 moved by -0.00010 0.00226 0.01483; energy -48076.290315
H1 -0.00014 -0.00223 -0.00078
H2 0.00028 -0.00032 0.00032
H3 -0.00002 0.00199 0.00044
H4 0.00039 0.00105 0.00037
H5 -0.00017 0.00231 -0.00166
H6 -0.00135 -0.00196 -0.00171
H7 0.00020 0.00010 0.00064
H8 -0.00008 -0.00014 0.00044
H9 0.00051 -0.00280 -0.00050
H10 0.00075 -0.00052 0.00006
H11 0.00071 -0.00107 0.00125
H12 0.00030 0.00037 0.00075
H13 0.00044 -0.00027 0.00019
H14 0.00040 0.00001 -0.00004
H15 0.00163 0.00183 0.00168
H16 -0.00073 0.00047 -0.00014
H17 0.00374 -0.00029 0.00260
H18 -0.00044 0.00108 -0.00153
H19 0.00012 0.00006 0.00019
H20 -0.00030 0.00170 -0.00132
H21 0.00014 0.00074 0.00000
H22 -0.00007 0.00048 -0.00170
H23 -0.00104 0.00014 -0.00024
H24 -0.00035 -0.00078 0.00035
H25 -0.00081 0.00047 0.00011
H26 -0.00109 0.00513 0.00121
H27 0.00029 0.00005 0.00014
H28 -0.00004 -0.00051 -0.00029
H29 -0.00035 -0.00033 0.00074
H30 -0.00034 -0.00128 -0.00227
H31 0.00008 0.00000 -0.00009
H32 0.00001 0.00032 0.00045
H33 0.00003 0.00047 -0.00016
H34 0.00024 -0.00011 0.00009
H35 -0.00021 0.00008 -0.00012
H36 -0.00011 -0.00023 -0.00010
H37 0.00004 0.00004 0.00000
H38 -0.00265 -0.00041 0.00150
H39 0.00011 -0.00045 -0.00056
H40 0.00043 -0.00048 -0.00001
H41 0.00026 0.00059 -0.00081
H42 -0.00054 0.00138 0.00030
Sc1 0.00025 0.00041 -0.00162
Sc2 0.00128 0.00362 0.01232
Sc3 -0.00151 0.00257 0.00594
Sc4 -0.00056 0.00015 -0.00004
Sc5 0.00232 -0.00454 0.01815
Sc6 -0.00007 0.00025 -0.00073
Sc7 -0.00266 0.00915 0.01128
Sc8 -0.00208 0.00197 0.00568
Sc9 0.00092 -0.00065 -0.00095
Sc10 0.00016 0.00148 0.00386
Sb1 0.00045 -0.00014 0.00066
Sb2 0.00524 -0.02968 -0.04571
Sb3 -0.00057 0.00001 0.00044
Sb4 -0.00344 0.00868 -0.00914

Sb2 moved by 0.00010 -0.00226 -0.01483; energy -48076.290320
H1 -0.00049 0.00204 0.00070
H2 -0.00051 0.00038 -0.00036
H3 -0.00026 -0.00187 -0.00053
H4 -0.00038 -0.00112 -0.00002
H5 -0.00013 -0.00220 0.00188
H6 -0.00128 -0.00185 -0.00161
H7 -0.00005 -0.00005 -0.00073
H8 0.00019 -0.00006 0.00004
H9 -0.00025 0.00260 0.00040
H10 0.00074 -0.00053 0.00011
H11 0.00072 -0.00111 0.00170
H12 0.00023 -0.00053 -0.00056
H13 -0.00042 0.00044 -0.00067
H14 0.00022 0.00005 -0.00015
H15 0.00159 0.00180 0.00164
H16 -0.00070 0.00040 -0.00017
H17 -0.00406 0.00014 -0.00267
H18 -0.00044 0.00115 -0.00165
H19 0.00031 0.00004 -0.00018
H20 0.00045 -0.00201 0.00136
H21 -0.00034 -0.00083 -0.00005
H22 -0.00036 -0.00034 0.00147
H23 0.00072 -0.00006 0.00016
H24 0.00051 0.00073 -0.00037
H25 0.00071 -0.00057 -0.00008
H26 0.00112 -0.00519 -0.00124
H27 0.00031 0.00014 0.00026
H28 -0.00021 0.00046 0.00037
H29 0.00063 0.00038 -0.00049
H30 0.00078 0.00118 0.00216
H31 0.00008 0.00000 -0.00008
H32 0.00001 0.00050 0.00046
H33 0.00013 -0.00024 0.00003
H34 -0.00014 0.00014 -0.00027
H35 -0.00006 -0.00029 -0.00022
H36 -0.00013 -0.00027 -0.00018
H37 0.00002 -0.00001 -0.00006
H38 0.00263 0.00048 -0.00149
H39 0.00004 -0.00053 -0.00034
H40 -0.00020 0.00013 -0.00013
H41 -0.00037 -0.00057 0.00095
H42 0.00021 -0.00131 -0.00046
Sc1 -0.00008 -0.00026 0.00174
Sc2 -0.00160 -0.00314 -0.01219
Sc3 0.00114 -0.00200 -0.00595
Sc4 0.00083 -0.00007 0.00024
Sc5 -0.00307 0.00445 -0.01704
Sc6 -0.00010 0.00020 0.00064
Sc7 0.00237 -0.00863 -0.01084
Sc8 0.00236 -0.00162 -0.00550
Sc9 -0.00059 0.00043 0.00110
Sc10 -0.00054 -0.00137 -0.00348
Sb1 -0.00052 0.00000 -0.00077
Sb2 -0.00526 0.02911 0.04456
Sb3 0.00047 0.00007 -0.00048
Sb4 0.00305 -0.00885 0.00896

Sb3 moved by 0.01500 0.00001 -0.00039; energy -48076.290081
H1 -0.00043 -0.00010 0.00002
H2 0.00115 -0.00030 0.00163
H3 -0.00091 -0.00090 -0.00188
H4 -0.00001 -0.00003 0.00017
H5 -0.00033 0.00004 0.00019
H6 -0.00125 -0.00202 -0.00171
H7 0.00192 -0.00167 -0.00025
H8 0.00006 -0.00009 0.00022
H9 0.00010 -0.00016 -0.00012
H10 0.00063 0.00107 0.00013
H11 0.00080 -0.00134 0.00183
H12 0.00272 -0.00039 -0.00123
H13 0.00003 0.00007 -0.00020
H14 -0.00069 0.00094 -0.00041
H15 0.00183 0.00229 0.00219
H16 0.00048 0.00075 0.00025
H17 -0.00008 -0.00008 -0.00024
H18 -0.00039 0.00120 -0.00170
H19 0.00256 -0.00107 -0.00080
H20 0.00010 -0.00016 0.00016
H21 -0.00008 -0.00006 -0.00002
H22 0.00000 0.00008 -0.00017
H23 0.00131 0.00072 -0.00372
H24 0.00207 -0.00034 -0.00068
H25 -0.00001 -0.00003 0.00001
H26 -0.00002 -0.00008 -0.00012
H27 0.00029 -0.00005 -0.00003
H28 -0.00090 0.00060 0.00133
H29 0.00013 0.00002 0.00011
H30 0.00022 0.00014 -0.00054
H31 0.00003 -0.00047 -0.00009
H32 0.00001 0.00040 0.00043
H33 -0.00163 0.00034 -0.00086
H34 0.00005 0.00002 -0.00009
H35 -0.00215 0.00125 -0.00099
H36 0.00005 -0.00021 -0.00007
H37 0.00023 -0.00007 -0.00028
H38 0.00001 0.00050 -0.00022
H39 0.00008 -0.00049 -0.00042
H40 -0.00095 0.00002 -0.00112
H41 -0.00013 -0.00004 0.00015
H42 -0.00022 0.00004 -0.00009
Sc1 0.00475 -0.00755 0.00839
Sc2 -0.00100 0.00024 0.00005
Sc3 -0.00007 0.00019 -0.00032
Sc4 0.01000 0.00819 0.01434
Sc5 -0.00091 0.00028 0.00083
Sc6 0.00521 0.00394 -0.00334
Sc7 0.00111 0.00013 0.00067
Sc8 0.00013 -0.00007 0.00003
Sc9 0.00433 -0.00267 -0.00571
Sc10 0.00070 -0.00014 0.00036
Sb1 0.04961 -0.00018 0.00143
Sb2 0.00058 0.00017 -0.00048
Sb3 -0.07998 -0.00294 -0.00678
Sb4 -0.00110 0.00004 -0.00034

Sb3 moved by -0.01500 -0.00001 0.00039; energy -48076.290062
H1 -0.00019 -0.00014 -0.00009
H2 -0.00138 0.00035 -0.00160
H3 0.00062 0.00099 0.00174
H4 0.00003 -0.00001 0.00019
H5 0.00004 0.00003 0.00003
H6 -0.00138 -0.00179 -0.00161
H7 -0.00174 0.00173 0.00016
H8 0.00006 -0.00013 0.00028
H9 0.00017 -0.00007 0.00005
H10 0.00085 -0.00211 0.00004
H11 0.00063 -0.00083 0.00111
H12 -0.00216 0.00023 0.00145
H13 0.00000 0.00009 -0.00027
H14 0.00129 -0.00089 0.00026
H15 0.00139 0.00134 0.00113
H16 -0.00190 0.00015 -0.00056
H17 -0.00026 -0.00008 0.00015
H18 -0.00048 0.00102 -0.00147
H19 -0.00211 0.00114 0.00082
H20 0.00004 -0.00016 -0.00011
H21 -0.00011 -0.00002 -0.00002
H22 -0.00042 0.00006 -0.00003
H23 -0.00161 -0.00067 0.00364
H24 -0.00188 0.00030 0.00067
H25 -0.00011 -0.00003 0.00003
H26 0.00006 0.00000 0.00011
H27 0.00032 0.00024 0.00044
H28 0.00068 -0.00062 -0.00125
H29 0.00015 0.00001 0.00016
H30 0.00021 -0.00019 0.00041
H31 0.00013 0.00049 -0.00007
H32 0.00002 0.00042 0.00047
H33 0.00177 -0.00009 0.00076
H34 0.00004 0.00000 -0.00008
H35 0.00186 -0.00138 0.00069
H36 -0.00029 -0.00029 -0.00023
H37 -0.00018 0.00009 0.00021
H38 -0.00004 -0.00043 0.00026
H39 0.00006 -0.00048 -0.00049
H40 0.00115 -0.00041 0.00105
H41 0.00002 0.00007 0.00000
H42 -0.00012 0.00006 -0.00007
Sc1 -0.00486 0.00791 -0.00843
Sc2 0.00034 -0.00006 -0.00021
Sc3 -0.00032 0.00025 0.00037
Sc4 -0.01001 -0.00830 -0.01441
Sc5 0.00015 0.00015 -0.00079
Sc6 -0.00509 -0.00328 0.00304
Sc7 -0.00092 -0.00001 -0.00038
Sc8 0.00016 0.00027 0.00010
Sc9 -0.00368 0.00228 0.00559
Sc10 -0.00107 0.00024 -0.00002
Sb1 -0.05396 0.00009 -0.00190
Sb2 -0.00086 -0.00013 0.00063
Sb3 0.08410 0.00287 0.00776
Sb4 0.00083 -0.00030 0.00020

Sb3 moved by 0.00353 0.01458 -0.00017; energy -48076.290220
H1 -0.00035 -0.00036 -0.00003
H2 -0.00058 -0.00135 -0.00084
H3 -0.00079 0.00030 0.00038
H4 -0.00001 -0.00003 0.00017
H5 -0.00015 -0.00014 0.00027
H6 -0.00145 -0.00194 -0.00174
H7 0.00114 0.00186 -0.00039
H8 0.00006 -0.00010 0.00023
H9 0.00019 -0.00017 -0.00038
H10 0.00107 0.00209 0.00017
H11 0.00043 -0.00074 0.00100
H12 0.00032 -0.00131 -0.00131
H13 0.00002 0.00010 -0.00020
H14 0.00156 0.00499 -0.00172
H15 0.00210 0.00231 0.00236
H16 0.00027 0.00191 -0.00021
H17 -0.00046 0.00020 -0.00108
H18 -0.00028 0.00108 -0.00140
H19 0.00006 0.00240 0.00038
H20 0.00007 -0.00017 0.00005
H21 -0.00009 -0.00003 -0.00002
H22 -0.00018 -0.00034 -0.00008
H23 0.00044 -0.00090 -0.00139
H24 0.00049 -0.00076 0.00057
H25 -0.00003 -0.00004 0.00002
H26 -0.00002 -0.00025 0.00016
H27 0.00031 0.00010 0.00024
H28 -0.00030 0.00114 0.00152
H29 0.00014 0.00003 0.00013
H30 0.00018 -0.00005 -0.00039
H31 -0.00009 0.00067 0.00001
H32 0.00001 0.00040 0.00046
H33 -0.00057 0.00004 0.00134
H34 0.00005 0.00000 -0.00009
H35 -0.00004 0.00396 0.00249
H36 -0.00017 -0.00018 -0.00006
H37 -0.00015 0.00055 0.00049
H38 -0.00004 0.00041 -0.00060
H39 0.00005 -0.00050 -0.00044
H40 0.00049 0.00248 -0.00316
H41 -0.00007 -0.00006 0.00011
H42 -0.00019 0.00005 -0.00009
Sc1 -0.00137 0.01230 -0.00706
Sc2 -0.00074 -0.00083 -0.00079
Sc3 -0.00012 0.00037 0.00007
Sc4 0.00654 0.01112 0.01505
Sc5 -0.00012 0.00187 0.00111
Sc6 -0.00230 0.00847 -0.00451
Sc7 0.00032 -0.00034 -0.00106
Sc8 0.00015 0.00017 0.00007
Sc9 0.00401 0.00426 0.00294
Sc10 -0.00023 0.00157 0.00141
Sb1 0.01291 0.00186 0.00352
Sb2 0.00006 0.00020 -0.00011
Sb3 -0.02219 -0.05872 -0.00754
Sb4 -0.00035 0.00001 -0.00017

Sb3 moved by -0.00353 -0.01458 0.00017; energy -48076.290223
H1 -0.00027 0.00013 -0.00003
H2 0.00038 0.00142 0.00083
H3 0.00051 -0.00020 -0.00050
H4 0.00003 -0.00002 0.00018
H5 -0.00014 0.00021 -0.00004
H6 -0.00118 -0.00187 -0.00159
H7 -0.00100 -0.00181 0.00030
H8 0.00006 -0.00012 0.00027
H9 0.00009 -0.00006 0.00030
H10 0.00043 -0.00313 0.00002
H11 0.00099 -0.00144 0.00194
H12 0.00022 0.00112 0.00149
H13 0.00001 0.00006 -0.00028
H14 -0.00095 -0.00493 0.00150
H15 0.00113 0.00132 0.00097
H16 -0.00167 -0.00099 -0.00009
H17 0.00011 -0.00035 0.00097
H18 -0.00059 0.00115 -0.00176
H19 0.00038 -0.00227 -0.00037
H20 0.00007 -0.00015 0.00000
H21 -0.00010 -0.00005 -0.00002
H22 -0.00024 0.00047 -0.00013
H23 -0.00074 0.00094 0.00128
H24 -0.00034 0.00071 -0.00059
H25 -0.00009 -0.00002 0.00002
H26 0.00006 0.00017 -0.00017
H27 0.00029 0.00009 0.00016
H28 0.00006 -0.00117 -0.00145
H29 0.00014 0.00000 0.00013
H30 0.00025 0.00001 0.00026
H31 0.00023 -0.00066 -0.00017
H32 0.00002 0.00043 0.00044
H33 0.00075 0.00019 -0.00146
H34 0.00005 0.00001 -0.00008
H35 -0.00023 -0.00418 -0.00287
H36 -0.00007 -0.00031 -0.00023
H37 0.00022 -0.00049 -0.00055
H38 0.00002 -0.00034 0.00061
H39 0.00009 -0.00048 -0.00046
H40 -0.00028 -0.00281 0.00302
H41 -0.00004 0.00008 0.00004
H42 -0.00015 0.00005 -0.00007
Sc1 0.00127 -0.01183 0.00680
Sc2 0.00009 0.00100 0.00063
Sc3 -0.00026 0.00007 -0.00002
Sc4 -0.00665 -0.01126 -0.01537
Sc5 -0.00062 -0.00143 -0.00103
Sc6 0.00249 -0.00757 0.00401
Sc7 -0.00014 0.00046 0.00135
Sc8 0.00013 0.00003 0.00005
Sc9 -0.00358 -0.00435 -0.00284
Sc10 -0.00016 -0.00143 -0.00107
Sb1 -0.01299 -0.00200 -0.00340
Sb2 -0.00032 -0.00015 0.00026
Sb3 0.02220 0.05800 0.00870
Sb4 0.00006 -0.00027 0.00002

Sb3 moved by -0.00010 0.00226 0.01483; energy -48076.290256
H1 -0.00030 -0.00018 -0.00034
H2 0.00330 -0.00101 0.00329
H3 -0.00056 -0.00002 -0.00021
H4 -0.00001 -0.00002 0.00015
H5 -0.00020 0.00007 0.00028
H6 -0.00170 -0.00207 -0.00163
H7 0.00017 0.00141 -0.00050
H8 0.00006 -0.00010 0.00030
H9 -0.00003 -0.00029 0.00026
H10 0.00171 -0.00034 -0.00015
H11 0.00109 -0.00159 0.00202
H12 0.00126 -0.00035 -0.00095
H13 0.00003 0.00009 -0.00048
H14 -0.00056 0.00130 -0.00172
H15 0.00266 0.00294 0.00305
H16 -0.00043 0.00107 -0.00037
H17 0.00102 -0.00059 0.00036
H18 -0.00061 0.00125 -0.00163
H19 0.00052 0.00032 -0.00136
H20 0.00011 -0.00020 0.00017
H21 -0.00006 -0.00002 0.00001
H22 -0.00009 -0.00001 0.00017
H23 -0.00144 -0.00052 0.00003
H24 0.00061 -0.00033 0.00000
H25 -0.00007 -0.00003 0.00002
H26 -0.00008 -0.00013 0.00000
H27 0.00034 0.00021 0.00050
H28 -0.00041 0.00002 0.00082
H29 0.00012 0.00002 0.00014
H30 0.00044 -0.00010 -0.00013
H31 0.00020 0.00026 -0.00018
H32 0.00001 0.00044 0.00045
H33 -0.00030 0.00208 0.00246
H34 0.00006 0.00001 -0.00009
H35 -0.00016 0.00245 0.00104
H36 -0.00041 -0.00008 0.00002
H37 -0.00049 0.00084 0.00038
H38 -0.00038 -0.00016 0.00031
H39 0.00010 -0.00052 -0.00050
H40 -0.00011 -0.00379 0.00118
H41 -0.00011 -0.00012 0.00031
H42 -0.00020 0.00007 -0.00006
Sc1 0.00372 -0.00580 0.01276
Sc2 -0.00048 0.00074 -0.00117
Sc3 -0.00038 0.00017 -0.00014
Sc4 0.00878 0.01013 0.02606
Sc5 -0.00156 0.00036 0.00183
Sc6 -0.00179 -0.00309 0.00924
Sc7 0.00034 -0.00092 -0.00086
Sc8 0.00040 0.00018 -0.00012
Sc9 0.00043 0.00624 0.01591
Sc10 0.00079 0.00174 -0.00083
Sb1 -0.00642 0.00341 -0.01578
Sb2 -0.00072 0.00012 0.00052
Sb3 -0.00836 -0.01527 -0.05564
Sb4 0.00018 -0.00032 0.00074

Sb3 moved by 0.00010 -0.00226 -0.01483; energy -48076.290254
H1 -0.00032 -0.00004 0.00029
H2 -0.00357 0.00107 -0.00334
H3 0.00028 0.00009 0.00007
H4 0.00003 -0.00003 0.00020
H5 -0.00009 0.00000 -0.00006
H6 -0.00092 -0.00172 -0.00165
H7 -0.00004 -0.00140 0.00039
H8 0.00006 -0.00012 0.00019
H9 0.00031 0.00006 -0.00033
H10 -0.00022 -0.00072 0.00031
H11 0.00034 -0.00058 0.00093
H12 -0.00074 0.00017 0.00114
H13 0.00000 0.00007 0.00000
H14 0.00119 -0.00129 0.00155
H15 0.00058 0.00072 0.00030
H16 -0.00100 -0.00019 0.00006
H17 -0.00138 0.00043 -0.00046
H18 -0.00025 0.00097 -0.00153
H19 -0.00009 -0.00024 0.00135
H20 0.00004 -0.00012 -0.00012
H21 -0.00013 -0.00005 -0.00004
H22 -0.00034 0.00015 -0.00039
H23 0.00113 0.00057 -0.00007
H24 -0.00046 0.00029 -0.00002
H25 -0.00005 -0.00003 0.00003
H26 0.00012 0.00006 -0.00002
H27 0.00025 -0.00001 -0.00008
H28 0.00016 -0.00004 -0.00074
H29 0.00017 0.00001 0.00012
H30 -0.00001 0.00005 0.00001
H31 -0.00005 -0.00025 0.00001
H32 0.00002 0.00038 0.00045
H33 0.00045 -0.00190 -0.00269
H34 0.00003 0.00000 -0.00008
H35 -0.00010 -0.00264 -0.00139
H36 0.00017 -0.00040 -0.00029
H37 0.00055 -0.00078 -0.00044
H38 0.00037 0.00022 -0.00028
H39 0.00004 -0.00045 -0.00040
H40 0.00032 0.00348 -0.00133
H41 0.00000 0.00015 -0.00017
H42 -0.00014 0.00003 -0.00010
Sc1 -0.00361 0.00605 -0.01257
Sc2 -0.00020 -0.00058 0.00105
Sc3 0.00000 0.00026 0.00018
Sc4 -0.00904 -0.01062 -0.02654
Sc5 0.00086 0.00008 -0.00183
Sc6 0.00172 0.00348 -0.00920
Sc7 -0.00016 0.00107 0.00120
Sc8 -0.00012 0.00001 0.00024
Sc9 0.00024 -0.00670 -0.01589
Sc10 -0.00121 -0.00165 0.00118
Sb1 0.00622 -0.00363 0.01612
Sb2 0.00044 -0.00008 -0.00036
Sb3 0.00864 0.01624 0.05586
Sb4 -0.00047 0.00007 -0.00091

Sb4 moved by 0.01500 0.00001 -0.00039; energy -48076.289991
H1 0.00230 -0.00051 0.00068
H2 -0.00046 0.00002 -0.00051
H3 0.00151 0.00005 0.00092
H4 0.00033 -0.00114 -0.00072
H5 -0.00183 -0.00084 -0.00151
H6 -0.00131 -0.00188 -0.00168
H7 0.00027 -0.00004 -0.00019
H8 0.00017 -0.00008 0.00029
H9 0.00034 0.00151 -0.00245
H10 0.00072 -0.00050 0.00010
H11 0.00071 -0.00106 0.00147
H12 0.00062 -0.00019 0.00051
H13 0.00012 0.00013 -0.00036
H14 0.00024 0.00011 -0.00006
H15 0.00159 0.00177 0.00166
H16 -0.00070 0.00042 -0.00015
H17 0.00090 0.00054 -0.00051
H18 -0.00044 0.00110 -0.00158
H19 0.00031 0.00007 0.00004
H20 0.00421 -0.00066 0.00008
H21 0.00053 -0.00020 0.00041
H22 -0.00060 0.00005 0.00043
H23 -0.00047 -0.00023 0.00094
H24 -0.00025 -0.00070 -0.00003
H25 0.00055 0.00052 0.00072
H26 0.00143 -0.00018 0.00174
H27 0.00031 0.00011 0.00024
H28 -0.00119 0.00055 0.00056
H29 0.00037 0.00001 0.00020
H30 0.00109 -0.00150 0.00298
H31 0.00007 0.00002 -0.00008
H32 0.00003 0.00037 0.00037
H33 -0.00008 0.00018 0.00055
H34 -0.00002 -0.00014 0.00000
H35 -0.00023 -0.00005 -0.00007
H36 -0.00011 -0.00024 -0.00017
H37 0.00004 -0.00001 -0.00003
H38 0.00218 -0.00059 0.00203
H39 0.00009 -0.00046 -0.00041
H40 0.00008 -0.00013 0.00037
H41 -0.00035 0.00139 0.00002
H42 0.00006 0.00024 -0.00023
Sc1 -0.00002 0.00060 0.00004
Sc2 -0.00067 -0.00169 -0.00370
Sc3 0.00771 0.02035 -0.00310
Sc4 0.00035 -0.00026 -0.00008
Sc5 0.00152 0.00049 -0.00136
Sc6 -0.00010 0.00030 -0.00121
Sc7 0.00749 0.00912 0.00721
Sc8 0.00523 -0.01255 -0.00126
Sc9 0.00001 -0.00014 -0.00044
Sc10 0.00679 -0.00018 -0.00216
Sb1 0.00067 -0.00015 0.00021
Sb2 0.05063 -0.00008 -0.00243
Sb3 -0.00103 0.00007 0.00029
Sb4 -0.09167 -0.01377 0.00134

Sb4 moved by -0.01500 -0.00001 0.00039; energy -48076.289974
H1 -0.00289 0.00030 -0.00074
H2 0.00023 0.00004 0.00049
H3 -0.00178 0.00005 -0.00101
H4 -0.00032 0.00108 0.00106
H5 0.00153 0.00085 0.00171
H6 -0.00132 -0.00192 -0.00164
H7 -0.00012 0.00009 0.00012
H8 -0.00005 -0.00014 0.00020
H9 -0.00007 -0.00173 0.00238
H10 0.00076 -0.00055 0.00007
H11 0.00071 -0.00111 0.00147
H12 -0.00009 0.00001 -0.00029
H13 -0.00009 0.00003 -0.00012
H14 0.00038 -0.00005 -0.00013
H15 0.00163 0.00186 0.00166
H16 -0.00073 0.00046 -0.00017
H17 -0.00124 -0.00069 0.00040
H18 -0.00043 0.00113 -0.00159
H19 0.00012 0.00003 -0.00003
H20 -0.00405 0.00036 -0.00003
H21 -0.00070 0.00011 -0.00045
H22 0.00015 0.00018 -0.00069
H23 0.00016 0.00029 -0.00097
H24 0.00042 0.00066 0.00003
H25 -0.00068 -0.00057 -0.00068
H26 -0.00139 0.00006 -0.00172
H27 0.00029 0.00009 0.00016
H28 0.00094 -0.00058 -0.00046
H29 -0.00009 0.00002 0.00006
H30 -0.00066 0.00139 -0.00301
H31 0.00008 -0.00001 -0.00009
H32 -0.00001 0.00046 0.00053
H33 0.00023 0.00005 -0.00068
H34 0.00012 0.00015 -0.00017
H35 -0.00003 -0.00016 -0.00026
H36 -0.00013 -0.00025 -0.00012
H37 0.00003 0.00004 -0.00003
H38 -0.00222 0.00065 -0.00198
H39 0.00006 -0.00052 -0.00050
H40 0.00014 -0.00022 -0.00049
H41 0.00023 -0.00133 0.00009
H42 -0.00040 -0.00013 0.00007
Sc1 0.00018 -0.00042 0.00006
Sc2 -0.00012 0.00196 0.00352
Sc3 -0.00832 -0.02029 0.00317
Sc4 -0.00009 0.00031 0.00025
Sc5 -0.00230 -0.00007 0.00136
Sc6 -0.00007 0.00016 0.00107
Sc7 -0.00708 -0.00873 -0.00661
Sc8 -0.00467 0.01243 0.00141
Sc9 0.00033 -0.00011 0.00052
Sc10 -0.00715 0.00029 0.00249
Sb1 -0.00068 0.00000 -0.00029
Sb2 -0.05536 0.00002 0.00290
Sb3 0.00088 0.00002 -0.00031
Sb4 0.09573 0.01392 -0.00212

Sb4 moved by 0.00353 0.01458 -0.00017; energy -48076.289910
H1 0.00094 -0.00040 -0.00214
H2 0.00003 0.00005 -0.00064
H3 0.00023 -0.00019 0.00059
H4 -0.00032 0.00055 0.00093
H5 0.00111 0.01045 0.00547
H6 -0.00134 -0.00193 -0.00167
H7 0.00010 0.00031 0.00068
H8 0.00008 -0.00002 0.00037
H9 0.00108 0.00193 -0.00376
H10 0.00074 -0.00051 0.00008
H11 0.00072 -0.00109 0.00150
H12 0.00021 -0.00024 0.00038
H13 0.00022 0.00029 -0.00058
H14 0.00037 -0.00008 -0.00008
H15 0.00163 0.00185 0.00168
H16 -0.00072 0.00045 -0.00014
H17 -0.00087 -0.00074 0.00072
H18 -0.00045 0.00112 -0.00160
H19 0.00014 0.00003 0.00007
H20 0.00063 0.00076 -0.00005
H21 -0.00072 0.00085 0.00011
H22 0.00070 0.00672 -0.00250
H23 -0.00072 0.00009 -0.00023
H24 0.00037 0.00072 0.00014
H25 0.00073 0.00091 0.00119
H26 0.00068 0.00117 -0.00164
H27 0.00028 0.00007 0.00021
H28 -0.00038 0.00099 0.00076
H29 -0.00008 0.00022 -0.00019
H30 0.00009 -0.00002 -0.00116
H31 0.00009 0.00000 -0.00008
H32 -0.00001 0.00051 0.00044
H33 -0.00006 0.00051 -0.00042
H34 0.00010 0.00001 -0.00011
H35 -0.00011 0.00017 -0.00019
H36 -0.00010 -0.00021 -0.00014
H37 0.00004 0.00003 -0.00002
H38 0.00089 -0.00122 0.00123
H39 0.00009 -0.00042 -0.00039
H40 0.00004 -0.00084 -0.00060
H41 0.00161 0.00413 -0.00097
H42 0.00072 0.00104 -0.00006
Sc1 -0.00028 0.00047 -0.00038
Sc2 0.00022 0.00150 0.00412
Sc3 0.01181 0.02991 -0.00278
Sc4 -0.00023 -0.00099 -0.00041
Sc5 0.00042 0.00255 0.00074
Sc6 0.00010 0.00028 -0.00050
Sc7 0.00321 0.01091 0.01188
Sc8 -0.00333 0.01156 0.00099
Sc9 0.00074 -0.00093 -0.00038
Sc10 0.00259 0.00972 -0.00446
Sb1 -0.00015 -0.00002 0.00011
Sb2 0.01206 0.00442 0.00742
Sb3 -0.00011 0.00015 -0.00017
Sb4 -0.03583 -0.09756 -0.01345

Sb4 moved by -0.00353 -0.01458 0.00017; energy -48076.289908
H1 -0.00157 0.00016 0.00213
H2 -0.00027 0.00001 0.00061
H3 -0.00051 0.00029 -0.00071
H4 0.00037 -0.00062 -0.00058
H5 -0.00139 -0.01033 -0.00509
H6 -0.00129 -0.00188 -0.00165
H7 0.00005 -0.00027 -0.00078
H8 0.00004 -0.00019 0.00012
H9 -0.00079 -0.00215 0.00373
H10 0.00075 -0.00054 0.00009
H11 0.00070 -0.00108 0.00144
H12 0.00033 0.00007 -0.00019
H13 -0.00019 -0.00013 0.00010
H14 0.00025 0.00014 -0.00011
H15 0.00159 0.00178 0.00164
H16 -0.00071 0.00043 -0.00017
H17 0.00056 0.00058 -0.00087
H18 -0.00042 0.00110 -0.00156
H19 0.00029 0.00008 -0.00007
H20 -0.00056 -0.00105 0.00010
H21 0.00053 -0.00092 -0.00014
H22 -0.00114 -0.00661 0.00233
H23 0.00042 -0.00004 0.00015
H24 -0.00021 -0.00077 -0.00016
H25 -0.00088 -0.00103 -0.00119
H26 -0.00066 -0.00127 0.00163
H27 0.00032 0.00012 0.00020
H28 0.00014 -0.00102 -0.00068
H29 0.00036 -0.00019 0.00045
H30 0.00034 -0.00001 0.00105
H31 0.00007 0.00001 -0.00008
H32 0.00004 0.00031 0.00046
H33 0.00022 -0.00027 0.00028
H34 -0.00001 0.00001 -0.00006
H35 -0.00015 -0.00038 -0.00015
H36 -0.00014 -0.00028 -0.00015
H37 0.00003 0.00000 -0.00005
H38 -0.00094 0.00130 -0.00122
H39 0.00005 -0.00055 -0.00050
H40 0.00017 0.00049 0.00047
H41 -0.00166 -0.00407 0.00115
H42 -0.00107 -0.00096 -0.00010
Sc1 0.00045 -0.00033 0.00053
Sc2 -0.00103 -0.00111 -0.00412
Sc3 -0.01319 -0.03120 0.00291
Sc4 0.00050 0.00109 0.00063
Sc5 -0.00116 -0.00216 -0.00066
Sc6 -0.00027 0.00017 0.00040
Sc7 -0.00253 -0.01034 -0.01097
Sc8 0.00399 -0.01161 -0.00097
Sc9 -0.00040 0.00072 0.00053
Sc10 -0.00296 -0.00971 0.00495
Sb1 0.00008 -0.00013 -0.00020
Sb2 -0.01224 -0.00425 -0.00733
Sb3 0.00001 -0.00006 0.00012
Sb4 0.03572 0.09863 0.01226

Sb4 moved by -0.00010 0.00226 0.01483; energy -48076.290326
H1 -0.00065 -0.00018 -0.00240
H2 -0.00047 -0.00021 0.00030
H3 -0.00018 -0.00034 -0.00034
H4 -0.00115 0.00154 0.00131
H5 0.00024 0.00569 0.00146
H6 -0.00139 -0.00195 -0.00171
H7 -0.00001 0.00047 0.00045
H8 0.00018 -0.00015 0.00052
H9 -0.00074 -0.00313 -0.00070
H10 0.00074 -0.00050 0.00007
H11 0.00071 -0.00109 0.00152
H12 -0.00002 -0.00040 0.00012
H13 -0.00036 -0.00012 0.00009
H14 0.00032 0.00001 0.00006
H15 0.00167 0.00189 0.00171
H16 -0.00071 0.00047 -0.00014
H17 -0.00386 -0.00006 0.00275
H18 -0.00045 0.00114 -0.00165
H19 0.00020 0.00001 0.00006
H20 0.00020 -0.00035 -0.00107
H21 -0.00020 0.00060 -0.00032
H22 -0.00023 -0.00142 -0.00051
H23 0.00062 -0.00012 -0.00046
H24 0.00054 0.00081 -0.00009
H25 0.00156 0.00208 0.00104
H26 0.00063 0.00181 -0.00152
H27 0.00029 0.00005 0.00015
H28 -0.00033 0.00184 0.00040
H29 0.00057 -0.00015 0.00044
H30 0.00066 -0.00112 -0.00274
H31 0.00009 -0.00002 -0.00009
H32 -0.00001 0.00020 -0.00005
H33 0.00006 -0.00115 0.00050
H34 -0.00014 -0.00007 0.00014
H35 -0.00007 -0.00017 0.00005
H36 -0.00012 -0.00020 -0.00009
H37 0.00005 0.00008 0.00001
H38 0.00253 -0.00031 0.00148
H39 0.00008 -0.00005 0.00071
H40 0.00006 0.00022 0.00051
H41 -0.00013 0.00123 -0.00159
H42 -0.00017 0.00030 -0.00070
Sc1 -0.00011 0.00015 -0.00158
Sc2 -0.00032 0.00126 0.01073
Sc3 0.00128 0.00443 0.00745
Sc4 0.00050 -0.00033 -0.00071
Sc5 -0.00048 0.00178 0.00381
Sc6 -0.00018 0.00047 -0.00067
Sc7 0.00177 0.00848 0.01062
Sc8 0.00125 0.00057 0.00541
Sc9 -0.00019 -0.00017 -0.00010
Sc10 -0.00230 -0.00341 0.01726
Sb1 0.00020 -0.00006 0.00037
Sb2 -0.00068 0.00836 -0.00893
Sb3 -0.00026 0.00003 0.00077
Sb4 -0.00110 -0.02871 -0.04421

Sb4 moved by 0.00010 -0.00226 -0.01483; energy -48076.290335
H1 0.00005 -0.00005 0.00232
H2 0.00023 0.00027 -0.00033
H3 -0.00011 0.00041 0.00022
H4 0.00120 -0.00162 -0.00097
H5 -0.00052 -0.00561 -0.00125
H6 -0.00124 -0.00185 -0.00161
H7 0.00016 -0.00042 -0.00054
H8 -0.00005 -0.00006 -0.00003
H9 0.00103 0.00291 0.00060
H10 0.00075 -0.00055 0.00010
H11 0.00071 -0.00108 0.00142
H12 0.00054 0.00022 0.00007
H13 0.00039 0.00029 -0.00058
H14 0.00031 0.00004 -0.00026
H15 0.00155 0.00175 0.00161
H16 -0.00072 0.00041 -0.00017
H17 0.00348 -0.00010 -0.00281
H18 -0.00042 0.00108 -0.00152
H19 0.00024 0.00010 -0.00006
H20 -0.00005 0.00005 0.00112
H21 0.00001 -0.00069 0.00027
H22 -0.00021 0.00159 0.00028
H23 -0.00090 0.00020 0.00037
H24 -0.00037 -0.00084 0.00008
H25 -0.00173 -0.00220 -0.00102
H26 -0.00060 -0.00183 0.00152
H27 0.00031 0.00013 0.00025
H28 0.00008 -0.00183 -0.00030
H29 -0.00029 0.00019 -0.00019
H30 -0.00025 0.00104 0.00261
H31 0.00006 0.00003 -0.00008
H32 0.00003 0.00063 0.00093
H33 0.00009 0.00136 -0.00064
H34 0.00022 0.00009 -0.00032
H35 -0.00020 -0.00004 -0.00039
H36 -0.00012 -0.00029 -0.00020
H37 0.00002 -0.00005 -0.00007
H38 -0.00254 0.00038 -0.00147
H39 0.00007 -0.00094 -0.00165
H40 0.00016 -0.00055 -0.00065
H41 0.00000 -0.00121 0.00173
H42 -0.00016 -0.00020 0.00055
Sc1 0.00026 -0.00001 0.00170
Sc2 -0.00062 -0.00078 -0.01058
Sc3 -0.00164 -0.00381 -0.00749
Sc4 -0.00024 0.00042 0.00092
Sc5 -0.00027 -0.00135 -0.00372
Sc6 0.00002 -0.00002 0.00058
Sc7 -0.00122 -0.00804 -0.01026
Sc8 -0.00095 -0.00024 -0.00526
Sc9 0.00053 -0.00006 0.00026
Sc10 0.00196 0.00306 -0.01590
Sb1 -0.00027 -0.00009 -0.00046
Sb2 0.00052 -0.00826 0.00900
Sb3 0.00017 0.00006 -0.00082
Sb4 0.00058 0.02795 0.04299
```

The force constants are Φ(iα, jβ) = −ΔF(jβ)/Δu(iα), with the forces at rest taken off. In the first cell the force on H1 changes by -0.08581 eV/Å along its shift, so its spring that way is 0.08581/0.015 = 5.721 eV/Å² from this one sense. The two senses are averaged, and symmetry supplies the other atoms.

An exact Φ is symmetric, and each row sums to zero over the atoms, since moving the whole crystal costs nothing. The raw one is asymmetric by 0.0014 eV/Å² in root mean square and 0.035 at most, and its sums miss zero by up to 0.0034. Both faults were taken out. That repair, weighted by the masses and applied to a mode's eigenvector, measures the mode's noise, which is taken as no less than the root-mean-square asymmetry divided by the mode's mean mass, weighted by the squared displacements. For the lowest mode its size is 0.00192 eV/Å²/amu, which is worth 521.47 × √0.00192 = 22.9 cm⁻¹. A mode whose frequency is under its own noise can't be told from zero.

Each site's own block of Φ gives the springs that hold it when all other atoms stand still, and the frequencies at which it would rattle alone:

| Site | Atoms | Principal springs (eV/Å²) | Lone frequencies (cm⁻¹) |
| --- | --- | --- | --- |
| H1 | 1 | 3.11 4.41 5.72 | 916 1091 1242 |
| H2 | 1 | 3.10 4.08 5.00 | 914 1049 1161 |
| H3 | 1 | 1.84 5.83 6.41 | 705 1254 1315 |
| H4 | 1 | 0.29 1.88 31.52 | 279 713 2916 |
| H5 | 1 | 1.56 6.71 9.37 | 649 1345 1590 |
| H6 | 1 | 0.10 0.18 35.38 | 162 220 3089 |
| H7 | 1 | 2.68 4.51 6.09 | 850 1103 1282 |
| H8 | 1 | 0.11 0.20 35.48 | 172 231 3094 |
| H9 | 1 | 1.41 7.52 8.00 | 617 1424 1469 |
| H10 | 1 | 0.22 1.95 31.69 | 245 726 2924 |
| H11 | 1 | 0.04 0.08 35.66 | 109 148 3102 |
| H12 | 1 | 1.75 7.29 7.86 | 687 1402 1456 |
| H13 | 1 | 0.11 0.17 35.63 | 176 215 3100 |
| H14 | 1 | 2.84 3.18 4.02 | 875 926 1042 |
| H15 | 1 | 0.07 0.15 35.61 | 142 204 3099 |
| H16 | 1 | 0.25 1.95 31.73 | 258 724 2926 |
| H17 | 1 | 2.41 3.71 6.64 | 807 1001 1339 |
| H18 | 1 | 0.06 0.15 35.50 | 131 204 3095 |
| H19 | 1 | 2.84 3.05 4.05 | 875 907 1045 |
| H20 | 1 | 1.42 4.09 5.78 | 618 1050 1248 |
| H21 | 1 | 0.31 1.65 31.81 | 290 668 2929 |
| H22 | 1 | 3.57 3.72 6.10 | 981 1001 1283 |
| H23 | 1 | 2.83 3.79 4.29 | 873 1012 1075 |
| H24 | 1 | 3.00 3.42 6.00 | 900 961 1272 |
| H25 | 1 | 0.30 1.79 31.71 | 286 695 2925 |
| H26 | 1 | 1.57 6.68 8.75 | 650 1343 1536 |
| H27 | 1 | 0.08 0.21 35.45 | 147 241 3092 |
| H28 | 1 | 1.88 5.89 6.51 | 713 1261 1325 |
| H29 | 1 | 0.11 0.20 35.67 | 176 230 3102 |
| H30 | 1 | 1.03 7.98 8.92 | 527 1468 1551 |
| H31 | 1 | 0.18 0.35 34.83 | 222 306 3066 |
| H32 | 1 | 0.12 0.18 35.60 | 182 220 3099 |
| H33 | 1 | 1.98 4.91 5.55 | 730 1151 1223 |
| H34 | 1 | 0.12 0.20 35.50 | 181 234 3095 |
| H35 | 1 | 1.52 6.52 6.93 | 639 1326 1368 |
| H36 | 1 | 0.06 0.17 35.73 | 132 215 3105 |
| H37 | 1 | 0.21 0.30 34.69 | 236 283 3059 |
| H38 | 1 | 2.09 3.62 5.27 | 751 989 1192 |
| H39 | 1 | 0.12 0.13 35.71 | 177 186 3104 |
| H40 | 1 | 1.67 7.34 7.86 | 670 1407 1456 |
| H41 | 1 | 1.94 3.81 3.92 | 724 1014 1028 |
| H42 | 1 | 0.23 1.56 32.15 | 247 648 2945 |
| Sc1 | 1 | 7.97 10.97 15.81 | 220 258 309 |
| Sc2 | 1 | 8.17 10.72 15.64 | 222 255 308 |
| Sc3 | 1 | 10.85 13.25 15.44 | 256 283 306 |
| Sc4 | 1 | 8.37 12.04 13.47 | 225 270 285 |
| Sc5 | 1 | 9.65 13.82 16.08 | 242 289 312 |
| Sc6 | 1 | 7.98 9.46 12.45 | 220 239 274 |
| Sc7 | 1 | 6.36 11.29 15.18 | 196 261 303 |
| Sc8 | 1 | 11.02 12.82 13.98 | 258 278 291 |
| Sc9 | 1 | 9.12 9.88 12.62 | 235 244 276 |
| Sc10 | 1 | 9.19 14.03 15.44 | 236 291 306 |
| Sb1 | 1 | 3.24 4.27 6.04 | 85 98 116 |
| Sb2 | 1 | 2.68 5.50 7.73 | 77 111 131 |
| Sb3 | 1 | 3.29 4.13 5.72 | 86 96 113 |
| Sb4 | 1 | 2.56 5.56 7.43 | 76 111 129 |

### The modes

Dividing Φ by the square roots of the two masses gives the dynamical matrix, whose eigenvalues are the squared frequencies. Three are the crystal's rigid translations, which leaves 165 optical modes. The matrix was first split by the point group's representations, so that each mode has a label however close two frequencies lie. By symmetry the optical modes are 165A, allowed in both Raman and infrared spectra.

For the highest mode the eigenvalue is 70.6396 eV/Å²/amu, and 521.47 × √70.6396 = 4382.8 cm⁻¹. These are transverse frequencies, without the field of a long polar wave. The number of atoms that take part is the inverse of the sum of the squares of their shares of the kinetic energy.

| Mode | cm⁻¹ | THz | Symmetry | Allowed in | Atoms taking part | Kinetic energy and motion |
| --- | --- | --- | --- | --- | --- | --- |
| 1 | 47.7 | 1.43 | A | Raman and infrared | 7.6 | H 97%; shifts H₂ groups |
| 2 | 51.5 | 1.54 | A | Raman and infrared | 4.1 | Sb 93% |
| 3 | 54.6 | 1.64 | A | Raman and infrared | 4.5 | Sb 94% |
| 4 | 55.5 | 1.66 | A | Raman and infrared | 6.3 | Sb 76%, Sc 18% |
| 5 | 67.9 | 2.03 | A | Raman and infrared | 4.6 | Sb 87% |
| 6 | 74.8 | 2.24 | A | Raman and infrared | 6.2 | Sb 78% |
| 7 | 80.6 | 2.42 | A | Raman and infrared | 7.4 | H 89%; shifts H₂ groups |
| 8 | 82.1 | 2.46 | A | Raman and infrared | 6.8 | H 91%; shifts H₂ groups |
| 9 | 88.0 | 2.64 | A | Raman and infrared | 2.6 | H 96% |
| 10 | 94.1 | 2.82 | A | Raman and infrared | 3.5 | Sb 81% |
| 11 | 96.5 | 2.89 | A | Raman and infrared | 12.7 | H 66%, Sc 20%; shifts H₂ groups |
| 12 | 97.2 | 2.91 | A | Raman and infrared | 13.6 | H 67%, Sb 18%, Sc 15%; shifts H₂ groups |
| 13 | 100.6 | 3.02 | A | Raman and infrared | 10.2 | Sb 59%, Sc 27% |
| 14 | 107.6 | 3.22 | A | Raman and infrared | 11.7 | H 54%, Sc 30%, Sb 16% |
| 15 | 114.3 | 3.43 | A | Raman and infrared | 11.8 | H 67%, Sc 20% |
| 16 | 119.2 | 3.57 | A | Raman and infrared | 8.9 | Sc 49%, Sb 40% |
| 17 | 123.7 | 3.71 | A | Raman and infrared | 4.8 | Sb 70%, Sc 21% |
| 18 | 124.6 | 3.74 | A | Raman and infrared | 10.1 | H 83%; shifts H₂ groups |
| 19 | 129.2 | 3.87 | A | Raman and infrared | 13.5 | Sb 42%, H 35%, Sc 23% |
| 20 | 131.1 | 3.93 | A | Raman and infrared | 7.3 | Sb 72% |
| 21 | 134.5 | 4.03 | A | Raman and infrared | 12.7 | H 77% |
| 22 | 135.7 | 4.07 | A | Raman and infrared | 9.4 | H 72%, Sb 21% |
| 23 | 141.7 | 4.25 | A | Raman and infrared | 10.5 | H 91% |
| 24 | 142.1 | 4.26 | A | Raman and infrared | 20.0 | H 51%, Sc 29%, Sb 20% |
| 25 | 147.3 | 4.41 | A | Raman and infrared | 10.0 | H 82%; shifts H₂ groups |
| 26 | 150.6 | 4.51 | A | Raman and infrared | 16.9 | Sc 53%, H 34% |
| 27 | 154.0 | 4.62 | A | Raman and infrared | 17.2 | H 47%, Sc 47% |
| 28 | 155.7 | 4.67 | A | Raman and infrared | 12.0 | H 53%, Sc 44% |
| 29 | 157.2 | 4.71 | A | Raman and infrared | 12.2 | Sc 53%, H 37% |
| 30 | 158.4 | 4.75 | A | Raman and infrared | 10.7 | H 83%; shifts H₂ groups |
| 31 | 161.9 | 4.85 | A | Raman and infrared | 7.8 | H 80%, Sc 17% |
| 32 | 164.8 | 4.94 | A | Raman and infrared | 14.4 | H 73%, Sc 23% |
| 33 | 168.3 | 5.05 | A | Raman and infrared | 12.5 | H 81%, Sc 15% |
| 34 | 169.4 | 5.08 | A | Raman and infrared | 6.7 | H 97%; shifts H₂ groups |
| 35 | 173.7 | 5.21 | A | Raman and infrared | 16.4 | Sc 51%, H 44% |
| 36 | 180.0 | 5.40 | A | Raman and infrared | 9.5 | Sc 92% |
| 37 | 181.5 | 5.44 | A | Raman and infrared | 9.4 | Sc 64%, H 32% |
| 38 | 184.0 | 5.52 | A | Raman and infrared | 20.3 | H 61%, Sc 34% |
| 39 | 186.6 | 5.60 | A | Raman and infrared | 16.8 | H 61%, Sc 34% |
| 40 | 192.0 | 5.76 | A | Raman and infrared | 5.4 | Sc 84%, H 15% |
| 41 | 194.3 | 5.83 | A | Raman and infrared | 7.1 | Sc 90% |
| 42 | 195.3 | 5.86 | A | Raman and infrared | 13.2 | H 92%; shifts H₂ groups |
| 43 | 199.7 | 5.99 | A | Raman and infrared | 12.0 | H 78%, Sc 21% |
| 44 | 201.2 | 6.03 | A | Raman and infrared | 10.1 | Sc 72%, H 26% |
| 45 | 202.3 | 6.06 | A | Raman and infrared | 15.5 | Sc 57%, H 42% |
| 46 | 203.6 | 6.10 | A | Raman and infrared | 10.4 | H 91%; shifts H₂ groups |
| 47 | 206.2 | 6.18 | A | Raman and infrared | 9.7 | H 88%; shifts H₂ groups |
| 48 | 207.4 | 6.22 | A | Raman and infrared | 9.9 | Sc 91% |
| 49 | 209.3 | 6.27 | A | Raman and infrared | 8.9 | Sc 83% |
| 50 | 211.6 | 6.34 | A | Raman and infrared | 14.4 | H 66%, Sc 33% |
| 51 | 213.5 | 6.40 | A | Raman and infrared | 17.5 | Sc 51%, H 47% |
| 52 | 216.8 | 6.50 | A | Raman and infrared | 11.7 | H 91% |
| 53 | 220.7 | 6.62 | A | Raman and infrared | 15.3 | H 70%, Sc 29% |
| 54 | 222.7 | 6.68 | A | Raman and infrared | 13.1 | Sc 67%, H 31% |
| 55 | 225.7 | 6.77 | A | Raman and infrared | 10.9 | Sc 64%, H 35% |
| 56 | 227.1 | 6.81 | A | Raman and infrared | 17.8 | H 56%, Sc 44% |
| 57 | 229.7 | 6.89 | A | Raman and infrared | 14.6 | H 93%; shifts H₂ groups |
| 58 | 234.8 | 7.04 | A | Raman and infrared | 14.1 | H 53%, Sc 46% |
| 59 | 235.4 | 7.06 | A | Raman and infrared | 13.3 | Sc 57%, H 41% |
| 60 | 239.1 | 7.17 | A | Raman and infrared | 10.7 | Sc 55%, H 43% |
| 61 | 242.5 | 7.27 | A | Raman and infrared | 10.5 | H 75%, Sc 25% |
| 62 | 244.0 | 7.31 | A | Raman and infrared | 4.3 | H 97%; turns H₂ groups |
| 63 | 254.8 | 7.64 | A | Raman and infrared | 8.2 | Sc 72%, H 25% |
| 64 | 256.0 | 7.68 | A | Raman and infrared | 9.9 | H 51%, Sc 48% |
| 65 | 260.8 | 7.82 | A | Raman and infrared | 6.4 | H 99%; turns H₂ groups |
| 66 | 264.5 | 7.93 | A | Raman and infrared | 14.5 | Sc 53%, H 45% |
| 67 | 268.0 | 8.03 | A | Raman and infrared | 5.4 | H 90% |
| 68 | 269.9 | 8.09 | A | Raman and infrared | 5.9 | H 93%; turns H₂ groups |
| 69 | 274.9 | 8.24 | A | Raman and infrared | 15.3 | H 62%, Sc 38% |
| 70 | 278.7 | 8.36 | A | Raman and infrared | 13.0 | H 66%, Sc 33% |
| 71 | 282.6 | 8.47 | A | Raman and infrared | 5.0 | H 77%, Sc 23%; shifts H₂ groups |
| 72 | 285.2 | 8.55 | A | Raman and infrared | 10.3 | Sc 50%, H 49% |
| 73 | 297.6 | 8.92 | A | Raman and infrared | 9.1 | Sc 52%, H 48% |
| 74 | 311.2 | 9.33 | A | Raman and infrared | 8.1 | Sc 86% |
| 75 | 313.4 | 9.39 | A | Raman and infrared | 6.0 | H 88%; shifts H₂ groups |
| 76 | 318.2 | 9.54 | A | Raman and infrared | 4.8 | Sc 86% |
| 77 | 322.1 | 9.66 | A | Raman and infrared | 9.7 | Sc 76%, H 24% |
| 78 | 324.2 | 9.72 | A | Raman and infrared | 4.4 | H 94%; shifts H₂ groups |
| 79 | 329.9 | 9.89 | A | Raman and infrared | 2.9 | H 89%; shifts H₂ groups |
| 80 | 338.2 | 10.14 | A | Raman and infrared | 4.3 | Sc 83%, H 17% |
| 81 | 339.3 | 10.17 | A | Raman and infrared | 6.8 | H 60%, Sc 40% |
| 82 | 351.6 | 10.54 | A | Raman and infrared | 2.6 | Sc 98% |
| 83 | 369.3 | 11.07 | A | Raman and infrared | 2.0 | H 100%; turns H₂ groups |
| 84 | 447.4 | 13.41 | A | Raman and infrared | 1.9 | H 98% |
| 85 | 459.2 | 13.77 | A | Raman and infrared | 2.4 | H 96%; shifts H₂ groups |
| 86 | 485.5 | 14.55 | A | Raman and infrared | 2.9 | H 95%; shifts H₂ groups |
| 87 | 501.3 | 15.03 | A | Raman and infrared | 11.7 | H 96% |
| 88 | 511.0 | 15.32 | A | Raman and infrared | 2.7 | H 97%; shifts H₂ groups |
| 89 | 535.5 | 16.05 | A | Raman and infrared | 6.1 | H 98% |
| 90 | 574.5 | 17.22 | A | Raman and infrared | 1.7 | H 99% |
| 91 | 601.3 | 18.03 | A | Raman and infrared | 3.4 | H 98% |
| 92 | 610.3 | 18.30 | A | Raman and infrared | 6.2 | H 98% |
| 93 | 626.8 | 18.79 | A | Raman and infrared | 5.7 | H 98% |
| 94 | 643.9 | 19.30 | A | Raman and infrared | 9.3 | H 99% |
| 95 | 673.5 | 20.19 | A | Raman and infrared | 6.1 | H 99% |
| 96 | 716.2 | 21.47 | A | Raman and infrared | 6.6 | H 99% |
| 97 | 723.0 | 21.68 | A | Raman and infrared | 4.4 | H 99%; stretches Sc–H |
| 98 | 738.6 | 22.14 | A | Raman and infrared | 8.4 | H 99% |
| 99 | 773.9 | 23.20 | A | Raman and infrared | 8.6 | H 99% |
| 100 | 795.0 | 23.83 | A | Raman and infrared | 10.8 | H 99%; stretches Sc–H |
| 101 | 813.9 | 24.40 | A | Raman and infrared | 8.8 | H 98%; stretches Sc–H |
| 102 | 844.3 | 25.31 | A | Raman and infrared | 2.9 | H 100%; stretches Sc–H |
| 103 | 846.0 | 25.36 | A | Raman and infrared | 6.1 | H 99%; stretches Sc–H |
| 104 | 861.7 | 25.83 | A | Raman and infrared | 3.1 | H 100%; turns H₂ groups |
| 105 | 871.1 | 26.11 | A | Raman and infrared | 5.4 | H 99%; stretches Sc–H |
| 106 | 873.8 | 26.20 | A | Raman and infrared | 3.3 | H 99%; stretches Sc–H |
| 107 | 885.8 | 26.55 | A | Raman and infrared | 7.0 | H 99%; stretches Sc–H |
| 108 | 889.0 | 26.65 | A | Raman and infrared | 5.7 | H 99%; turns H₂ groups |
| 109 | 905.1 | 27.14 | A | Raman and infrared | 6.8 | H 99%; stretches Sc–H |
| 110 | 914.2 | 27.41 | A | Raman and infrared | 4.2 | H 99%; stretches Sc–H |
| 111 | 929.1 | 27.85 | A | Raman and infrared | 5.1 | H 100%; turns H₂ groups |
| 112 | 932.3 | 27.95 | A | Raman and infrared | 8.9 | H 99%; stretches Sc–H |
| 113 | 942.8 | 28.27 | A | Raman and infrared | 6.8 | H 98%; stretches Sc–H |
| 114 | 949.2 | 28.46 | A | Raman and infrared | 6.1 | H 99%; stretches Sc–H |
| 115 | 963.5 | 28.88 | A | Raman and infrared | 7.2 | H 99%; stretches Sc–H |
| 116 | 977.4 | 29.30 | A | Raman and infrared | 3.7 | H 99%; stretches Sc–H |
| 117 | 999.4 | 29.96 | A | Raman and infrared | 3.9 | H 99%; stretches Sc–H |
| 118 | 1012.8 | 30.36 | A | Raman and infrared | 3.3 | H 99%; stretches Sc–H |
| 119 | 1018.4 | 30.53 | A | Raman and infrared | 1.4 | H 99%; stretches Sc–H |
| 120 | 1023.8 | 30.69 | A | Raman and infrared | 6.7 | H 99%; stretches Sc–H |
| 121 | 1035.6 | 31.05 | A | Raman and infrared | 11.3 | H 99%; stretches Sc–H |
| 122 | 1038.1 | 31.12 | A | Raman and infrared | 5.8 | H 99%; stretches Sc–H |
| 123 | 1058.9 | 31.74 | A | Raman and infrared | 5.3 | H 99%; stretches Sc–H |
| 124 | 1061.3 | 31.82 | A | Raman and infrared | 5.3 | H 99%; stretches Sc–H |
| 125 | 1072.0 | 32.14 | A | Raman and infrared | 5.2 | H 100%; stretches Sc–H |
| 126 | 1104.7 | 33.12 | A | Raman and infrared | 7.0 | H 99%; stretches Sc–H |
| 127 | 1107.5 | 33.20 | A | Raman and infrared | 3.5 | H 99%; stretches Sc–H |
| 128 | 1161.8 | 34.83 | A | Raman and infrared | 3.0 | H 100%; stretches Sc–H |
| 129 | 1173.8 | 35.19 | A | Raman and infrared | 4.1 | H 99%; stretches Sc–H |
| 130 | 1195.3 | 35.83 | A | Raman and infrared | 7.5 | H 100%; stretches Sc–H |
| 131 | 1201.0 | 36.01 | A | Raman and infrared | 4.3 | H 99%; stretches Sc–H |
| 132 | 1208.5 | 36.23 | A | Raman and infrared | 7.0 | H 100%; stretches Sc–H |
| 133 | 1222.6 | 36.65 | A | Raman and infrared | 3.8 | H 100%; stretches Sc–H |
| 134 | 1253.6 | 37.58 | A | Raman and infrared | 4.8 | H 99%; stretches Sc–H |
| 135 | 1266.0 | 37.95 | A | Raman and infrared | 1.6 | H 99%; stretches Sc–H |
| 136 | 1281.7 | 38.42 | A | Raman and infrared | 3.6 | H 99%; stretches Sc–H |
| 137 | 1301.7 | 39.02 | A | Raman and infrared | 4.2 | H 99%; stretches Sc–H |
| 138 | 1311.2 | 39.31 | A | Raman and infrared | 4.9 | H 100%; stretches Sc–H |
| 139 | 1340.6 | 40.19 | A | Raman and infrared | 4.1 | H 99%; stretches Sc–H |
| 140 | 1357.6 | 40.70 | A | Raman and infrared | 3.6 | H 99%; stretches Sc–H |
| 141 | 1363.0 | 40.86 | A | Raman and infrared | 2.7 | H 99%; stretches Sc–H |
| 142 | 1371.4 | 41.11 | A | Raman and infrared | 4.6 | H 100%; stretches Sc–H |
| 143 | 1394.4 | 41.80 | A | Raman and infrared | 3.3 | H 99%; stretches Sc–H |
| 144 | 1394.9 | 41.82 | A | Raman and infrared | 5.8 | H 99%; stretches Sc–H |
| 145 | 1413.8 | 42.39 | A | Raman and infrared | 3.6 | H 100%; stretches Sc–H |
| 146 | 1423.2 | 42.67 | A | Raman and infrared | 4.4 | H 100%; stretches Sc–H |
| 147 | 1446.2 | 43.36 | A | Raman and infrared | 3.1 | H 99%; stretches Sc–H |
| 148 | 1459.4 | 43.75 | A | Raman and infrared | 4.9 | H 99%; stretches Sc–H |
| 149 | 1461.5 | 43.81 | A | Raman and infrared | 2.7 | H 100%; stretches Sc–H |
| 150 | 1482.1 | 44.43 | A | Raman and infrared | 2.3 | H 99%; stretches Sc–H |
| 151 | 1505.5 | 45.13 | A | Raman and infrared | 2.6 | H 99%; stretches Sc–H |
| 152 | 1523.9 | 45.68 | A | Raman and infrared | 3.4 | H 100%; stretches Sc–H |
| 153 | 1548.5 | 46.42 | A | Raman and infrared | 2.3 | H 99%; stretches Sc–H |
| 154 | 1586.5 | 47.56 | A | Raman and infrared | 2.0 | H 99%; stretches Sc–H |
| 155 | 1622.4 | 48.64 | A | Raman and infrared | 1.6 | H 99%; stretches Sc–H |
| 156 | 4115.8 | 123.39 | A | Raman and infrared | 2.1 | H 100%; stretches H–H |
| 157 | 4120.1 | 123.52 | A | Raman and infrared | 2.0 | H 100%; stretches H–H |
| 158 | 4132.3 | 123.88 | A | Raman and infrared | 2.1 | H 100%; stretches H–H |
| 159 | 4323.5 | 129.62 | A | Raman and infrared | 2.0 | H 100%; stretches H–H |
| 160 | 4372.2 | 131.08 | A | Raman and infrared | 2.5 | H 100%; stretches H–H |
| 161 | 4375.4 | 131.17 | A | Raman and infrared | 3.7 | H 100%; stretches H–H |
| 162 | 4376.4 | 131.20 | A | Raman and infrared | 3.7 | H 100%; stretches H–H |
| 163 | 4377.6 | 131.24 | A | Raman and infrared | 5.3 | H 100%; stretches H–H |
| 164 | 4380.5 | 131.32 | A | Raman and infrared | 2.2 | H 100%; stretches H–H |
| 165 | 4382.8 | 131.39 | A | Raman and infrared | 2.5 | H 100%; stretches H–H |

The eigenvectors of the lowest and highest modes follow, weighted by mass and of unit length, with one partner of any degenerate set:

| Atom | 48 cm⁻¹ (A) | 51 cm⁻¹ (A) | 55 cm⁻¹ (A) | 4380 cm⁻¹ (A) | 4383 cm⁻¹ (A) |
| --- | --- | --- | --- | --- | --- |
| H1 | 0.004 -0.001 0.000 | -0.007 -0.001 0.002 | 0.011 -0.011 0.003 | 0.000 0.000 0.000 | 0.000 0.000 0.000 |
| H2 | 0.004 -0.002 -0.001 | 0.004 -0.002 0.000 | 0.011 0.002 0.001 | 0.000 0.000 0.000 | 0.000 0.000 0.000 |
| H3 | 0.003 0.000 0.000 | 0.001 -0.001 0.001 | 0.005 0.011 -0.003 | 0.000 0.000 0.000 | 0.000 0.000 0.000 |
| H4 | -0.004 0.008 -0.005 | -0.009 0.014 0.000 | 0.017 -0.003 0.002 | 0.000 0.000 0.000 | -0.001 0.001 0.000 |
| H5 | 0.004 -0.002 0.000 | -0.002 0.012 0.010 | 0.010 -0.007 0.000 | 0.000 0.000 0.000 | 0.000 0.000 0.000 |
| H6 | -0.300 0.096 -0.008 | -0.044 0.005 -0.016 | 0.008 0.003 0.004 | 0.026 0.037 0.031 | 0.029 0.041 0.034 |
| H7 | 0.004 -0.001 -0.001 | 0.004 -0.003 0.003 | 0.004 0.003 -0.002 | 0.000 0.000 0.000 | 0.000 0.000 0.000 |
| H8 | -0.176 0.046 -0.054 | -0.033 0.003 -0.005 | 0.009 -0.004 -0.002 | 0.000 0.001 -0.007 | -0.002 0.007 -0.029 |
| H9 | 0.004 0.000 0.000 | -0.003 0.003 -0.001 | 0.009 -0.005 0.001 | 0.000 0.000 0.000 | 0.000 0.000 0.000 |
| H10 | 0.014 0.003 -0.004 | 0.020 0.012 -0.008 | -0.008 -0.013 0.007 | -0.001 0.000 0.000 | 0.000 0.000 0.000 |
| H11 | -0.104 -0.060 0.014 | 0.001 -0.021 -0.037 | 0.022 -0.026 -0.002 | 0.208 -0.368 0.548 | -0.033 0.059 -0.088 |
| H12 | 0.003 0.001 -0.001 | 0.007 -0.005 0.005 | 0.003 0.015 -0.005 | 0.000 0.000 0.000 | 0.000 0.000 0.000 |
| H13 | -0.188 0.069 -0.047 | -0.013 0.003 -0.006 | 0.028 -0.005 -0.004 | 0.000 -0.002 0.006 | 0.002 -0.007 0.029 |
| H14 | 0.003 -0.002 0.000 | 0.010 -0.004 -0.001 | 0.001 0.004 -0.001 | 0.000 0.000 0.000 | 0.000 0.000 0.000 |
| H15 | -0.370 0.121 0.023 | -0.067 0.004 0.005 | 0.029 -0.013 0.005 | -0.027 -0.037 -0.031 | -0.029 -0.041 -0.035 |
| H16 | 0.002 -0.017 0.005 | -0.004 -0.029 0.005 | 0.012 0.022 -0.003 | 0.001 0.000 0.000 | 0.000 0.000 0.000 |
| H17 | 0.004 -0.001 0.001 | 0.001 0.001 0.000 | 0.014 -0.001 -0.001 | 0.000 0.000 0.000 | 0.000 0.000 0.000 |
| H18 | -0.113 -0.030 0.038 | -0.006 0.006 -0.016 | -0.011 -0.013 0.020 | -0.208 0.367 -0.547 | 0.033 -0.059 0.087 |
| H19 | 0.007 -0.002 0.003 | 0.004 -0.003 0.001 | 0.005 0.004 0.000 | 0.000 0.000 0.000 | 0.000 0.000 0.000 |
| H20 | 0.003 -0.001 0.001 | -0.013 0.005 0.001 | 0.009 -0.005 0.002 | 0.000 0.000 0.000 | 0.000 0.000 0.000 |
| H21 | -0.001 0.011 0.001 | -0.010 0.014 0.001 | 0.015 -0.005 0.000 | 0.000 0.000 0.000 | 0.001 -0.001 0.000 |
| H22 | 0.004 -0.003 0.001 | -0.004 0.012 -0.006 | 0.013 -0.004 0.000 | 0.000 0.000 0.000 | 0.000 0.000 0.000 |
| H23 | 0.004 -0.002 0.000 | 0.002 -0.001 0.001 | 0.002 0.002 0.000 | 0.000 0.000 0.000 | 0.000 0.000 0.000 |
| H24 | 0.004 -0.001 0.000 | 0.003 -0.003 0.001 | 0.006 -0.001 0.003 | 0.000 0.000 0.000 | 0.000 0.000 0.000 |
| H25 | -0.008 0.000 0.016 | -0.013 0.002 -0.001 | 0.009 -0.011 -0.001 | 0.000 0.000 0.000 | 0.000 0.000 0.000 |
| H26 | 0.004 -0.002 -0.001 | -0.007 0.005 -0.001 | 0.009 -0.010 -0.009 | 0.000 0.000 0.000 | 0.000 0.000 0.000 |
| H27 | -0.380 0.170 0.039 | -0.063 0.019 0.015 | 0.008 -0.010 -0.008 | 0.025 0.051 0.057 | 0.062 0.125 0.139 |
| H28 | 0.005 -0.001 0.000 | -0.005 -0.009 0.001 | 0.010 0.000 0.002 | 0.000 0.000 0.000 | 0.000 0.000 0.000 |
| H29 | -0.205 0.054 -0.005 | -0.070 0.001 0.002 | -0.012 -0.016 0.003 | 0.001 -0.012 0.076 | 0.001 -0.008 0.046 |
| H30 | 0.004 -0.002 0.000 | -0.002 0.004 0.002 | 0.012 -0.004 0.001 | 0.000 0.000 0.000 | 0.000 0.000 0.000 |
| H31 | 0.060 0.038 0.032 | 0.000 -0.027 -0.018 | 0.010 0.019 0.006 | 0.000 -0.002 0.001 | 0.000 0.007 -0.002 |
| H32 | -0.181 0.026 0.112 | -0.033 0.012 -0.015 | 0.015 -0.010 -0.010 | -0.001 0.050 0.063 | -0.005 0.415 0.518 |
| H33 | 0.004 -0.001 0.003 | 0.003 -0.005 -0.013 | 0.004 0.010 0.009 | 0.000 0.000 0.000 | 0.000 0.000 0.000 |
| H34 | -0.190 0.050 -0.006 | -0.032 0.008 0.003 | 0.019 -0.012 0.003 | -0.001 0.012 -0.076 | -0.001 0.007 -0.046 |
| H35 | 0.005 -0.001 0.003 | 0.006 -0.005 -0.006 | 0.003 0.005 0.004 | 0.000 0.000 0.000 | 0.000 0.000 0.000 |
| H36 | -0.416 0.251 -0.017 | -0.040 0.025 0.000 | -0.009 -0.004 -0.006 | -0.025 -0.051 -0.057 | -0.062 -0.125 -0.140 |
| H37 | 0.055 0.038 0.035 | 0.009 -0.026 -0.020 | -0.007 0.019 0.009 | 0.000 0.002 -0.001 | 0.001 -0.007 0.002 |
| H38 | 0.004 -0.002 -0.002 | -0.003 0.002 0.003 | 0.007 -0.002 -0.003 | 0.000 0.000 0.000 | 0.000 0.000 0.000 |
| H39 | -0.198 0.067 0.079 | -0.036 0.019 -0.021 | 0.022 -0.009 -0.010 | 0.001 -0.050 -0.063 | 0.005 -0.415 -0.520 |
| H40 | 0.006 -0.002 0.000 | 0.004 -0.002 0.000 | 0.006 -0.007 0.001 | 0.000 0.000 0.000 | 0.000 0.000 0.000 |
| H41 | 0.004 -0.001 -0.001 | -0.007 0.005 0.000 | 0.012 -0.006 -0.001 | 0.000 0.000 0.000 | 0.000 0.000 0.000 |
| H42 | 0.005 -0.019 0.010 | -0.020 0.012 0.000 | 0.004 -0.004 -0.001 | 0.000 0.000 0.000 | 0.000 0.000 0.001 |
| Sc1 | 0.030 -0.012 -0.025 | 0.047 -0.020 0.034 | 0.031 0.025 -0.025 | 0.000 0.000 0.000 | 0.000 0.000 0.000 |
| Sc2 | 0.028 -0.007 0.002 | -0.024 0.005 -0.018 | 0.058 0.006 0.009 | 0.000 0.000 0.000 | 0.000 0.000 0.000 |
| Sc3 | 0.022 -0.013 0.002 | -0.063 0.025 -0.009 | 0.074 -0.050 0.002 | 0.000 0.000 0.000 | 0.000 0.000 0.000 |
| Sc4 | 0.029 -0.012 0.007 | 0.035 -0.030 -0.021 | 0.032 0.032 0.013 | 0.000 0.000 0.000 | 0.000 0.000 0.000 |
| Sc5 | 0.025 -0.008 -0.004 | -0.004 -0.014 0.035 | 0.066 -0.034 0.052 | 0.000 0.000 0.000 | 0.000 0.000 0.000 |
| Sc6 | 0.032 -0.006 0.014 | 0.046 -0.035 -0.008 | 0.016 0.039 0.006 | 0.000 0.000 0.000 | 0.000 0.000 0.000 |
| Sc7 | 0.029 -0.016 -0.012 | -0.033 0.048 0.045 | 0.064 -0.046 -0.035 | 0.000 0.000 0.000 | 0.000 0.000 0.000 |
| Sc8 | 0.023 -0.007 0.001 | -0.072 0.054 0.013 | 0.070 -0.025 0.007 | 0.000 0.000 0.000 | 0.000 0.000 0.000 |
| Sc9 | 0.028 -0.008 0.007 | 0.037 -0.019 -0.010 | 0.014 0.024 0.006 | 0.000 0.000 0.000 | 0.000 0.000 0.000 |
| Sc10 | 0.030 -0.014 0.003 | -0.016 0.038 -0.031 | 0.066 0.020 -0.043 | 0.000 0.000 0.000 | 0.000 0.000 0.000 |
| Sb1 | 0.001 0.020 -0.068 | 0.313 -0.143 0.188 | -0.264 0.179 -0.369 | 0.000 0.000 0.000 | 0.000 0.000 0.000 |
| Sb2 | 0.048 0.000 -0.079 | -0.263 -0.084 0.460 | 0.117 -0.227 0.440 | 0.000 0.000 0.000 | 0.000 0.000 0.000 |
| Sb3 | -0.020 -0.010 0.081 | 0.312 -0.077 -0.231 | -0.262 0.011 0.394 | 0.000 0.000 0.000 | 0.000 0.000 0.000 |
| Sb4 | 0.041 -0.029 0.044 | -0.290 0.265 -0.423 | 0.079 0.052 -0.461 | 0.000 0.000 0.000 | 0.000 0.000 0.000 |

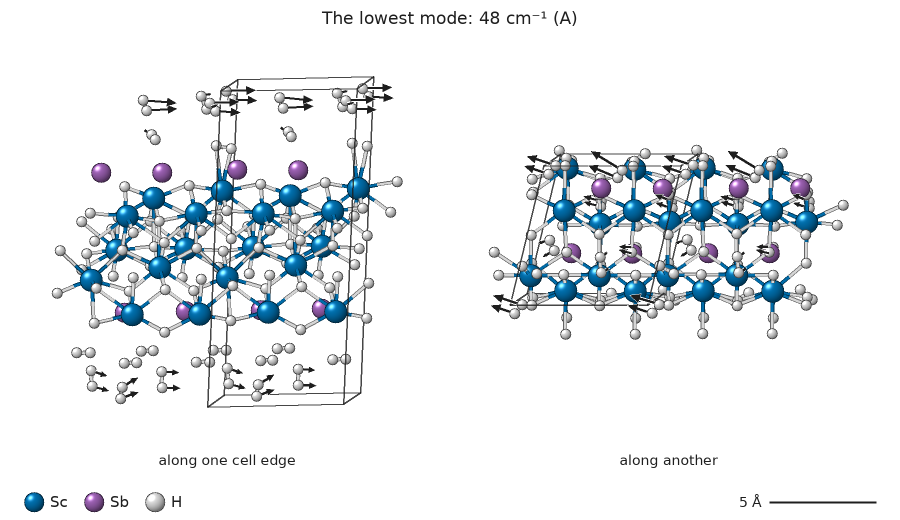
The lowest mode of polymorph S3 of Sc5Sb2H21, at 48 cm⁻¹ (A). Its kinetic energy and motion: H 97%; shifts H₂ groups. The arrows give the atoms' displacements, much enlarged and seen along two edges of the cell. Those under 15% of the largest are left out.

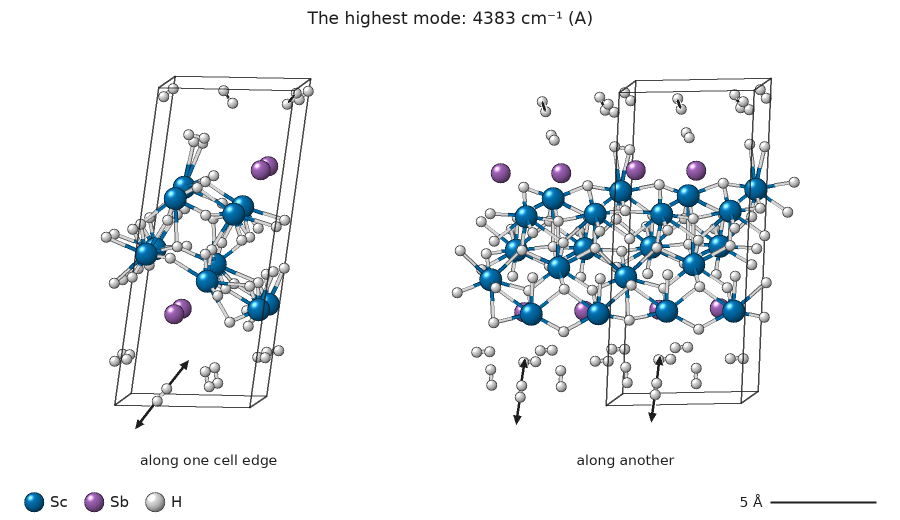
The highest mode of polymorph S3 of Sc5Sb2H21, at 4383 cm⁻¹ (A). Its kinetic energy and motion: H 100%; stretches H–H. The arrows give the atoms' displacements, much enlarged and seen along two edges of the cell. Those under 15% of the largest are left out.

### Convergence and error bars

To test the settings, a mode was frozen in, by 0.03 Å for the atom that moves most, in both senses. The table has its normal coordinate Q in Å √amu, and the returned forces projected on it, in eV/(Å √amu). The frequency is 521.47 times the root of (F₋ − F₊)/2Q.

| Mode | k-mesh | Cutoff (eV) | Q | F₊ | F₋ | cm⁻¹ |
| --- | --- | --- | --- | --- | --- | --- |
| 48 cm⁻¹ (A) | 6×6×3 | 500 | 0.06190 | -0.000228 | 0.000848 | 48.62 |
| 48 cm⁻¹ (A) | 9×8×4 | 500 | 0.06190 | -0.000077 | 0.001000 | 48.63 |
| 48 cm⁻¹ (A) | 6×6×3 | 650 | 0.06190 | -0.000255 | 0.000829 | 48.79 |
| 4383 cm⁻¹ (A) | 6×6×3 | 500 | 0.04527 | -3.794391 | 2.732641 | 4427.50 |
| 4383 cm⁻¹ (A) | 9×8×4 | 500 | 0.04527 | -3.794352 | 2.732678 | 4427.50 |
| 4383 cm⁻¹ (A) | 6×6×3 | 650 | 0.04527 | -3.790243 | 2.732492 | 4426.04 |

So the mode at 48 cm⁻¹ (A) moves by 0.01 for the finer mesh, 0.16 for the higher cutoff, 0.89 for freezing the mode in place of single atoms and 5.20 for the noise in the force constants, which add in quadrature to ±5.3 cm⁻¹.

So the mode at 4383 cm⁻¹ (A) moves by 0.00 for the finer mesh, 1.46 for the higher cutoff, 44.67 for freezing the mode in place of single atoms and 0.92 for the noise in the force constants, which add in quadrature to ±44.8 cm⁻¹.

A frozen mode moves its atoms further than the force constants' step does, so in a stiff bond the change from freezing it is largely that longer step's anharmonicity, and overstates the error.

The error bars are numerical, and rounded up. They leave out the functional's own error, which is usually the larger, and all effects of temperature.

### Against the learned potential

The search kept no frequencies for this cell, so they can't be compared.

```
Our DFT code, r²SCAN+rVV10, a relaxation of the cell and the atoms: 56 atoms (P1 at rest), 6×6×3 k-points, 500 eV, 5.9 min on one NVIDIA GB200 GPU
Our DFT code, r²SCAN+rVV10, the forces and stress at rest: 56 atoms (P1 at rest), 6×6×3 k-points, 500 eV, 7 s on one NVIDIA GB200 GPU
Our DFT code, r²SCAN+rVV10, the forces of a displaced cell: 56 atoms (P1 at rest), 6×6×3 k-points, 500 eV, 6 s (median of 336 runs) on one NVIDIA GB200 GPU
Our DFT code, r²SCAN+rVV10, the forces of a frozen mode: 56 atoms (P1 at rest), 6×6×3 k-points, 500 eV, 7 s (median of 4 runs) on one NVIDIA GB200 GPU
Our DFT code, r²SCAN+rVV10, the forces of a frozen mode: 56 atoms (P1 at rest), 9×8×4 k-points, 500 eV, 12 s (median of 4 runs) on one NVIDIA GB200 GPU
Our DFT code, r²SCAN+rVV10, the forces of a frozen mode: 56 atoms (P1 at rest), 6×6×3 k-points, 650 eV, 8 s (median of 4 runs) on one NVIDIA GB200 GPU
```

### Limits

Only Γ was calculated, so these modes say nothing of distortions that enlarge the cell. They are harmonic, at 0 K.

Further known sources of error: the size of the finite steps or strains.

## Isotope shifts of the vibrations: polymorph S3 of Sc5Sb2H21

The modes are from r²SCAN+rVV10, in our DFT code. The log of the vibrations tells of the occupations.

Changing an isotope changes the masses and leaves the force constants alone, so the shifts show which atoms each line belongs to. The dynamical matrix was built again from the force constants that were calculated for the vibrations at Γ, with each of the elements below in turn given another mass, and modes were paired by the overlap of their eigenvectors. A star marks a pair whose squared overlap is under 0.7, where the new mass mixes neighbouring modes and the shift means little. The masses are physical constants.

| Element | Usual mass (amu) | Substituted mass (amu) |
| --- | --- | --- |
| H | 1.008 | 2.014 |
| Sb | 121.760 | 122.904 |

| cm⁻¹ | Symmetry | H's share (%), and shift with ²H (cm⁻¹) | Sb's share (%), and shift with ¹²³Sb (cm⁻¹) |
| --- | --- | --- | --- |
| 47.7 | A | 97, -13.74 | 3, -0.01 |
| 51.5 | A | 3, -0.68 | 93, -0.22 |
| 54.6 | A | 1, -0.39 | 94, -0.24 |
| 55.5 | A | 6, -2.67 | 76, -0.20 |
| 67.9 | A | 8, 1.82* | 87, -0.28 |
| 74.8 | A | 12, 3.21* | 78, -0.28 |
| 80.6 | A | 89, -24.10 | 8, -0.03 |
| 82.1 | A | 91, -22.82 | 8, -0.03 |
| 88.0 | A | 96, -25.29 | 1, 0.00 |
| 94.1 | A | 11, -0.05* | 81, -0.36 |
| 96.5 | A | 66, -22.77* | 14, -0.06 |
| 97.2 | A | 67, -31.46* | 18, -0.08 |
| 100.6 | A | 14, 3.06* | 59, -0.27 |
| 107.6 | A | 54, -28.64* | 16, -0.08 |
| 114.3 | A | 67, -7.94* | 13, -0.07 |
| 119.2 | A | 11, -4.01* | 40, -0.23 |
| 123.7 | A | 9, -0.15 | 70, -0.41 |
| 124.6 | A | 83, -35.68 | 7, -0.04 |
| 129.2 | A | 35, -0.92* | 42, -0.26 |
| 131.1 | A | 15, -3.83* | 72, -0.44 |
| 134.5 | A | 77, -38.14 | 15, -0.09 |
| 135.7 | A | 72, -43.86* | 21, -0.12 |
| 141.7 | A | 91, -42.48* | 2, -0.02 |
| 142.1 | A | 51, -8.43* | 20, -0.13 |
| 147.3 | A | 82, -44.88* | 4, -0.03 |
| 150.6 | A | 34, -1.82* | 13, -0.09 |
| 154.0 | A | 47, 0.24* | 6, -0.04 |
| 155.7 | A | 53, -45.91* | 4, -0.03 |
| 157.2 | A | 37, -1.44* | 10, -0.07 |
| 158.4 | A | 83, -47.44* | 3, -0.02 |
| 161.9 | A | 80, -49.59* | 3, -0.02 |
| 164.8 | A | 73, -48.73* | 4, -0.03 |
| 168.3 | A | 81, -48.97* | 4, -0.03 |
| 169.4 | A | 97, -49.38 | 1, 0.00 |
| 173.7 | A | 44, -0.93* | 6, -0.05 |
| 180.0 | A | 5, -3.87 | 3, -0.02 |
| 181.5 | A | 32, -0.25* | 5, -0.04 |
| 184.0 | A | 61, -46.40* | 5, -0.04 |
| 186.6 | A | 61, -55.47* | 5, -0.05 |
| 192.0 | A | 15, -3.99* | 1, -0.01 |
| 194.3 | A | 8, -3.14* | 3, -0.02 |
| 195.3 | A | 92, -56.19* | 1, 0.00 |
| 199.7 | A | 78, -57.87* | 1, -0.01 |
| 201.2 | A | 26, -2.06* | 2, -0.02 |
| 202.3 | A | 42, -13.48* | 0, 0.00 |
| 203.6 | A | 91, -59.47* | 0, 0.00 |
| 206.2 | A | 88, -60.11* | 0, 0.00 |
| 207.4 | A | 8, -5.77* | 1, -0.01 |
| 209.3 | A | 15, -0.89* | 2, -0.02 |
| 211.6 | A | 66, -61.68* | 1, -0.01 |
| 213.5 | A | 47, -1.23* | 2, -0.02 |
| 216.8 | A | 91, -63.05* | 0, 0.00 |
| 220.7 | A | 70, -63.23* | 1, -0.01 |
| 222.7 | A | 31, -1.34* | 2, -0.02 |
| 225.7 | A | 35, -0.11* | 1, -0.01 |
| 227.1 | A | 56, -66.96* | 1, -0.01 |
| 229.7 | A | 93, -67.35* | 0, 0.00 |
| 234.8 | A | 53, -68.83* | 1, -0.01 |
| 235.4 | A | 41, -1.65* | 2, -0.02 |
| 239.1 | A | 43, 3.13* | 2, -0.02 |
| 242.5 | A | 75, -72.24* | 1, -0.01 |
| 244.0 | A | 97, -72.85* | 0, 0.00 |
| 254.8 | A | 25, -2.39* | 4, -0.04 |
| 256.0 | A | 51, -73.04* | 1, -0.01 |
| 260.8 | A | 99, -75.61* | 0, 0.00 |
| 264.5 | A | 45, 0.05* | 1, -0.01 |
| 268.0 | A | 90, -77.24* | 0, 0.00 |
| 269.9 | A | 93, -74.81* | 0, 0.00 |
| 274.9 | A | 62, 2.62* | 1, -0.01 |
| 278.7 | A | 66, -82.07* | 1, -0.01 |
| 282.6 | A | 77, -74.86* | 0, 0.00 |
| 285.2 | A | 49, -82.77* | 0, -0.01 |
| 297.6 | A | 48, -16.01* | 0, -0.01 |
| 311.2 | A | 14, -5.47 | 0, 0.00 |
| 313.4 | A | 88, -91.26* | 0, 0.00 |
| 318.2 | A | 14, -2.85 | 0, 0.00 |
| 322.1 | A | 24, -0.31* | 0, 0.00 |
| 324.2 | A | 94, -93.52* | 0, 0.00 |
| 329.9 | A | 89, -94.38* | 0, 0.00 |
| 338.2 | A | 17, 2.55* | 0, 0.00 |
| 339.3 | A | 60, -106.29* | 0, 0.00 |
| 351.6 | A | 2, -5.00* | 0, 0.00 |
| 369.3 | A | 100, -110.54* | 0, 0.00 |
| 447.4 | A | 98, -129.72 | 0, 0.00 |
| 459.2 | A | 96, -128.67* | 0, 0.00 |
| 485.5 | A | 95, -126.99* | 0, 0.00 |
| 501.3 | A | 96, -137.92 | 0, 0.00 |
| 511.0 | A | 97, -142.05 | 0, 0.00 |
| 535.5 | A | 98, -151.75 | 0, -0.01 |
| 574.5 | A | 99, -164.16 | 0, 0.00 |
| 601.3 | A | 98, -171.39 | 0, 0.00 |
| 610.3 | A | 98, -173.65 | 0, 0.00 |
| 626.8 | A | 98, -175.74 | 0, 0.00 |
| 643.9 | A | 99, -185.33 | 0, 0.00 |
| 673.5 | A | 99, -193.20 | 0, 0.00 |
| 716.2 | A | 99, -206.96 | 0, 0.00 |
| 723.0 | A | 99, -208.34 | 0, 0.00 |
| 738.6 | A | 99, -212.21 | 0, 0.00 |
| 773.9 | A | 99, -222.72 | 0, 0.00 |
| 795.0 | A | 99, -229.59 | 0, 0.00 |
| 813.9 | A | 98, -233.31 | 0, 0.00 |
| 844.3 | A | 100, -246.04 | 0, 0.00 |
| 846.0 | A | 99, -244.57 | 0, 0.00 |
| 861.7 | A | 100, -250.76 | 0, 0.00 |
| 871.1 | A | 99, -252.84 | 0, 0.00 |
| 873.8 | A | 99, -253.08 | 0, 0.00 |
| 885.8 | A | 99, -253.96* | 0, 0.00 |
| 889.0 | A | 99, -258.98* | 0, 0.00 |
| 905.1 | A | 99, -261.20 | 0, 0.00 |
| 914.2 | A | 99, -265.60 | 0, 0.00 |
| 929.1 | A | 100, -270.66 | 0, 0.00 |
| 932.3 | A | 99, -269.68 | 0, 0.00 |
| 942.8 | A | 98, -270.87 | 0, 0.00 |
| 949.2 | A | 99, -274.15 | 0, 0.00 |
| 963.5 | A | 99, -277.00 | 0, 0.00 |
| 977.4 | A | 99, -283.33 | 0, 0.00 |
| 999.4 | A | 99, -289.64 | 0, 0.00 |
| 1012.8 | A | 99, -294.20 | 0, 0.00 |
| 1018.4 | A | 99, -295.52 | 0, 0.00 |
| 1023.8 | A | 99, -297.01 | 0, 0.00 |
| 1035.6 | A | 99, -300.28 | 0, 0.00 |
| 1038.1 | A | 99, -300.53 | 0, 0.00 |
| 1058.9 | A | 99, -307.49 | 0, 0.00 |
| 1061.3 | A | 99, -307.90 | 0, 0.00 |
| 1072.0 | A | 100, -312.31 | 0, 0.00 |
| 1104.7 | A | 99, -319.54 | 0, 0.00 |
| 1107.5 | A | 99, -321.44 | 0, 0.00 |
| 1161.8 | A | 100, -338.41 | 0, 0.00 |
| 1173.8 | A | 99, -341.19 | 0, 0.00 |
| 1195.3 | A | 100, -348.50 | 0, 0.00 |
| 1201.0 | A | 99, -349.00 | 0, 0.00 |
| 1208.5 | A | 100, -351.81 | 0, 0.00 |
| 1222.6 | A | 100, -355.77 | 0, 0.00 |
| 1253.6 | A | 99, -363.68 | 0, 0.00 |
| 1266.0 | A | 99, -366.14 | 0, 0.00 |
| 1281.7 | A | 99, -372.29 | 0, 0.00 |
| 1301.7 | A | 99, -377.04 | 0, 0.00 |
| 1311.2 | A | 100, -381.49 | 0, 0.00 |
| 1340.6 | A | 99, -388.69 | 0, 0.00 |
| 1357.6 | A | 99, -394.30 | 0, 0.00 |
| 1363.0 | A | 99, -395.45 | 0, 0.00 |
| 1371.4 | A | 100, -398.74 | 0, 0.00 |
| 1394.4 | A | 99, -402.41* | 0, 0.00 |
| 1394.9 | A | 99, -406.27* | 0, 0.00 |
| 1413.8 | A | 100, -411.51 | 0, 0.00 |
| 1423.2 | A | 100, -415.25 | 0, 0.00 |
| 1446.2 | A | 99, -419.00 | 0, 0.00 |
| 1459.4 | A | 99, -422.74 | 0, 0.00 |
| 1461.5 | A | 100, -425.11 | 0, 0.00 |
| 1482.1 | A | 99, -429.22 | 0, 0.00 |
| 1505.5 | A | 99, -435.89 | 0, 0.00 |
| 1523.9 | A | 100, -444.41 | 0, 0.00 |
| 1548.5 | A | 99, -448.66 | 0, 0.00 |
| 1586.5 | A | 99, -459.22 | 0, 0.00 |
| 1622.4 | A | 99, -469.11 | 0, 0.00 |
| 4115.8 | A | 100, -1204.12 | 0, 0.00 |
| 4120.1 | A | 100, -1205.38 | 0, 0.00 |
| 4132.3 | A | 100, -1208.92 | 0, 0.00 |
| 4323.5 | A | 100, -1264.88 | 0, 0.00 |
| 4372.2 | A | 100, -1279.14 | 0, 0.00 |
| 4375.4 | A | 100, -1280.06 | 0, 0.00 |
| 4376.4 | A | 100, -1280.35 | 0, 0.00 |
| 4377.6 | A | 100, -1280.70 | 0, 0.00 |
| 4380.5 | A | 100, -1281.55 | 0, 0.00 |
| 4382.8 | A | 100, -1282.24 | 0, 0.00 |

For a small change of mass, or a mode that the element dominates, and unless the mode mixes with a near one of its own symmetry, a shift is close to ω[√(1 − s(1 − m/m′)) − 1], where m and m′ are the two masses and s is the element's share of the kinetic energy. That is exact for a diatomic molecule, and for any mode to first order in the change of mass. For the mode at 4383 cm⁻¹ (A) with ²H that is 4382.8 × [√(1 − 1.000 × 0.4995) − 1] = -1282.24 cm⁻¹, against -1282.24 from the whole matrix. The shifts are harmonic, and leave out the change of volume and the disorder of a mixture of isotopes.

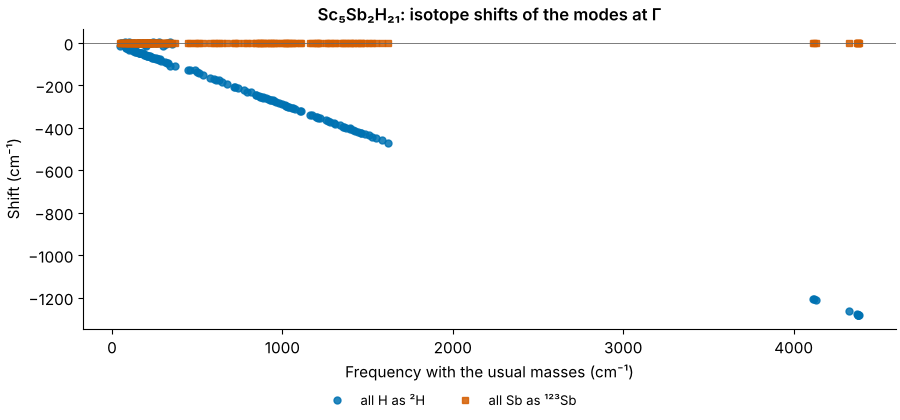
How far each real mode at Γ of polymorph S3 of Sc5Sb2H21 moves when all atoms of one element are given another isotope's mass.
